# Simulated properties of CrGaS3O12, polymorph F1 (part 2 of 2)

The nominal charges in CrGaS3O12 are Cr +3, Ga +3, S +6 and O -2. A structure search gave the polymorphs and their orderings their names. “The learned potential” is the interatomic potential of that search. PET-MAD and PET-OMat are open learned potentials, and are named wherever they're used. These logs supplement a report on the compound, whose other calculations supply the inputs that aren't derived here.

F1-1, one ordering of polymorph F1, as relaxed in r²SCAN+rVV10 with no U, in fractional coordinates:
R-3; a 8.052, b 8.052, c 21.947, α 90.0, β 90.0, γ 120.0
Cr 6c 0.333 0.667 0.015
Ga 6c 0.667 0.333 0.190
S 18f 0.375 0.331 0.083
O 18f 0.199 0.991 0.192
O 18f 0.243 0.806 0.267
O 18f 0.791 0.958 0.089
O 18f 0.757 0.195 0.036
Cr has 6 O at 1.95–1.98 Å; Ga has 6 O at 1.95 Å; S has 4 O at 1.47–1.48 Å.
By those neighbours, no two Cr share an anion; no two Ga share an anion; no two S share an anion. All the bonds between cations and anions together form a three-dimensional network.

A calculation below may use another cell or other axes, or relax the structure again.

## Surface energies, cleavage and equilibrium shape of CrGaS₃O₁₂, polymorph F1

### Set-up

The slabs are cut from F1-1, the ordering of polymorph F1 that stands for the most weight at 300 K, 51%. Some spins start up and the others down, as in the lowest order that fits the crystal's cell. No other order or filling of the orbitals was tried in the slabs. U is 2.3 eV on Cr, as calculated for this crystal. The crystal's cell and atoms were relaxed without U, and are kept. Miller indices refer to the conventional R-3 cell with a = 8.052, b = 8.052 and c = 21.947 Å, α = 90.0°, β = 90.0° and γ = 120.0°, and have three indices.

A face's energy γ is what it costs to make a unit of its area, found from a slab with two faces: γ = (E_slab − N e_crystal)/2A, where the slab has N atoms and A is the area of one side. It sets which faces a crystal shows, where it cleaves, and how much small particles or thin films pay for their surface.

The many faces and cuts are ranked first in PET-OMat, an open machine-learned potential trained on PBE and PBE+U, with the D3 dispersion correction added. D3 alone treats Cr as Cu. The faces tried are the lattice's densest planes and those whose planes of atoms lie furthest apart. Each is cut between every two planes of atoms, through a plane whose atoms can be shared between the two sides, and along the path that breaks the weakest bonds, which needn't be flat. Every slab has the crystal's own composition. The lowest cuts are relaxed with their middle held, first in their own symmetry and then after a random shake of 0.1 Å.

### The ranking in PET-OMat

| Face | Spacing of lattice planes (Å) | Widest empty space between planes of atoms (Å) | Faces of its kind, with their opposites |
| --- | --- | --- | --- |
| (001) | 7.32 | 1.16 | 2 |
| (101) | 6.65 | 0.61 | 6 |
| (012) | 5.88 | 0.62 | 6 |
| (104) | 4.31 | 0.33 | 6 |
| (110) | 4.03 | 0.65 | 6 |
| (015) | 3.71 | 0.31 | 6 |
| (113) | 3.53 | 0.43 | 6 |
| (2 −1 3) | 3.53 | 0.27 | 6 |
| (021) | 3.44 | 0.40 | 6 |
| (107) | 2.86 | 0.22 | 6 |
| (3 −2 2) | 2.56 | 0.66 | 6 |

For the cuts that were relaxed the program returned the following, with energies in J/m². Each relaxation has at most 90 steps, and a shake is kept only if it gains over 0.02 J/m² and 4%. A result is rejected if an atom moves over 3 Å, atoms come too close, the slab swells by 2.4 Å or its surface energy falls below −0.03 J/m², which may also drop a real reconstruction. Broken bonds are counted for one surface cell, whose area is given. A bond's cutoff is put in the widest gap among that pair's distances in the crystal, between 1.15 and 1.4 times the shortest, which gives 2.49 Å for Cr–O, 2.49 Å for Ga–O and 1.87 Å for S–O.

| Face | Atoms | Area (Å²) | Like sides | Broken bonds | Largest move (Å) | As cut | Relaxed | Shaken |
| --- | --- | --- | --- | --- | --- | --- | --- | --- |
| (012) | 68 | 69.8 | yes | 2 Ga–O, 2 Cr–O | 0.34 | 0.768 | 0.561 | 0.561 |
| (001) | 68 | 56.1 | no | 6 Ga–O | 1.60 | 1.444 | 0.781 | 0.636 |
| (104) | 102 | 95.3 | yes | 4 Ga–O, 4 Cr–O | 0.67 | 1.275 | 0.717 | 0.717 |
| (001) | 68 | 56.1 | yes | 6 Ga–O | 1.33 | 1.659 | 0.828 | 0.786 |
| (015) | 102 | 110.6 | no | 8 Ga–O, 2 Cr–O | 1.33 | 1.316 | 0.792 | 0.792 |
| (113) | 102 | 116.4 | yes | 4 Cr–O, 6 Ga–O | 1.04 | 1.255 | 0.801 | 0.789 |
| (104) | 102 | 95.3 | yes | 6 Ga–O, 2 Cr–O | 0.97 | 1.242 | 0.806 | 0.806 |
| (2 −1 3) | 102 | 116.4 | yes | 6 Cr–O, 4 Ga–O | 1.75 | 1.332 | 0.960 | 0.814 |
| (015) | 102 | 110.6 | no | 8 Ga–O, 2 Cr–O | 1.62 | 1.243 | 0.837 | 0.831 |
| (110) | 102 | 102.0 | yes | 4 Ga–O, 4 Cr–O | 1.11 | 1.115 | 0.855 | 0.855 |
| (101) | 68 | 61.8 | yes | 2 Cr–O, 4 Ga–O | 0.70 | 1.494 | 0.873 | 0.873 |
| (3 −2 2) | 136 | 160.3 | yes | 6 Ga–O, 6 Cr–O | 1.19 | 1.051 | 0.884 | 0.883 |
| (015) | 102 | 110.6 | no | 8 Cr–O, 2 Ga–O | 1.79 | 1.371 | 0.935 | 0.884 |
| (2 −1 3) | 102 | 116.4 | yes | 6 Ga–O, 4 Cr–O | 0.75 | 1.238 | 0.896 | 0.896 |
| (021) | 102 | 119.3 | no | 6 Ga–O, 4 Cr–O | 1.66 | 1.189 | 0.915 | 0.914 |
| (021) | 102 | 119.3 | yes | 4 Cr–O, 6 Ga–O | 0.98 | 1.275 | 0.928 | 0.928 |
| (107) | 136 | 143.6 | yes | 10 Cr–O, 4 Ga–O | 1.61 | 1.544 | 0.944 | 0.921 |
| (3 −2 2) | 136 | 160.3 | no | 6 Ga–O, 6 Cr–O | 1.01 | 1.119 | 0.949 | 0.949 |
| (110) | 102 | 102.0 | no | 4 Cr–O, 4 Ga–O | 0.84 | 1.244 | 0.953 | 0.953 |
| (021) | 102 | 119.3 | no | 6 Cr–O, 4 Ga–O | 1.67 | 1.250 | 0.953 | 0.953 |
| (101) | 68 | 61.8 | no | 4 Ga–O, 2 Cr–O | 1.63 | 1.412 | 0.954 | 0.954 |
| (107) | 136 | 143.6 | yes | 12 Ga–O, 2 Cr–O | 1.59 | 1.380 | 0.955 | 0.948 |
| (2 −1 3) | 102 | 116.4 | no | 6 Ga–O, 4 Cr–O | 1.64 | 1.254 | 0.971 | 0.970 |
| (113) | 102 | 116.4 | yes | 6 Cr–O, 4 Ga–O | 0.88 | 1.237 | 0.972 | 0.972 |
| (012) | 68 | 69.8 | no | 1 Ga–O, 1 S–O, 2 Cr–O | 0.63 | 1.228 | 0.994 | 0.994 |
| (2 −1 3) | 102 | 116.4 | yes | 4 Ga–O, 6 Cr–O | 1.10 | 1.244 | 1.029 | 1.029 |
| (113) | 102 | 116.4 | yes | 6 Ga–O, 4 Cr–O | 0.65 | 1.264 | 1.067 | 1.067 |
| (101) | 68 | 61.8 | yes | 2 Ga–O, 4 Cr–O | 0.78 | 1.462 | 1.072 | 1.072 |
| (113) | 102 | 116.4 | yes | 2 Cr–O, 2 S–O, 6 Ga–O | 1.03 | 1.656 | 1.087 | 1.087 |
| (001) | 68 | 56.1 | yes | 6 Cr–O | 0.90 | 1.730 | 1.110 | 1.110 |
| (001) | 68 | 56.1 | yes | 6 Cr–O | 1.14 | 1.791 | 1.140 | 1.139 |
| (3 −2 2) | 136 | 160.3 | yes | 4 Ga–O, 8 S–O, 4 Cr–O | 1.93 | 2.203 | 1.159 | 1.156 |
| (101) | 68 | 61.8 | no | 2 Ga–O, 4 Cr–O | 1.88 | 1.599 | 1.159 | 1.159 |
| (107) | 136 | 143.6 | yes | 12 Ga–O, 2 Cr–O | 1.42 | 1.521 | 1.198 | 1.198 |
| (012) | 68 | 69.8 | no | 1 Cr–O, 2 S–O, 1 Ga–O | 0.51 | 1.618 | 1.221 | 1.220 |
| (2 −1 3) | 102 | 116.4 | yes | 2 Ga–O, 2 S–O, 6 Cr–O | 1.72 | 1.782 | 1.242 | 1.241 |
| (101) | 68 | 61.8 | no | 2 Cr–O, 1 S–O, 3 Ga–O | 1.19 | 1.800 | 1.261 | 1.261 |
| (107) | 136 | 143.6 | no | 6 Ga–O, 4 S–O, 4 Cr–O | 2.20 | 2.063 | 1.459 | 1.280 |
| (101) | 68 | 61.8 | no | 2 S–O, 4 Ga–O | 1.83 | 2.053 | 1.314 | rejected |
| (110) | 102 | 102.0 | yes | 6 Cr–O, 6 Ga–O | 1.32 | 1.829 | 1.340 | 1.313 |
| (012) | 68 | 69.8 | yes | 2 S–O, 2 Cr–O | 0.43 | 1.629 | 1.429 | 1.429 |
| (101) | 136 | 123.6 | no | 4 S–O, 4 Ga–O, 4 Cr–O | 1.21 | 1.886 | 1.454 | 1.454 |
| (015) | 102 | 110.6 | no | 4 S–O, 2 Cr–O, 4 Ga–O | 1.59 | 2.124 | 1.486 | 1.482 |
| (012) | 68 | 69.8 | yes | 4 S–O, 2 Ga–O, 2 Cr–O | 1.43 | 2.429 | 1.641 | 1.641 |
| (021) | 102 | 119.3 | no | 4 S–O, 2 Ga–O, 4 Cr–O | 1.69 | 2.138 | 1.749 | 1.748 |
| (001) | 68 | 56.1 | no | 6 Cr–O | 1.56 | 2.001 | 1.751 | 1.751 |
| (104) | 102 | 95.3 | yes | 8 S–O | 2.15 | 2.846 | 1.770 | 1.770 |

A face's best cut is its lowest, though a tie within 5% goes to one with like sides, and then to the one with fewest atoms. The whole ranking took 21 minutes on a machine with 16 CPU cores.

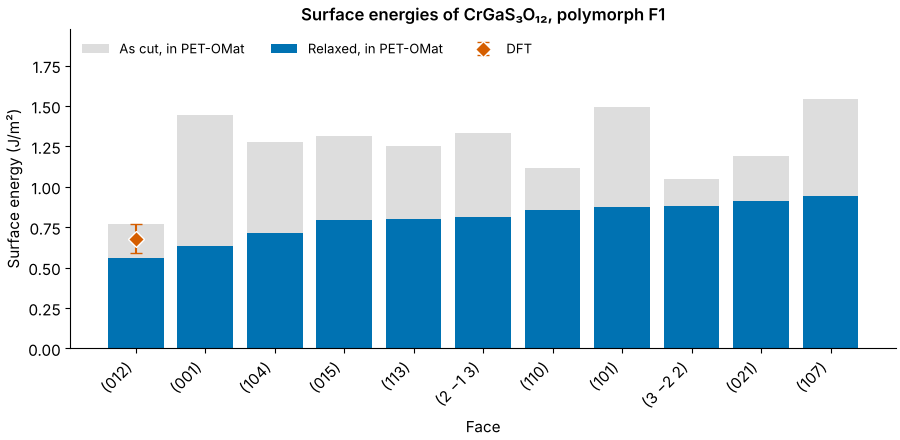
The energy of each face's best cut, before and after relaxing in PET-OMat, and in DFT for the faces that were run there, with their numerical errors where those are larger than the markers.

### The equilibrium shape

By Wulff's construction, the shape of least surface energy for its volume has each face at a distance from the centre in proportion to its γ. A face whose plane lies outside the others' doesn't appear. Where a slab's sides differ, both get their mean energy.

| Face | γ (J/m²) | Share of the area |
| --- | --- | --- |
| (012) | 0.561 | 80% |
| (001) | 0.636 | 9% |
| (104) | 0.717 | 11% |
| (015) | 0.792 | none |
| (113) | 0.801 | none |
| (2 −1 3) | 0.814 | none |
| (110) | 0.855 | none |
| (101) | 0.873 | none |
| (3 −2 2) | 0.884 | none |
| (021) | 0.915 | none |
| (107) | 0.944 | none |

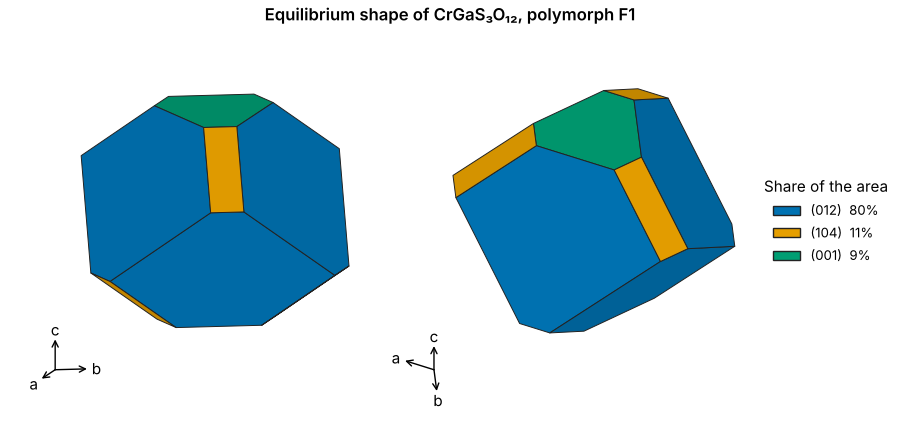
The equilibrium shape by Wulff's construction from PET-OMat's surface energies, seen from two directions. Faces that symmetry makes equal share a colour with their opposites, and the arrows are the cell's edges.

The mean over the area is Σ share × γ = 0.585 J/m², and the faces' spread about it is 9% of that. With the distances in units of γ, the shape has an area of 6.629 and a volume of 1.292, so its shape factor A/V^(2/3) is 5.59, against (36π)^(1/3) = 4.84 for a sphere. The crystal has 12.08 Å³ an atom, so a particle whose volume is that of a cube of side L has a surface energy per atom of 36.51 meV/Å² × 5.59 × 12.08 Å³/L, which is 49 meV for 5 nm, 12 meV for 20 nm and 2 meV for 100 nm.

### Slabs in DFT

The face (012) is calculated in r²SCAN+rVV10+U, in VASP with a 600 eV cutoff. Each run starts from PET-OMat's slab. After each DFT point, the next geometry is the least of PET-OMat's energy with its slope corrected to DFT's forces, within 0.2 Å.

#### The (012) face

The slab has 68 atoms in 2 repeats of the crystal, and as cut is 11.9 Å thick between its outermost atoms, with 14.3 Å of vacuum. Its surface cell is 8.052 by 8.668 Å at 90.0°, with an area of 69.79 Å², and its k-mesh is 2×2×1. The cut breaks 2 Ga–O bonds and 2 Cr–O bonds in each surface cell. For speed the projectors are applied in real space, here and in the crystal's run. Its two sides are alike as cut, and stay nearly so. A dipole correction is applied. The 28 atoms nearest the middle are held.

The crystal itself is calculated first, in a cell with the same surface vectors and a 2×2×3 mesh, so that errors of the mesh cancel. VASP printed:

```
  FREE ENERGIE OF THE ION-ELECTRON SYSTEM (eV)
  ---------------------------------------------------
  free  energy   TOTEN  =      -296.18747796 eV

  energy  without entropy=     -296.18747796  energy(sigma->0) =     -296.18747796

 POSITION                                       TOTAL-FORCE (eV/Angst)
 -----------------------------------------------------------------------------------
      8.92471     -3.10726      5.28105        -0.006207      0.011125      0.004789
      8.81381     -1.58814      2.89039         0.001437      0.006694      0.011763
      6.41625     -2.39921      4.16678         0.004770      0.012460      0.002689
     10.58970      4.00387      4.65681        -0.090485      0.049909      0.003742
      5.31712      4.18628      4.36975         0.065689      0.072943     -0.032508
      8.24795      6.54400      0.65936         0.024796     -0.011111      0.099771
      7.55139      0.32378      4.09330         0.023057      0.002989     -0.011670
      3.01290      2.65791      0.42004        -0.021447      0.004485     -0.014024
      9.56470     -0.61713      5.57403        -0.001610     -0.016933      0.019683
      5.50491      1.43543      4.51851         0.111875     -0.090029     -0.048641
     10.79344      1.25413      4.80384        -0.062199     -0.136174      0.023979
      3.83062      2.62813      2.64154        -0.049676     -0.032250     -0.139569
      4.52600      5.79231      2.76247        -0.023057     -0.002989      0.011670
      5.03869      7.19788      0.55051         0.021447     -0.004485      0.014024
      2.51269      6.73323      1.28174         0.001610      0.016933     -0.019683
      9.33554      4.86197      2.05193         0.062199      0.136174     -0.023979
      8.24677      3.48797      4.21423         0.049676      0.032250      0.139569
      6.57247      4.68066      2.33726        -0.111875      0.090029      0.048641
      3.26358     -0.96335      3.96538        -0.001437     -0.006694     -0.011763
      5.66113     -0.15228      2.68899        -0.004770     -0.012460     -0.002689
      3.15268      0.55577      1.57472         0.006207     -0.011125     -0.004789
      9.53928      2.11223      2.19896         0.090485     -0.049909     -0.003742
      6.76027      1.92981      2.48602        -0.065689     -0.072943      0.032508
      7.85523      3.31178      0.31119        -0.024796      0.011111     -0.099771
      2.86835      1.98846      1.71748         0.045630      0.000954     -0.000993
     10.89626     -0.18392      5.13621        -0.023984      0.021062     -0.032637
      6.36438      0.89127      3.44416        -0.021646     -0.021325      0.034069
      1.18113      6.30002      1.71956         0.023984     -0.021062      0.032637
      5.71301      5.22483      3.41161         0.021646      0.021325     -0.034069
      9.20904      4.12764      5.13829        -0.045630     -0.000954      0.000993
      8.05160      3.41069      2.27504        -0.000000     -0.071631     -0.045517
      4.02579      2.70541      4.58074         0.000000      0.071631      0.045517
      4.02580     -1.08236      2.17384         0.000000      0.000040      0.000026
      8.05159     -1.46912      4.68193        -0.000000     -0.000040     -0.000026
 -----------------------------------------------------------------------------------
    total drift:                               -0.165168     -0.059517      0.034631
```

Its 34 atoms have −296.1875 eV, or −8.71140 eV each, and its largest force is 0.152 eV/Å. Those leftover forces are taken off the slab's, and the work that they do is added back to its energy, so that only the face moves the atoms.

The slab's point 1:

```
       N       E                     dE             d eps       ncg     rms          rms(c)
DAV:   1    -0.586318366563E+03   -0.58632E+03   -0.11667E+01  9072   0.300E+01    0.425E+00
DAV:   2    -0.586402265925E+03   -0.83899E-01   -0.39186E+00  9408   0.123E+01    0.424E+00
DAV:   3    -0.586366868361E+03    0.35398E-01   -0.38748E-01  9728   0.399E+00    0.438E+00
DAV:   4    -0.586360313653E+03    0.65547E-02   -0.60643E-02  9848   0.109E+00    0.432E+00
DAV:   5    -0.586338897324E+03    0.21416E-01   -0.28874E-02  9624   0.966E-01    0.385E+00
DAV:   6    -0.586209225684E+03    0.12967E+00   -0.16794E-01  8992   0.654E+00    0.226E+00
DAV:   7    -0.586230318408E+03   -0.21093E-01   -0.29665E-01  9192   0.190E+00    0.177E+00
DAV:   8    -0.586233663714E+03   -0.33453E-02   -0.33238E-02  9784   0.716E-01    0.185E+00
DAV:   9    -0.586234181225E+03   -0.51751E-03   -0.85228E-03  9608   0.328E-01    0.158E+00
DAV:  10    -0.586231512015E+03    0.26692E-02   -0.61961E-03  9136   0.382E-01    0.896E-01
DAV:  11    -0.586230527887E+03    0.98413E-03   -0.38800E-02  8800   0.108E+00    0.232E+00
DAV:  12    -0.586228989227E+03    0.15387E-02   -0.84592E-03  9192   0.729E-01    0.226E+00
DAV:  13    -0.586227195641E+03    0.17936E-02   -0.29404E-03  9392   0.488E-01    0.189E+00
DAV:  14    -0.586225466448E+03    0.17292E-02   -0.31407E-03  8936   0.461E-01    0.122E+00
DAV:  15    -0.586223508223E+03    0.19582E-02   -0.18262E-03  8560   0.434E-01    0.468E-01
DAV:  16    -0.586221156507E+03    0.23517E-02   -0.15912E-03  8960   0.627E-01    0.345E-01
DAV:  17    -0.586221489219E+03   -0.33271E-03   -0.34616E-03  9256   0.298E-01    0.207E-01
DAV:  18    -0.586221835213E+03   -0.34599E-03   -0.99561E-04  9048   0.155E-01    0.905E-02
DAV:  19    -0.586221856531E+03   -0.21318E-04   -0.21544E-04  7776   0.806E-02    0.700E-02
DAV:  20    -0.586221972354E+03   -0.11582E-03   -0.35367E-04  8560   0.129E-01    0.393E-02
DAV:  21    -0.586221859058E+03    0.11330E-03   -0.84101E-05  5536   0.782E-02    0.762E-02
DAV:  22    -0.586222021295E+03   -0.16224E-03   -0.14817E-04  6920   0.605E-02    0.283E-02
DAV:  23    -0.586222096343E+03   -0.75048E-04   -0.19094E-05  4320   0.394E-02    0.186E-02
DAV:  24    -0.586222138719E+03   -0.42376E-04   -0.12416E-05  4288   0.423E-02    0.135E-02
DAV:  25    -0.586222134932E+03    0.37875E-05   -0.13001E-05  4288   0.346E-02
   1 F= -.58622213E+03 E0= -.58622213E+03  d E =-.174695E-49  mag=    -0.0000

  FREE ENERGIE OF THE ION-ELECTRON SYSTEM (eV)
  ---------------------------------------------------
  free  energy   TOTEN  =      -586.22213493 eV

  energy  without entropy=     -586.22213493  energy(sigma->0) =     -586.22213493

 dipolmoment           0.000000      0.000000     -0.009695 electrons x Angstroem

 POSITION                                       TOTAL-FORCE (eV/Angst)
 -----------------------------------------------------------------------------------
      3.30070      2.65434      6.99619        -0.289816     -0.084016      0.653078
      0.32565      6.48892      7.20132         0.292820      0.001896      0.764803
      2.59533      6.68890      8.00429        -0.019267      0.031923      0.058928
      3.26877      0.54730      8.14151        -0.051097     -0.051960      0.167562
      1.33673      4.77815      8.61597        -0.024514      0.029032      0.155734
      1.49950      2.06826      8.57798         0.137143      0.083024      0.174586
      6.65795      4.61993      9.08384        -0.121499      0.125112      0.181350
      6.77915      1.92063      9.18751        -0.080637     -0.116110      0.124373
      3.76479      2.59478      9.36682         0.060501      0.043710     -0.071687
      5.59984      8.52328      9.34208         0.056256      0.034306      0.110305
      4.64587      5.82271      9.34310        -0.017438     -0.066062      0.131845
      0.77900      6.95412      9.57455        -0.023331      0.029656      0.038933
      3.26117      7.64750     10.72807        -0.012398      0.032398     -0.055485
      7.51362      0.27507     10.75801         0.020837      0.006793      0.000585
      6.41625      6.26837     10.88674         0.050700     -0.157804     -0.012597
      0.19517      3.48797     10.93418         0.003515     -0.320046     -0.102660
      5.31712      4.18628     11.08971         0.014120      0.782145     -0.773732
      5.50491      1.43543     11.23847         0.426329     -0.494927     -0.745002
      2.53810      4.00387     11.37677        -0.326670      0.074434      0.043187
      2.74185      1.25413     11.52379        -0.088520     -0.662265     -0.118890
      0.87312      5.56032     12.00101        -0.037797     -0.242213      0.070590
      1.51311      8.05045     12.29399        -0.132817      0.056276     -0.040106
      3.82943      8.23968     12.91637        -0.086586      0.084679     -0.153352
      7.03869      7.58580     13.02522         0.070553      0.070338      0.149288
      1.01290      3.45819     13.15568        -0.072042     -0.073220     -0.139564
      4.22216      2.80431     13.26454         0.084451     -0.088160      0.148611
      6.53848      2.99354     13.88692         0.141133     -0.060525      0.030589
      7.17847      5.48367     14.17990         0.038175      0.239057     -0.072383
      5.30974      1.12228     14.65711         0.082168      0.660047      0.120416
      5.51349      7.04012     14.80413         0.325134     -0.077766     -0.041460
      2.54668      0.94097     14.94244        -0.428103      0.492335      0.739949
      2.73447      6.85771     15.09120        -0.013931     -0.781423      0.763681
      7.85642      7.55602     15.24672         0.007248      0.311142      0.133808
      1.63534      4.77562     15.29417        -0.052475      0.156435      0.005031
      0.53704      2.10013     15.42318        -0.007881     -0.003978     -0.000050
      4.79200      3.39767     15.45186        -0.000744     -0.024998      0.068818
      7.27312      4.09121     16.60818         0.026935     -0.038761     -0.052721
      3.40720      5.22051     16.83540         0.018506      0.080520     -0.133254
      2.45178      2.52343     16.83622        -0.051357     -0.040212     -0.101526
      4.28584      8.44912     16.81397        -0.076715     -0.033798      0.045342
      1.27500      0.45766     16.99560         0.079026      0.101994     -0.126775
      1.39725      6.42209     17.09868         0.118794     -0.115404     -0.175392
      6.55269      0.30799     17.59267        -0.066142     -0.094061     -0.181935
      6.72632      6.26436     17.57654         0.018681      0.005445     -0.151801
      4.79197      1.83462     18.02862         0.033129      0.053933     -0.160176
      5.45352      4.36255     18.17373        -0.015077     -0.050544     -0.040848
      7.72069      4.53869     18.98575        -0.288746      0.024438     -0.785252
      4.75733      8.39873     19.18127         0.277653      0.094604     -0.643378
      2.97926      2.02089      8.22981         0.037513      0.039370     -0.483871
      1.18407      6.26080      8.31875        -0.118327      0.010826     -0.433965
      5.75655      5.21021     10.10283         0.096575      0.032766     -0.113874
      6.33303      0.87865     10.12353        -0.039034     -0.021857      0.007089
      2.84466      8.48366     11.85616        -0.297810      0.311799      1.010588
      1.15744      4.12764     11.85825         0.661832      0.545350      0.438848
      6.89415      6.91635     14.32266        -0.649858     -0.541840     -0.432658
      5.20693      2.56033     14.32474         0.312048     -0.309486     -1.023163
      1.71923      1.49840     16.05716         0.018303      0.034453     -0.009158
      2.29622      5.83326     16.07697        -0.099250     -0.042657      0.113269
      6.86819      4.77998     17.86608         0.157048     -0.037113      0.460283
      5.07633      0.36042     17.94468        -0.038048     -0.093225      0.534672
      0.12325      3.36231      9.03129         0.008136      0.043033      0.055749
      4.02579      2.70541     11.30069        -0.125479      0.031636     -0.695213
      4.02580      8.33858     14.88021         0.136049     -0.028117      0.692149
      7.93537      7.67961     17.15191        -0.058792     -0.009287     -0.097327
      3.88638      7.63853      8.98225        -0.089374      0.048134      0.007807
      8.05159      7.19846     11.40189         0.129121     -0.292801     -0.784109
      0.00000      3.84553     14.77902        -0.137514      0.287226      0.779098
      4.16444      3.40976     17.19713         0.098654     -0.035628     -0.027582
 -----------------------------------------------------------------------------------
    total drift:                                0.003809      0.036137      0.041014
```

The slab's point 2:

```
       N       E                     dE             d eps       ncg     rms          rms(c)
DAV:   1    -0.524200464593E+03   -0.52420E+03   -0.24025E+03  6368   0.211E+02    0.152E+01
DAV:   2    -0.585288976447E+03   -0.61089E+02   -0.60116E+02  9520   0.118E+02    0.787E+00
DAV:   3    -0.587005736639E+03   -0.17168E+01   -0.23281E+01  9272   0.217E+01    0.683E+00
DAV:   4    -0.586921921181E+03    0.83815E-01   -0.21550E+00  9488   0.787E+00    0.581E+00
DAV:   5    -0.586507581338E+03    0.41434E+00   -0.81839E-01  9416   0.661E+00    0.342E+00
DAV:   6    -0.586428185962E+03    0.79395E-01   -0.91114E-01  9296   0.516E+00    0.199E+00
DAV:   7    -0.586420752803E+03    0.74332E-02   -0.19232E-01  9216   0.240E+00    0.815E-01
DAV:   8    -0.586427167109E+03   -0.64143E-02   -0.45574E-02  9472   0.948E-01    0.652E-01
DAV:   9    -0.586428139243E+03   -0.97213E-03   -0.52308E-03  9520   0.416E-01    0.548E-01
DAV:  10    -0.586427211537E+03    0.92771E-03   -0.43958E-03  9128   0.533E-01    0.233E-01
DAV:  11    -0.586427713300E+03   -0.50176E-03   -0.34000E-03  9328   0.298E-01    0.901E-02
DAV:  12    -0.586428131909E+03   -0.41861E-03   -0.53175E-04  8432   0.966E-02    0.645E-02
DAV:  13    -0.586428542189E+03   -0.41028E-03   -0.81127E-05  5560   0.646E-02    0.389E-02
DAV:  14    -0.586429276077E+03   -0.73389E-03   -0.34911E-04  7304   0.996E-02    0.220E-02
DAV:  15    -0.586429987697E+03   -0.71162E-03   -0.12332E-04  5792   0.609E-02    0.201E-02
DAV:  16    -0.586430468835E+03   -0.48114E-03   -0.11238E-04  5616   0.730E-02    0.165E-02
DAV:  17    -0.586430870556E+03   -0.40172E-03   -0.77910E-05  5072   0.483E-02    0.125E-02
DAV:  18    -0.586431138001E+03   -0.26744E-03   -0.89592E-05  5304   0.535E-02    0.766E-03
DAV:  19    -0.586431264463E+03   -0.12646E-03   -0.44097E-05  4664   0.437E-02    0.534E-03
DAV:  20    -0.586431327544E+03   -0.63081E-04   -0.22653E-05  4336   0.444E-02    0.344E-03
DAV:  21    -0.586431346574E+03   -0.19030E-04   -0.15909E-05  4288   0.375E-02
   1 F= -.58643135E+03 E0= -.58643135E+03  d E =-.653795E-20  mag=     0.0000

  FREE ENERGIE OF THE ION-ELECTRON SYSTEM (eV)
  ---------------------------------------------------
  free  energy   TOTEN  =      -586.43134657 eV

  energy  without entropy=     -586.43134657  energy(sigma->0) =     -586.43134657

 dipolmoment           0.000000      0.000000      0.000208 electrons x Angstroem
```

The slab's point 3, which is its lowest:

```
       N       E                     dE             d eps       ncg     rms          rms(c)
DAV:   1    -0.572800000794E+03   -0.57280E+03   -0.72195E+02  5624   0.968E+01    0.528E+00
DAV:   2    -0.585919309609E+03   -0.13119E+02   -0.13092E+02  9372   0.640E+01    0.314E+00
DAV:   3    -0.586479096006E+03   -0.55979E+00   -0.63735E+00  9272   0.125E+01    0.276E+00
DAV:   4    -0.586497347890E+03   -0.18252E-01   -0.67091E-01  9560   0.421E+00    0.257E+00
DAV:   5    -0.586420158723E+03    0.77189E-01   -0.16762E-01  9040   0.200E+00    0.139E+00
DAV:   6    -0.586434898777E+03   -0.14740E-01   -0.23978E-01  8936   0.161E+00    0.903E-01
DAV:   7    -0.586429602927E+03    0.52958E-02   -0.48879E-02  9064   0.119E+00    0.572E-01
DAV:   8    -0.586428457709E+03    0.11452E-02   -0.18044E-02  9408   0.470E-01    0.407E-01
DAV:   9    -0.586428067223E+03    0.39049E-03   -0.15232E-03  8968   0.176E-01    0.371E-01
DAV:  10    -0.586426900354E+03    0.11669E-02   -0.18047E-03  8592   0.184E-01    0.217E-01
DAV:  11    -0.586426872937E+03    0.27418E-04   -0.22463E-03  8784   0.155E-01    0.671E-02
DAV:  12    -0.586427075394E+03   -0.20246E-03   -0.36533E-04  7024   0.859E-02    0.532E-02
DAV:  13    -0.586427211580E+03   -0.13619E-03   -0.84704E-05  5600   0.557E-02    0.367E-02
DAV:  14    -0.586427216821E+03   -0.52412E-05   -0.72955E-05  5240   0.620E-02
   1 F= -.58642722E+03 E0= -.58642722E+03  d E =-.334431E-18  mag=     0.0000

  FREE ENERGIE OF THE ION-ELECTRON SYSTEM (eV)
  ---------------------------------------------------
  free  energy   TOTEN  =      -586.42721682 eV

  energy  without entropy=     -586.42721682  energy(sigma->0) =     -586.42721682

 dipolmoment           0.000000      0.000000      0.000736 electrons x Angstroem

 POSITION                                       TOTAL-FORCE (eV/Angst)
 -----------------------------------------------------------------------------------
      3.03481      2.68203      7.10224        -0.019898      0.039849     -0.019451
      0.29817      6.42870      7.30337         0.027762      0.030387      0.149040
      2.58479      6.68225      8.03313         0.022454      0.003463     -0.034801
      3.20054      0.55747      8.22479         0.000228     -0.012557     -0.024645
      1.34412      4.79469      8.77870         0.044147      0.110633     -0.068477
      1.48431      2.05121      8.88500         0.072706     -0.037840     -0.056830
      6.64036      4.63401      9.08406        -0.107646      0.082866      0.044480
      6.76452      1.92345      9.18978        -0.052847     -0.064141      0.040071
      3.81974      2.60658      9.37448        -0.069841     -0.044623     -0.136780
      5.59550      8.52186      9.34867         0.000114     -0.021136     -0.003439
      4.62394      5.82321      9.36973        -0.032589      0.000213      0.010926
      0.80233      7.01822      9.61465         0.024093     -0.004469      0.032342
      3.26420      7.63980     10.73782         0.000641     -0.004063     -0.013855
      7.50674      0.28116     10.76549         0.029736     -0.006900     -0.023408
      6.41625      6.26837     10.88674         0.067219     -0.077178      0.034087
      0.19517      3.48797     10.93418        -0.193075     -0.290634      0.408877
      5.31712      4.18628     11.08971         0.020781      0.717006     -0.623244
      5.50491      1.43543     11.23847         0.272095     -0.412962     -0.558943
      2.53810      4.00387     11.37677        -0.355071      0.045740      0.081363
      2.74185      1.25413     11.52379        -0.039215     -0.701441     -0.151781
      0.87312      5.56032     12.00101        -0.041780     -0.292241      0.061761
      1.51311      8.05045     12.29399        -0.095183      0.104707     -0.006722
      3.82943      8.23968     12.91637        -0.084269      0.111170     -0.159116
      7.03869      7.58580     13.02522         0.083343      0.080441      0.175201
      1.01290      3.45819     13.15568        -0.085044     -0.079874     -0.171537
      4.22216      2.80431     13.26454         0.084654     -0.111998      0.155101
      6.53848      2.99354     13.88692         0.094598     -0.103438      0.009424
      7.17847      5.48367     14.17990         0.041352      0.299640     -0.070434
      5.30974      1.12228     14.65711         0.041846      0.695839      0.153471
      5.51349      7.04012     14.80413         0.356103     -0.050387     -0.074553
      2.54668      0.94097     14.94244        -0.280885      0.422315      0.560256
      2.73447      6.85771     15.09120        -0.020777     -0.716032      0.621996
      7.85642      7.55602     15.24672         0.185798      0.280333     -0.382153
      1.63534      4.77562     15.29417        -0.071386      0.070583     -0.034667
      0.54452      2.09631     15.41766        -0.026498      0.003067      0.021057
      4.78637      3.40352     15.44310        -0.000412      0.003292      0.013224
      7.24148      4.03298     16.56147        -0.014865      0.000316     -0.027081
      3.42903      5.22021     16.80974         0.025513      0.005641     -0.009561
      2.45641      2.52180     16.83286         0.003679      0.017432      0.006522
      4.23473      8.43629     16.80566         0.065660      0.044846      0.136709
      1.28767      0.45204     16.99041         0.056203      0.064928     -0.035812
      1.41252      6.40896     17.09748         0.107605     -0.086706     -0.043794
      6.56935      0.32211     17.30509        -0.082437      0.040906      0.044134
      6.71236      6.25106     17.42159        -0.049731     -0.125073      0.049149
      4.85329      1.81833     17.95505        -0.004066      0.017719      0.024984
      5.46424      4.36310     18.14936        -0.017919     -0.008206      0.036197
      7.75365      4.59678     18.87744        -0.017050     -0.032915     -0.142394
      5.00872      8.36173     19.08072         0.025423     -0.030498      0.013921
      2.89525      2.02290      8.34640         0.049446     -0.009986      0.022300
      1.18816      6.25385      8.39438         0.001667     -0.036438     -0.021373
      5.74563      5.21557     10.11074         0.029266      0.022902     -0.032666
      6.32902      0.87939     10.12839        -0.011395     -0.019732      0.028345
      2.84466      8.48366     11.85616        -0.377282      0.350967      1.264259
      1.15744      4.12764     11.85825         0.764748      0.585670      0.454237
      6.89415      6.91635     14.32266        -0.754573     -0.594101     -0.460368
      5.20693      2.56033     14.32474         0.368941     -0.354168     -1.258583
      1.72292      1.49694     16.05289         0.006972      0.019262     -0.030261
      2.30674      5.82801     16.07003        -0.023765     -0.027036      0.033573
      6.86284      4.78701     17.79002        -0.009259      0.039208      0.018913
      5.15581      0.35210     17.83680        -0.047294      0.003659     -0.015357
      0.08833      3.37885      9.06520         0.011145     -0.074182     -0.022699
      4.02579      2.70541     11.30069        -0.058266      0.070244     -0.509801
      4.02580      8.33858     14.88021         0.064118     -0.075260      0.506875
      7.96500      7.66390     17.11699        -0.009105      0.075356      0.024048
      3.87718      7.64322      9.00245         0.007044      0.017704      0.011140
      8.05159      7.19846     11.40189         0.141741     -0.190179     -0.638418
      0.00000      3.84553     14.77902        -0.139270      0.203377      0.628598
      4.17498      3.39982     17.17916        -0.006153      0.014714     -0.013573
 -----------------------------------------------------------------------------------
    total drift:                                0.013035      0.031383     -0.003213

 magnetization (x)

# of ion       s       p       d       f       tot
--------------------------------------------------
    1       -0.000  -0.008   0.000   0.000  -0.008
    2       -0.000  -0.003   0.000   0.000  -0.003
    3        0.000   0.005  -0.000   0.000   0.005
    4        0.000   0.006   0.000   0.000   0.006
    5       -0.001  -0.014  -0.003   0.000  -0.018
    6       -0.001  -0.010  -0.003   0.000  -0.013
    7       -0.001  -0.000  -0.003   0.000  -0.003
    8       -0.001  -0.000  -0.002   0.000  -0.003
    9        0.000   0.005   0.003   0.000   0.008
   10        0.000   0.004  -0.000   0.000   0.004
   11        0.000   0.004  -0.000   0.000   0.005
   12       -0.000  -0.003  -0.000   0.000  -0.003
   13        0.000   0.003  -0.000   0.000   0.004
   14       -0.000  -0.004   0.000   0.000  -0.004
   15       -0.000  -0.005   0.000   0.000  -0.005
   16        0.000   0.004  -0.004   0.000   0.001
   17       -0.000   0.002   0.002   0.000   0.004
   18        0.000  -0.001   0.002   0.000   0.002
   19       -0.000   0.003   0.002   0.000   0.005
   20       -0.000  -0.000   0.003   0.000   0.002
   21       -0.000  -0.005   0.000   0.000  -0.005
   22       -0.000  -0.004  -0.000   0.000  -0.004
   23        0.000  -0.004  -0.002   0.000  -0.007
   24       -0.000  -0.007   0.000   0.000  -0.007
   25        0.000   0.007  -0.000   0.000   0.007
   26       -0.000   0.005   0.002   0.000   0.007
   27        0.000   0.004   0.000   0.000   0.004
   28        0.000   0.005  -0.000   0.000   0.005
   29        0.000   0.000  -0.003   0.000  -0.002
   30        0.000  -0.003  -0.002   0.000  -0.005
   31       -0.000   0.001  -0.002   0.000  -0.002
   32        0.000  -0.002  -0.002   0.000  -0.004
   33       -0.000  -0.004   0.004   0.000  -0.001
   34        0.000   0.005  -0.000   0.000   0.005
   35        0.000   0.004  -0.000   0.000   0.004
   36       -0.000  -0.003   0.000   0.000  -0.004
   37        0.000   0.003   0.000   0.000   0.003
   38       -0.000  -0.004   0.000   0.000  -0.005
   39       -0.000  -0.004   0.000   0.000  -0.004
   40       -0.000  -0.005  -0.003   0.000  -0.008
   41        0.001   0.000   0.002   0.000   0.003
   42        0.001   0.000   0.003   0.000   0.003
   43        0.001   0.010   0.003   0.000   0.013
   44        0.001   0.015   0.003   0.000   0.018
   45       -0.000  -0.006  -0.000   0.000  -0.006
   46       -0.000  -0.005   0.000   0.000  -0.005
   47        0.000   0.003  -0.000   0.000   0.003
   48        0.000   0.008  -0.000   0.000   0.008
   49        0.000   0.000   0.000   0.000   0.000
   50       -0.001  -0.001   0.000   0.000  -0.002
   51       -0.000  -0.001   0.000   0.000  -0.001
   52       -0.000   0.000   0.000   0.000   0.000
   53        0.000   0.000   0.000   0.000   0.001
   54       -0.001  -0.001   0.000   0.000  -0.002
   55        0.001   0.001   0.000   0.000   0.002
   56       -0.000  -0.000   0.000   0.000  -0.001
   57        0.000  -0.000   0.000   0.000  -0.000
   58        0.000   0.001   0.000   0.000   0.001
   59        0.001   0.001   0.000   0.000   0.002
   60       -0.000  -0.000   0.000   0.000  -0.000
   61       -0.009  -0.012  -2.687  -0.000  -2.708
   62        0.009   0.013   2.684   0.000   2.706
   63       -0.009  -0.013  -2.684  -0.000  -2.706
   64        0.009   0.012   2.686   0.000   2.707
   65       -0.000   0.000   0.000   0.000  -0.000
   66       -0.000  -0.000  -0.000   0.000  -0.000
   67        0.000   0.000   0.000   0.000   0.000
   68        0.000  -0.000  -0.000   0.000   0.000
--------------------------------------------------
tot          0.000   0.001  -0.001  -0.000   0.000
```

The slab's point 4:

```
       N       E                     dE             d eps       ncg     rms          rms(c)
DAV:   1    -0.544607791148E+03   -0.54461E+03   -0.17654E+03  5628   0.156E+02    0.138E+01
DAV:   2    -0.585126038394E+03   -0.40518E+02   -0.40483E+02  9112   0.109E+02    0.695E+00
DAV:   3    -0.586863661516E+03   -0.17376E+01   -0.22473E+01  9128   0.237E+01    0.636E+00
DAV:   4    -0.586857448687E+03    0.62128E-02   -0.19974E+00  9304   0.726E+00    0.560E+00
DAV:   5    -0.586609825690E+03    0.24762E+00   -0.39505E-01  9576   0.429E+00    0.424E+00
DAV:   6    -0.586390882144E+03    0.21894E+00   -0.76867E-01  9448   0.661E+00    0.194E+00
DAV:   7    -0.586400673998E+03   -0.97919E-02   -0.30615E-01  9536   0.299E+00    0.916E-01
DAV:   8    -0.586407450635E+03   -0.67766E-02   -0.48302E-02  9592   0.925E-01    0.677E-01
DAV:   9    -0.586408751388E+03   -0.13008E-02   -0.52742E-03  9344   0.425E-01    0.497E-01
DAV:  10    -0.586408539558E+03    0.21183E-03   -0.45131E-03  9176   0.590E-01    0.239E-01
DAV:  11    -0.586409000721E+03   -0.46116E-03   -0.18478E-03  9208   0.182E-01    0.120E-01
DAV:  12    -0.586409309502E+03   -0.30878E-03   -0.36156E-04  7400   0.114E-01    0.750E-02
DAV:  13    -0.586409586975E+03   -0.27747E-03   -0.19895E-04  6784   0.942E-02    0.442E-02
DAV:  14    -0.586409769037E+03   -0.18206E-03   -0.10963E-04  5392   0.867E-02    0.236E-02
DAV:  15    -0.586409903570E+03   -0.13453E-03   -0.20589E-04  6832   0.704E-02    0.151E-02
DAV:  16    -0.586409947270E+03   -0.43700E-04   -0.39123E-05  4744   0.453E-02    0.130E-02
DAV:  17    -0.586410017598E+03   -0.70328E-04   -0.30629E-05  4536   0.433E-02    0.911E-03
DAV:  18    -0.586410036471E+03   -0.18873E-04   -0.20605E-05  4392   0.353E-02
   1 F= -.58641004E+03 E0= -.58641004E+03  d E =-.100112E-13  mag=     0.0000

  FREE ENERGIE OF THE ION-ELECTRON SYSTEM (eV)
  ---------------------------------------------------
  free  energy   TOTEN  =      -586.41003647 eV

  energy  without entropy=     -586.41003647  energy(sigma->0) =     -586.41003647

 dipolmoment           0.000000      0.000000      0.000214 electrons x Angstroem
```

The slab's point 5:

```
       N       E                     dE             d eps       ncg     rms          rms(c)
DAV:   1    -0.545191487526E+03   -0.54519E+03   -0.19522E+03  5868   0.164E+02    0.106E+01
DAV:   2    -0.585017602142E+03   -0.39826E+02   -0.37996E+02  8956   0.114E+02    0.568E+00
DAV:   3    -0.586809042328E+03   -0.17914E+01   -0.21611E+01  9176   0.242E+01    0.543E+00
DAV:   4    -0.586827642351E+03   -0.18600E-01   -0.18086E+00  9304   0.658E+00    0.489E+00
DAV:   5    -0.586593453684E+03    0.23419E+00   -0.35430E-01  9448   0.382E+00    0.362E+00
DAV:   6    -0.586414603981E+03    0.17885E+00   -0.99677E-01  9464   0.645E+00    0.166E+00
DAV:   7    -0.586426991807E+03   -0.12388E-01   -0.25299E-01  9304   0.199E+00    0.112E+00
DAV:   8    -0.586424524503E+03    0.24673E-02   -0.68701E-02  9440   0.117E+00    0.754E-01
DAV:   9    -0.586424238256E+03    0.28625E-03   -0.71238E-03  9368   0.470E-01    0.626E-01
DAV:  10    -0.586422128642E+03    0.21096E-02   -0.79852E-03  9120   0.575E-01    0.290E-01
DAV:  11    -0.586422126908E+03    0.17342E-05   -0.27687E-03  9152   0.219E-01    0.147E-01
DAV:  12    -0.586422452986E+03   -0.32608E-03   -0.11587E-03  8912   0.169E-01    0.744E-02
DAV:  13    -0.586422598359E+03   -0.14537E-03   -0.22030E-04  6624   0.770E-02    0.536E-02
DAV:  14    -0.586422800631E+03   -0.20227E-03   -0.23863E-04  6824   0.941E-02    0.270E-02
DAV:  15    -0.586422940164E+03   -0.13953E-03   -0.91974E-05  5816   0.516E-02    0.144E-02
DAV:  16    -0.586422985476E+03   -0.45312E-04   -0.53827E-05  5184   0.514E-02    0.941E-03
DAV:  17    -0.586423062970E+03   -0.77494E-04   -0.24991E-05  4512   0.385E-02    0.828E-03
DAV:  18    -0.586423072984E+03   -0.10013E-04   -0.17326E-05  4344   0.378E-02
   1 F= -.58642307E+03 E0= -.58642307E+03  d E =-.307975E-12  mag=    -0.0000

  FREE ENERGIE OF THE ION-ELECTRON SYSTEM (eV)
  ---------------------------------------------------
  free  energy   TOTEN  =      -586.42307298 eV

  energy  without entropy=     -586.42307298  energy(sigma->0) =     -586.42307298

 dipolmoment           0.000000      0.000000      0.001524 electrons x Angstroem
```

The whole job in r²SCAN+rVV10+U, with the crystal's run, took 278 minutes on a machine with 16 CPU cores. For each point the relaxation's driver returned the following. Its force is the largest on a free atom, after the crystal's are taken off.

| Point | Energy (eV) | Work added back (eV) | Largest force (eV/Å) | Surface energy (J/m²) | Expected further fall (J/m²) | Electronic cycles |
| --- | --- | --- | --- | --- | --- | --- |
| 1 | −586.2221 | −0.0557 | 0.752 | 0.6999 | 0.0265 | 25 |
| 2 | −586.4313 | −0.0308 | 0.164 | 0.6787 | 0.0029 | 21 |
| 3 | −586.4272 | −0.0429 | 0.070 | 0.6778 | 0.0043 | 14 |
| 4 | −586.4100 | −0.0424 | 0.110 | 0.6798 | 0.0073 | 18 |
| 5 | −586.4231 | −0.0445 | 0.092 | 0.6781 | 0.0040 | 18 |

At the lowest point, γ = (E_slab + W − N e_crystal)/2A = (−586.4272 + (−0.0429) − 68 × (−8.71140))/(2 × 69.79) = 0.04231 eV/Å², or 0.678 J/m². The later steps didn't lower it. PET-OMat gave 0.561. The largest force on a held atom is 1.37 eV/Å. The relaxation was stopped before it finished, and a further step is expected to gain 0.004 J/m², so this is an upper bound.

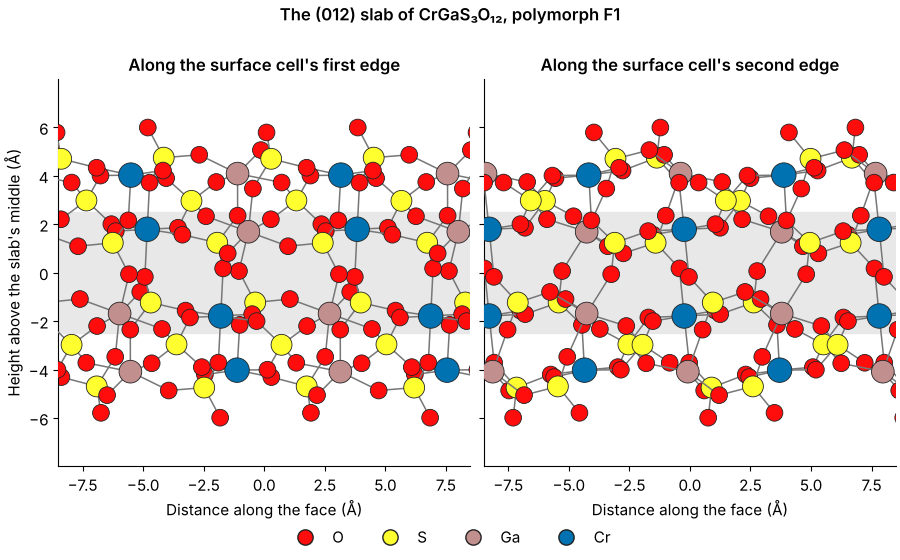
The (012) slab at its lowest point in DFT, seen edge on from two directions, with vacuum above and below. The grey band spans the atoms that were held where the crystal has them.

To test the thickness, the same cut is relaxed in PET-OMat with more repeats and a deeper skin of free atoms, in the cut's own symmetry. It returned:

| Atoms | Thickness (Å) | Energy (eV) | Crystal's energy per atom (eV) | γ (J/m²) |
| --- | --- | --- | --- | --- |
| 68 | 11.90 | −433.6944 | −6.449759 | 0.5612 |
| 102 | 17.79 | −653.7660 | −6.449759 | 0.4717 |

To test the mesh, the first point is run again on 3×3×1, with the crystal on 3×3×3. The crystal's energy and then the slab's:

```
  FREE ENERGIE OF THE ION-ELECTRON SYSTEM (eV)
  ---------------------------------------------------
  free  energy   TOTEN  =      -296.18694535 eV

  energy  without entropy=     -296.18694535  energy(sigma->0) =     -296.18694535

  FREE ENERGIE OF THE ION-ELECTRON SYSTEM (eV)
  ---------------------------------------------------
  free  energy   TOTEN  =      -586.22139369 eV

  energy  without entropy=     -586.22139369  energy(sigma->0) =     -586.22139369
```

With −0.0562 eV of work added back, they give 0.6998 J/m² against 0.6999, a change of −0.0001.

Once relaxed it has O outermost. The atom that moved most is Ga 68, by 0.19 Å. The atoms are numbered in the order of VASP's output. In the table x and y lie in the face and z is the height above the slab's middle, all in Å. The move is from the atom's place in the crystal, and a positive outward move is away from the middle. Neighbours are counted out to the bonds' cutoffs.

| Atom | x | y | z | Move | Outward | Neighbours in the crystal, as cut and relaxed |
| --- | --- | --- | --- | --- | --- | --- |
| O 1 | 3.035 | 2.682 | −5.988 | 0.050 | +0.038 | 2, 1, 1 |
| O 2 | 0.298 | 6.429 | −5.787 | 0.172 | +0.076 | 2, 1, 1 |
| O 3 | 2.585 | 6.682 | −5.057 | 0.094 | −0.031 | 2, 2, 2 |
| O 4 | 3.201 | 0.557 | −4.866 | 0.085 | +0.070 | 2, 2, 2 |
| O 5 | 1.344 | 4.795 | −4.312 | 0.091 | −0.007 | 2, 2, 2 |
| O 6 | 1.484 | 2.051 | −4.205 | 0.070 | +0.034 | 2, 2, 2 |
| O 7 | 6.640 | 4.634 | −4.006 | 0.087 | −0.027 | 2, 2, 2 |
| O 8 | 6.765 | 1.923 | −3.901 | 0.018 | +0.016 | 2, 2, 2 |
| O 9 | 3.820 | 2.607 | −3.716 | 0.027 | −0.013 | 2, 2, 2 |
| O 10 | 5.596 | 8.522 | −3.742 | 0.089 | +0.060 | 2, 2, 2 |
| O 11 | 4.624 | 5.823 | −3.721 | 0.152 | +0.113 | 2, 2, 2 |
| O 12 | 0.802 | 7.018 | −3.476 | 0.073 | −0.004 | 2, 2, 2 |
| O 13 | 3.264 | 7.640 | −2.353 | 0.083 | −0.052 | 2, 2, 2 |
| O 14 | 7.507 | 0.281 | −2.325 | 0.078 | +0.048 | 2, 2, 2 |
| O 15 | 6.416 | 6.268 | −2.204 | held |  | 2, 2, 2 |
| O 16 | 0.195 | 3.488 | −2.156 | held |  | 2, 2, 2 |
| O 17 | 5.317 | 4.186 | −2.001 | held |  | 2, 2, 2 |
| O 18 | 5.505 | 1.435 | −1.852 | held |  | 2, 2, 2 |
| O 19 | 2.538 | 4.004 | −1.714 | held |  | 2, 2, 2 |
| O 20 | 2.742 | 1.254 | −1.567 | held |  | 2, 2, 2 |
| O 21 | 0.873 | 5.560 | −1.089 | held |  | 2, 2, 2 |
| O 22 | 1.513 | 8.050 | −0.796 | held |  | 2, 2, 2 |
| O 23 | 3.829 | 8.240 | −0.174 | held |  | 2, 2, 2 |
| O 24 | 7.039 | 7.586 | −0.065 | held |  | 2, 2, 2 |
| O 25 | 1.013 | 3.458 | 0.065 | held |  | 2, 2, 2 |
| O 26 | 4.222 | 2.804 | 0.174 | held |  | 2, 2, 2 |
| O 27 | 6.538 | 2.994 | 0.796 | held |  | 2, 2, 2 |
| O 28 | 7.178 | 5.484 | 1.089 | held |  | 2, 2, 2 |
| O 29 | 5.310 | 1.122 | 1.567 | held |  | 2, 2, 2 |
| O 30 | 5.513 | 7.040 | 1.714 | held |  | 2, 2, 2 |
| O 31 | 2.547 | 0.941 | 1.852 | held |  | 2, 2, 2 |
| O 32 | 2.734 | 6.858 | 2.001 | held |  | 2, 2, 2 |
| O 33 | 7.856 | 7.556 | 2.156 | held |  | 2, 2, 2 |
| O 34 | 1.635 | 4.776 | 2.204 | held |  | 2, 2, 2 |
| O 35 | 0.545 | 2.096 | 2.327 | 0.080 | +0.050 | 2, 2, 2 |
| O 36 | 4.786 | 3.404 | 2.353 | 0.083 | −0.052 | 2, 2, 2 |
| O 37 | 7.241 | 4.033 | 3.471 | 0.084 | −0.009 | 2, 2, 2 |
| O 38 | 3.429 | 5.220 | 3.719 | 0.151 | +0.111 | 2, 2, 2 |
| O 39 | 2.456 | 2.522 | 3.742 | 0.090 | +0.061 | 2, 2, 2 |
| O 40 | 4.235 | 8.436 | 3.715 | 0.028 | −0.014 | 2, 2, 2 |
| O 41 | 1.288 | 0.452 | 3.900 | 0.017 | +0.015 | 2, 2, 2 |
| O 42 | 1.413 | 6.409 | 4.007 | 0.085 | −0.026 | 2, 2, 2 |
| O 43 | 6.569 | 0.322 | 4.215 | 0.072 | +0.043 | 2, 2, 2 |
| O 44 | 6.712 | 6.251 | 4.331 | 0.089 | +0.013 | 2, 2, 2 |
| O 45 | 4.853 | 1.818 | 4.865 | 0.083 | +0.069 | 2, 2, 2 |
| O 46 | 5.464 | 4.363 | 5.059 | 0.096 | −0.030 | 2, 2, 2 |
| O 47 | 7.754 | 4.597 | 5.787 | 0.160 | +0.076 | 2, 1, 1 |
| O 48 | 5.009 | 8.362 | 5.990 | 0.055 | +0.040 | 2, 1, 1 |
| S 49 | 2.895 | 2.023 | −4.744 | 0.101 | +0.091 | 4, 4, 4 |
| S 50 | 1.188 | 6.254 | −4.696 | 0.065 | +0.045 | 4, 4, 4 |
| S 51 | 5.746 | 5.216 | −2.980 | 0.040 | +0.021 | 4, 4, 4 |
| S 52 | 6.329 | 0.879 | −2.962 | 0.052 | +0.036 | 4, 4, 4 |
| S 53 | 2.845 | 8.484 | −1.234 | held |  | 4, 4, 4 |
| S 54 | 1.157 | 4.128 | −1.232 | held |  | 4, 4, 4 |
| S 55 | 6.894 | 6.916 | 1.232 | held |  | 4, 4, 4 |
| S 56 | 5.207 | 2.560 | 1.234 | held |  | 4, 4, 4 |
| S 57 | 1.723 | 1.497 | 2.962 | 0.052 | +0.036 | 4, 4, 4 |
| S 58 | 2.307 | 5.828 | 2.980 | 0.039 | +0.021 | 4, 4, 4 |
| S 59 | 6.863 | 4.787 | 4.700 | 0.065 | +0.049 | 4, 4, 4 |
| S 60 | 5.156 | 0.352 | 4.746 | 0.104 | +0.093 | 4, 4, 4 |
| Cr 61 | 0.088 | 3.379 | −4.025 | 0.117 | −0.070 | 6, 5, 5 |
| Cr 62 | 4.026 | 2.705 | −1.790 | held |  | 6, 6, 6 |
| Cr 63 | 4.026 | 8.339 | 1.790 | held |  | 6, 6, 6 |
| Cr 64 | −0.087 | 7.664 | 4.027 | 0.115 | −0.069 | 6, 5, 5 |
| Ga 65 | 3.877 | 7.643 | −4.088 | 0.193 | −0.109 | 6, 5, 5 |
| Ga 66 | 0.000 | 7.198 | −1.689 | held |  | 6, 6, 6 |
| Ga 67 | 0.000 | 3.846 | 1.689 | held |  | 6, 6, 6 |
| Ga 68 | 4.175 | 3.400 | 4.089 | 0.193 | −0.108 | 6, 5, 5 |

These are the cut slab's bonds that have an atom within 2 Å of the outermost ones, with the same pairs of atoms after relaxing.

| Bond | Count | Mean and range as cut (Å) | Relaxed (Å) |
| --- | --- | --- | --- |
| Cr–O | 10 | 1.961 (1.95 to 1.98) | 1.937 (1.88 to 2.01) |
| Ga–O | 10 | 1.951 (1.95) | 1.914 (1.84 to 2.00) |
| S–O | 18 | 1.471 (1.47 to 1.48) | 1.482 (1.41 to 1.52) |

No surface stress is taken from this slab, since a held atom is under more than 0.5 eV/Å or has lost a neighbour.

### What the slabs give

| Face | DFT (J/m²) | PET-OMat (J/m²) | Ratio | 2γ in DFT (meV/Å²) |
| --- | --- | --- | --- | --- |
| (012) | 0.678 | 0.561 | 1.21 | 84.6 |

The errors of (012) in J/m² are 0.004 for further relaxation, 0.090 for the thickness and 0.000 for the mesh, which combine as √(0.004² + 0.090² + 0.000²) = 0.090. The error bars cover further relaxation, the thickness and the mesh. They don't cover any difference between the slab's and the crystal's filling of the orbitals or the functional's own error.

The least work that parts the crystal along (012) is that of making two faces, 2γ = 1.356 J/m², or less once the slab is fully relaxed.

### Other orderings of this polymorph

Each of these is ranked in the same way, and the faces below are calculated in DFT. Its indices refer to its own conventional cell, so they needn't name the same plane.

#### F1-3

It stands for 45% of the weight, and its P1 cell has a = 8.045, b = 8.046 and c = 8.669 Å, α = 62.4°, β = 62.4° and γ = 60.0°. In PET-OMat its faces have (110) 0.552, (101) 0.554, (011) 0.557, (1 0 −1) 0.721, (0 1 −1) 0.721, (112) 0.725, (001) 0.758, (111) 0.874, (010) 0.875, (−1 2 1) 0.944, (1 −1 0) 0.953, (211) 0.961, (121) 0.964 and (100) 1.031 J/m².

##### The (110) face of F1-3

The slab has 68 atoms in 2 repeats of the crystal, and as cut is 11.9 Å thick between its outermost atoms, with 14.3 Å of vacuum. Its surface cell is 8.048 by 8.669 Å at 90.0°, with an area of 69.77 Å², and its k-mesh is 2×2×1. The cut breaks 2 Cr–O bonds and 2 Ga–O bonds in each surface cell. For speed the projectors are applied in real space, here and in the crystal's run. Its two sides differ, so a dipole correction is applied, and the energy is the mean of the two. The 28 atoms nearest the middle are held.

The crystal itself is calculated first, in a cell with the same surface vectors and a 2×2×3 mesh, so that errors of the mesh cancel. VASP printed:

```
  FREE ENERGIE OF THE ION-ELECTRON SYSTEM (eV)
  ---------------------------------------------------
  free  energy   TOTEN  =      -296.15885089 eV

  energy  without entropy=     -296.15885089  energy(sigma->0) =     -296.15885089

 POSITION                                       TOTAL-FORCE (eV/Angst)
 -----------------------------------------------------------------------------------
      4.89958      0.56827      1.57286         0.000898     -0.005335     -0.002784
      4.78283     -0.93466      3.96057         0.006341     -0.012201     -0.008305
      2.39572     -0.13631      2.68556        -0.003526     -0.000687      0.005238
     -1.48130      2.12258      2.19962        -0.108922     -0.049284     -0.010346
      1.30247      1.94939      2.48154         0.077669     -0.098952      0.040275
      0.19220      3.33204      0.30790         0.034080      0.000542     -0.121110
      3.54663      5.79763      2.76116        -0.003461     -0.001532      0.005013
      3.00003      7.19558      0.55228        -0.002034      0.006760     -0.000852
      5.53254      6.74152      1.25569         0.011891      0.015097      0.003714
      1.50077      4.67791      2.32340         0.112363      0.101755      0.074799
     -1.27742      4.87682      2.04163        -0.059925      0.156298     -0.021935
     -0.19959      3.48792      4.21121        -0.057481      0.052219      0.151890
      0.50365      0.34741      4.08498         0.098031      0.126786     -0.065205
      5.04896      2.66800      0.41716         0.059324     -0.013274      0.155860
     -1.51719     -0.60352      5.57537        -0.149269      0.077998      0.017376
     -2.73432      1.27988      4.80497        -0.000538     -0.001955     -0.004534
      4.22505      2.64255      2.64084        -0.001662      0.007001     -0.002573
      2.55679      1.45392      4.51400        -0.004644      0.002133      0.001154
     -0.78197     -1.56847      2.87373        -0.033644     -0.069169     -0.135844
      1.64156     -2.39260      4.13938         0.100554     -0.076820     -0.040113
     -0.86522     -3.10882      5.28046        -0.051970     -0.125562      0.008985
     -2.54271      4.01433      4.65230         0.000096     -0.002660     -0.002114
      2.74641      4.19457      4.36661         0.000378     -0.003056     -0.002428
     -0.19491      6.55905      0.64315         0.006287     -0.000875      0.006020
     -1.15778      4.13149      5.13585         0.035467     -0.030526      0.035518
      6.86325      6.31333      1.70339        -0.055888      0.005894      0.011093
      2.35258      5.23070      3.39856         0.024945      0.018730     -0.052010
     -2.84355     -0.15679      5.13164         0.007173     -0.003232      0.043166
      1.69751      0.91073      3.44209        -0.035019      0.016484     -0.011806
      5.18426      2.00155      1.71831         0.031320      0.016394     -0.011458
      0.00135     -1.45685      4.67124        -0.003016     -0.010450     -0.007681
      0.00526      3.42031      2.26907         0.002540     -0.069021     -0.045829
      4.02994      2.73623      4.58316        -0.019494     -0.012771     -0.013523
      4.02804     -1.06969      2.16845        -0.018865     -0.016727      0.000349
 -----------------------------------------------------------------------------------
    total drift:                               -0.020722     -0.016457     -0.010697
```

Its 34 atoms have −296.1589 eV, or −8.71055 eV each, and its largest force is 0.173 eV/Å. Those leftover forces are taken off the slab's, and the work that they do is added back to its energy, so that only the face moves the atoms.

The slab's point 1:

```
       N       E                     dE             d eps       ncg     rms          rms(c)
DAV:   1    -0.586314016140E+03   -0.58631E+03   -0.13229E+01  8960   0.221E+01    0.433E+00
DAV:   2    -0.586238713621E+03    0.75303E-01   -0.16575E+00  9600   0.102E+01    0.419E+00
DAV:   3    -0.586217816384E+03    0.20897E-01   -0.24941E-01  9752   0.325E+00    0.418E+00
DAV:   4    -0.586215898587E+03    0.19178E-02   -0.45294E-02  9744   0.910E-01    0.391E+00
DAV:   5    -0.586192892675E+03    0.23006E-01   -0.60868E-02  9280   0.143E+00    0.207E+00
DAV:   6    -0.586181734467E+03    0.11158E-01   -0.10143E-01  9232   0.233E+00    0.554E-01
DAV:   7    -0.586184031100E+03   -0.22966E-02   -0.20783E-02  9496   0.701E-01    0.324E-01
DAV:   8    -0.586184513634E+03   -0.48253E-03   -0.56654E-03  9728   0.318E-01    0.513E-01
DAV:   9    -0.586184545950E+03   -0.32317E-04   -0.23727E-03  9528   0.194E-01    0.508E-01
DAV:  10    -0.586183581242E+03    0.96471E-03   -0.19884E-03  9328   0.206E-01    0.132E-01
DAV:  11    -0.586183321364E+03    0.25988E-03   -0.15754E-03  9416   0.164E-01    0.109E-01
DAV:  12    -0.586183528148E+03   -0.20678E-03   -0.69723E-04  8264   0.112E-01    0.455E-02
DAV:  13    -0.586183777322E+03   -0.24917E-03   -0.34725E-04  7720   0.798E-02    0.498E-02
DAV:  14    -0.586183893056E+03   -0.11573E-03   -0.16682E-04  6808   0.572E-02    0.540E-02
DAV:  15    -0.586184037989E+03   -0.14493E-03   -0.13439E-04  6104   0.779E-02    0.567E-02
DAV:  16    -0.586184091198E+03   -0.53209E-04   -0.72247E-05  5544   0.610E-02    0.102E-02
DAV:  17    -0.586184172936E+03   -0.81739E-04   -0.26698E-05  4520   0.493E-02    0.232E-02
DAV:  18    -0.586184241242E+03   -0.68306E-04   -0.54739E-05  4816   0.393E-02    0.284E-02
DAV:  19    -0.586184256857E+03   -0.15614E-04   -0.16806E-05  4336   0.420E-02
   1 F= -.58618426E+03 E0= -.58618426E+03  d E =-.904568E-41  mag=    12.0000

  FREE ENERGIE OF THE ION-ELECTRON SYSTEM (eV)
  ---------------------------------------------------
  free  energy   TOTEN  =      -586.18425686 eV

  energy  without entropy=     -586.18425686  energy(sigma->0) =     -586.18425686

 dipolmoment           0.000000      0.000000     -0.027755 electrons x Angstroem

 POSITION                                       TOTAL-FORCE (eV/Angst)
 -----------------------------------------------------------------------------------
      4.73326      2.66552      6.96390         0.290455     -0.127687      0.800300
      7.73393      6.43852      7.24417        -0.230117      0.006047      0.646450
      5.45902      6.70650      8.00111        -0.004952      0.030947      0.091238
      4.78226      0.56525      8.12266         0.049655     -0.049758      0.173118
      6.68065      4.79631      8.70959         0.056070      0.023575      0.103923
      6.56301      2.09150      8.51453        -0.207335      0.070012      0.200620
      1.40576      4.61765      9.07525         0.173230      0.156671      0.237113
      1.28879      1.94399      9.18288         0.071522     -0.132324      0.133424
      4.31517      2.61641      9.35546        -0.113138      0.052802      0.057153
      2.45571      8.54111      9.34316        -0.054639      0.034200      0.107301
      3.42313      5.82643      9.33884        -0.008695     -0.054585      0.129555
      7.24804      7.00016      9.58601        -0.008267     -0.023040     -0.049041
      4.78260      7.68262     10.72414         0.008504      0.017330     -0.039287
      0.54158      0.30744     10.75407         0.100127      0.132011     -0.048231
      1.64207      6.27669     10.86222         0.026248     -0.219082     -0.026384
      7.84847      3.48792     10.93405        -0.004170     -0.361633     -0.052821
      2.74641      4.19457     11.08945         0.072469      0.681491     -0.777327
      2.55678      1.45392     11.23683        -0.216223     -0.320443     -0.681272
      5.50534      4.01433     11.37514         0.196589     -0.009240      0.102495
      5.31374      1.27988     11.52780         0.012450     -0.446646     -0.153017
      7.18334      5.56048     12.00330        -0.025333     -0.422874      0.086623
      6.53137      8.06577     12.29821        -0.167139      0.207563     -0.021263
      4.21725      8.26927     12.91401         0.070994      0.077584     -0.150505
      1.02595      7.60523     13.02327         0.021221      0.057400      0.335704
      7.02457      3.46351     13.15839         0.110846     -0.100917     -0.081356
      3.82963      2.82698     13.24926        -0.055406     -0.021008      0.112902
      1.50902      3.00945     13.86180        -0.099593      0.019758      0.129076
      0.87657      5.50550     14.17897        -0.019918      0.262638     -0.106924
      2.74712      1.14475     14.64774        -0.108540      0.645264      0.031586
      2.54375      7.05981     14.80573        -0.349779     -0.106419      0.022261
      5.52531      0.94584     14.92951         0.522693      0.482306      0.780363
      5.32751      6.88661     15.08765         0.047358     -0.701991      0.714530
      0.20204      7.57978     15.24695         0.146305      0.154262     -0.314921
      6.42076      4.80092     15.29167        -0.079118      0.215308      0.092274
      7.54165      2.10827     15.44797        -0.023335     -0.044841     -0.014551
      3.24402      3.41249     15.45819        -0.027869     -0.132107     -0.021519
      0.74819      4.21289     16.59449        -0.047108     -0.012684     -0.037824
      4.64050      5.26141     16.82436         0.079356      0.192408     -0.216408
      5.60735      2.48427     16.84539         0.123004     -0.160105     -0.252751
      3.73069      8.45788     16.81264         0.046956     -0.038182      0.041726
      6.78358      0.42280     16.98527        -0.003549      0.058643     -0.065213
      6.65725      6.44527     17.10476        -0.048162     -0.043244     -0.095241
      1.44009      0.34692     17.53547         0.008099     -0.115820     -0.178632
      1.24653      6.32148     17.74879        -0.088793      0.024386     -0.208400
      3.21989      1.83238     18.02655        -0.083345     -0.083847     -0.200998
      2.54932      4.39743     18.16703        -0.229045      0.016025     -0.178305
      0.27389      4.46248     18.99705         0.235971      0.083629     -0.776257
      3.19162      8.39277     19.16814        -0.255502      0.107605     -0.643083
      6.85471      6.25933      8.35239         0.058214      0.051697     -0.434984
      5.06710      2.04219      8.20210         0.067752      0.093406     -0.537870
      2.30664      5.21645     10.08983        -0.060478     -0.009706     -0.140926
      1.72760      0.90138     10.12348        -0.017276      0.022137     -0.046581
      5.20501      8.51251     11.85448         0.379366      0.232813      1.133095
      6.89028      4.13149     11.85868        -0.667857      0.576082      0.424451
      2.83973      2.58126     14.30950        -0.075879     -0.278147     -0.444821
      1.16125      6.93877     14.32442         0.588450     -0.474064     -0.686457
      6.35274      1.48568     16.05345         0.021454      0.047788      0.036252
      5.76133      5.86323     16.07763         0.032306     -0.032418      0.041938
      1.12223      4.80958     17.90351         0.003739     -0.120218      0.558010
      2.91636      0.36198     17.92668         0.028090      0.005816      0.572321
      7.92330      3.36900      9.02866        -0.032776      0.024656      0.056857
      0.00186      7.21244     11.39408        -0.108913     -0.401287     -0.780246
      4.03031      8.35754     14.87518        -0.144125     -0.043849      0.651213
      3.91552      3.43739     17.24333        -0.160471     -0.065944     -0.024846
      4.16761      7.66587      8.97692         0.101718      0.014761     -0.002922
      4.02994      2.73623     11.30600         0.053287      0.035236     -0.791076
      0.00503      3.86753     14.77456        -0.004147      0.262860      0.759975
      0.13623      7.69894     17.11582         0.026495     -0.023009     -0.081584
 -----------------------------------------------------------------------------------
    total drift:                               -0.015440     -0.019501      0.052186
```

The slab's point 2:

```
       N       E                     dE             d eps       ncg     rms          rms(c)
DAV:   1    -0.521875743251E+03   -0.52188E+03   -0.32675E+03  6400   0.230E+02    0.166E+01
DAV:   2    -0.584918948803E+03   -0.63043E+02   -0.59353E+02  9488   0.133E+02    0.865E+00
DAV:   3    -0.587080471115E+03   -0.21615E+01   -0.26622E+01  9320   0.240E+01    0.772E+00
DAV:   4    -0.586939164845E+03    0.14131E+00   -0.23010E+00  9528   0.905E+00    0.647E+00
DAV:   5    -0.586431716082E+03    0.50745E+00   -0.10386E+00  9144   0.776E+00    0.362E+00
DAV:   6    -0.586379835363E+03    0.51881E-01   -0.14199E+00  9304   0.688E+00    0.225E+00
DAV:   7    -0.586355150937E+03    0.24684E-01   -0.30403E-01  9280   0.329E+00    0.912E-01
DAV:   8    -0.586364369257E+03   -0.92183E-02   -0.81084E-02  9304   0.120E+00    0.680E-01
DAV:   9    -0.586365545093E+03   -0.11758E-02   -0.13789E-02  9600   0.668E-01    0.613E-01
DAV:  10    -0.586364334109E+03    0.12110E-02   -0.78546E-03  8968   0.668E-01    0.323E-01
DAV:  11    -0.586363430823E+03    0.90329E-03   -0.63262E-03  9088   0.477E-01    0.138E-01
DAV:  12    -0.586363996650E+03   -0.56583E-03   -0.44157E-03  9072   0.271E-01    0.138E-01
DAV:  13    -0.586363934914E+03    0.61737E-04   -0.62947E-04  7952   0.205E-01    0.871E-02
DAV:  14    -0.586364162927E+03   -0.22801E-03   -0.82383E-04  8744   0.175E-01    0.463E-02
DAV:  15    -0.586364822884E+03   -0.65996E-03   -0.18589E-04  5960   0.214E-01    0.266E-02
DAV:  16    -0.586365350967E+03   -0.52808E-03   -0.35167E-04  7256   0.174E-01    0.233E-02
DAV:  17    -0.586365772681E+03   -0.42171E-03   -0.51908E-04  8544   0.100E-01    0.161E-02
DAV:  18    -0.586365993757E+03   -0.22108E-03   -0.49622E-05  5024   0.495E-02    0.136E-02
DAV:  19    -0.586366412446E+03   -0.41869E-03   -0.42619E-05  4752   0.915E-02    0.914E-03
DAV:  20    -0.586366579717E+03   -0.16727E-03   -0.12258E-04  6016   0.490E-02    0.666E-03
DAV:  21    -0.586366630533E+03   -0.50817E-04   -0.13396E-05  4256   0.420E-02    0.503E-03
DAV:  22    -0.586366761885E+03   -0.13135E-03   -0.25191E-05  4512   0.319E-02    0.410E-03
DAV:  23    -0.586366774893E+03   -0.13008E-04   -0.10949E-05  4192   0.363E-02
   1 F= -.58636677E+03 E0= -.58636677E+03  d E =-.269456E-47  mag=    12.0000

  FREE ENERGIE OF THE ION-ELECTRON SYSTEM (eV)
  ---------------------------------------------------
  free  energy   TOTEN  =      -586.36677489 eV

  energy  without entropy=     -586.36677489  energy(sigma->0) =     -586.36677489

 dipolmoment           0.000000      0.000000     -0.036801 electrons x Angstroem
```

The slab's point 3, which is its lowest:

```
       N       E                     dE             d eps       ncg     rms          rms(c)
DAV:   1    -0.561385901654E+03   -0.56139E+03   -0.15112E+03  5864   0.140E+02    0.679E+00
DAV:   2    -0.585693940071E+03   -0.24308E+02   -0.23725E+02  9344   0.898E+01    0.404E+00
DAV:   3    -0.586581730709E+03   -0.88779E+00   -0.10307E+01  9448   0.153E+01    0.391E+00
DAV:   4    -0.586557547446E+03    0.24183E-01   -0.87349E-01  9336   0.497E+00    0.345E+00
DAV:   5    -0.586370879198E+03    0.18667E+00   -0.64604E-01  9144   0.381E+00    0.160E+00
DAV:   6    -0.586422275634E+03   -0.51396E-01   -0.41177E-01  9336   0.196E+00    0.175E+00
DAV:   7    -0.586382691297E+03    0.39584E-01   -0.14233E-01  8960   0.198E+00    0.712E-01
DAV:   8    -0.586384995255E+03   -0.23040E-02   -0.40566E-02  9160   0.684E-01    0.536E-01
DAV:   9    -0.586384906495E+03    0.88760E-04   -0.26149E-03  9392   0.239E-01    0.460E-01
DAV:  10    -0.586384453612E+03    0.45288E-03   -0.19731E-03  9160   0.234E-01    0.301E-01
DAV:  11    -0.586384148331E+03    0.30528E-03   -0.25638E-03  9080   0.252E-01    0.867E-02
DAV:  12    -0.586384446898E+03   -0.29857E-03   -0.14247E-03  9200   0.132E-01    0.533E-02
DAV:  13    -0.586384573544E+03   -0.12665E-03   -0.93699E-05  5560   0.522E-02    0.456E-02
DAV:  14    -0.586384629759E+03   -0.56215E-04   -0.95787E-05  6016   0.606E-02    0.240E-02
DAV:  15    -0.586384749002E+03   -0.11924E-03   -0.17782E-04  7240   0.614E-02    0.155E-02
DAV:  16    -0.586384798929E+03   -0.49926E-04   -0.28758E-05  4720   0.454E-02    0.846E-03
DAV:  17    -0.586384816521E+03   -0.17592E-04   -0.19200E-05  4544   0.312E-02
   1 F= -.58638482E+03 E0= -.58638482E+03  d E =-.147470E-11  mag=    12.0000

  FREE ENERGIE OF THE ION-ELECTRON SYSTEM (eV)
  ---------------------------------------------------
  free  energy   TOTEN  =      -586.38481652 eV

  energy  without entropy=     -586.38481652  energy(sigma->0) =     -586.38481652

 dipolmoment           0.000000      0.000000     -0.027418 electrons x Angstroem

 POSITION                                       TOTAL-FORCE (eV/Angst)
 -----------------------------------------------------------------------------------
      4.96748      2.69434      7.06346         0.040741      0.019512      0.155181
      7.75124      6.43852      7.32734         0.034580     -0.001862      0.093925
      5.46059      6.70480      8.02725        -0.035923     -0.006995     -0.013929
      4.83548      0.57976      8.20431         0.010703     -0.012607     -0.011599
      6.69647      4.82513      8.82079        -0.023424      0.099618     -0.104470
      6.56186      2.08143      8.81858        -0.090023     -0.044786     -0.038712
      1.42791      4.62948      9.07473         0.120988      0.109456      0.075657
      1.29326      1.94765      9.18913         0.060424     -0.079509      0.042499
      4.23949      2.63012      9.36558         0.014747     -0.003287      0.005913
      2.45412      8.54163      9.34882         0.001180     -0.019629     -0.007633
      3.44592      5.82824      9.36748         0.002582      0.006450      0.008527
      7.21766      7.06398      9.62200        -0.065910     -0.102095     -0.113238
      4.77776      7.67468     10.73472        -0.004851     -0.005855     -0.016452
      0.54541      0.31207     10.76386         0.085648      0.115837     -0.072101
      1.64207      6.27669     10.86222        -0.013579     -0.152739     -0.012622
      7.84847      3.48792     10.93405         0.158066     -0.321734      0.394525
      2.74641      4.19457     11.08945         0.045506      0.640402     -0.591148
      2.55678      1.45392     11.23683        -0.142272     -0.280926     -0.506276
      5.50534      4.01433     11.37514         0.239215     -0.033997      0.126347
      5.31374      1.27988     11.52780        -0.023791     -0.498546     -0.179977
      7.18334      5.56048     12.00330        -0.019504     -0.444153      0.060902
      6.53137      8.06577     12.29821        -0.173545      0.224130     -0.011457
      4.21725      8.26927     12.91401         0.075240      0.108761     -0.123795
      1.02595      7.60523     13.02327         0.047981      0.056592      0.392460
      7.02457      3.46351     13.15839         0.119962     -0.108915     -0.107461
      3.82963      2.82698     13.24926        -0.042645     -0.022213      0.104953
      1.50902      3.00945     13.86180        -0.031194     -0.022202      0.105599
      0.87657      5.50550     14.17897        -0.013699      0.362750     -0.162511
      2.74712      1.14475     14.64774        -0.076303      0.677958      0.051266
      2.54375      7.05981     14.80573        -0.354034     -0.097517      0.026343
      5.52531      0.94584     14.92951         0.402996      0.371183      0.587616
      5.32751      6.88661     15.08765         0.039069     -0.606828      0.543083
      0.20204      7.57978     15.24695         0.032535      0.058295     -0.742112
      6.42076      4.80092     15.29167        -0.081911      0.164171      0.071945
      7.53944      2.10012     15.44427         0.001648      0.001599     -0.001903
      3.24595      3.41447     15.45304        -0.031525     -0.072293     -0.133142
      0.78714      4.18831     16.52525         0.003009     -0.024579     -0.016752
      4.61329      5.25949     16.79182         0.095284      0.128923     -0.077626
      5.59714      2.49479     16.82078         0.106630     -0.091286     -0.056342
      3.75355      8.44503     16.80191        -0.046100      0.050025      0.143396
      6.76354      0.42966     16.99101        -0.007594     -0.005108      0.007820
      6.63157      6.43527     17.10854        -0.000833      0.004702      0.007389
      1.41852      0.34378     17.34364        -0.001123     -0.006118     -0.005733
      1.22582      6.30531     17.67082         0.015117     -0.003672     -0.026868
      3.15511      1.83128     17.94107        -0.037337     -0.126032      0.018053
      2.53341      4.39527     18.12986        -0.155555      0.065634      0.040250
      0.22534      4.43275     18.87875         0.021178      0.035053     -0.111553
      3.01835      8.38811     19.09087        -0.015720     -0.000920      0.008885
      6.85029      6.27505      8.40991        -0.040604      0.006838     -0.033251
      5.13305      2.04971      8.31429         0.010667      0.010725      0.012470
      2.31886      5.22108     10.09850         0.003095      0.021153     -0.046812
      1.72791      0.90362     10.12960        -0.053024      0.002548      0.005058
      5.20501      8.51251     11.85448         0.427335      0.276981      1.347329
      6.89028      4.13149     11.85868        -0.753664      0.627611      0.445719
      2.83973      2.58126     14.30950        -0.200764     -0.374701     -0.667293
      1.16125      6.93877     14.32442         0.551867     -0.491660     -0.721311
      6.34839      1.48758     16.04780         0.014292      0.037853     -0.028627
      5.74875      5.85706     16.06852        -0.043520      0.003063      0.003555
      1.11634      4.79811     17.83837         0.020753     -0.027222      0.070443
      2.85288      0.36495     17.84411         0.044548     -0.011281      0.042337
      7.95556      3.39311      9.05965        -0.008686     -0.059658     -0.016023
      0.00186      7.21244     11.39408        -0.089746     -0.250652     -0.558614
      4.03031      8.35754     14.87518        -0.136561     -0.072360      0.475752
      3.90544      3.43340     17.22127        -0.019322      0.013146     -0.000099
      4.17201      7.67304      8.99744        -0.006682     -0.022457     -0.016245
      4.02994      2.73623     11.30600         0.027233      0.046529     -0.684366
      0.00503      3.86753     14.77456        -0.007351      0.174927      0.540944
      0.09456      7.68841     17.09185        -0.026505     -0.016029      0.001911
 -----------------------------------------------------------------------------------
    total drift:                               -0.015907     -0.019033      0.061897

 magnetization (x)

# of ion       s       p       d       f       tot
--------------------------------------------------
    1        0.000   0.003  -0.000   0.000   0.003
    2        0.000   0.004  -0.000   0.000   0.004
    3       -0.000  -0.005   0.000   0.000  -0.005
    4       -0.000  -0.003   0.000   0.000  -0.003
    5        0.001   0.015   0.003   0.000   0.019
    6        0.001   0.014   0.003   0.000   0.017
    7        0.001   0.003   0.003   0.000   0.007
    8        0.001  -0.000   0.002   0.000   0.003
    9        0.000   0.003   0.000   0.000   0.004
   10        0.000  -0.001   0.000   0.000  -0.001
   11       -0.000  -0.003   0.000   0.000  -0.003
   12       -0.000   0.018   0.002   0.000   0.020
   13        0.000  -0.001   0.000   0.000  -0.001
   14        0.000   0.003   0.002   0.000   0.006
   15       -0.000   0.013   0.002   0.000   0.015
   16        0.000  -0.001   0.004   0.000   0.003
   17        0.000   0.002   0.000   0.000   0.003
   18        0.000   0.003   0.000   0.000   0.003
   19        0.000   0.002   0.000   0.000   0.003
   20        0.000   0.003   0.000   0.000   0.003
   21       -0.001   0.012   0.002   0.000   0.014
   22        0.000   0.003   0.002   0.000   0.006
   23        0.000   0.004   0.002   0.000   0.007
   24        0.000   0.003   0.002   0.000   0.006
   25       -0.000  -0.005   0.000   0.000  -0.005
   26        0.000   0.002   0.000   0.000   0.002
   27        0.000  -0.004   0.000   0.000  -0.004
   28        0.000  -0.002   0.000   0.000  -0.001
   29        0.000   0.004   0.002   0.000   0.007
   30       -0.000   0.003   0.002   0.000   0.005
   31        0.000   0.004   0.002   0.000   0.007
   32        0.000   0.005   0.002   0.000   0.008
   33        0.000   0.003   0.000   0.000   0.003
   34        0.000  -0.001   0.000   0.000  -0.001
   35        0.000  -0.003   0.000   0.000  -0.003
   36       -0.001   0.012   0.004   0.000   0.015
   37        0.000  -0.001   0.000   0.000  -0.001
   38        0.000   0.006   0.002   0.000   0.008
   39        0.001   0.009   0.003   0.000   0.013
   40        0.000   0.011   0.002   0.000   0.013
   41        0.000   0.002   0.000   0.000   0.002
   42        0.000   0.002   0.000   0.000   0.002
   43        0.000   0.003   0.000   0.000   0.004
   44        0.000   0.001   0.000   0.000   0.001
   45        0.000   0.014   0.003   0.000   0.017
   46        0.001  -0.001   0.003   0.000   0.004
   47        0.000  -0.002   0.000   0.000  -0.002
   48       -0.000  -0.011   0.000   0.000  -0.011
   49        0.001   0.001   0.000   0.000   0.002
   50        0.001   0.001   0.000   0.000   0.002
   51        0.001   0.002   0.000   0.000   0.003
   52        0.001   0.003   0.000   0.000   0.004
   53        0.001   0.003   0.000   0.000   0.004
   54        0.001   0.003   0.000   0.000   0.004
   55        0.001   0.003   0.000   0.000   0.004
   56        0.001   0.002   0.000   0.000   0.004
   57        0.001   0.003   0.000   0.000   0.004
   58        0.001   0.002   0.000   0.000   0.003
   59        0.001   0.003   0.000   0.000   0.004
   60        0.001   0.003   0.000   0.000   0.004
   61        0.009   0.012   2.689   0.000   2.710
   62        0.008   0.013   2.680   0.000   2.702
   63        0.009   0.013   2.685   0.000   2.708
   64        0.009   0.012   2.688   0.000   2.709
   65        0.000   0.000  -0.000   0.000   0.000
   66        0.001   0.000   0.000   0.000   0.002
   67        0.000   0.000  -0.000   0.000   0.001
   68        0.002   0.001   0.000   0.000   0.003
--------------------------------------------------
tot          0.061   0.226  10.800   0.001  11.088
```

The slab's point 4:

```
       N       E                     dE             d eps       ncg     rms          rms(c)
DAV:   1    -0.552443051390E+03   -0.55244E+03   -0.17600E+03  5688   0.151E+02    0.116E+01
DAV:   2    -0.585608559523E+03   -0.33166E+02   -0.30733E+02  9408   0.104E+02    0.615E+00
DAV:   3    -0.586781469443E+03   -0.11729E+01   -0.15219E+01  9128   0.204E+01    0.554E+00
DAV:   4    -0.586739005814E+03    0.42464E-01   -0.13275E+00  9504   0.657E+00    0.483E+00
DAV:   5    -0.586482646159E+03    0.25636E+00   -0.35315E-01  9328   0.474E+00    0.325E+00
DAV:   6    -0.586358115634E+03    0.12453E+00   -0.79767E-01  9232   0.666E+00    0.148E+00
DAV:   7    -0.586365461017E+03   -0.73454E-02   -0.19704E-01  9400   0.238E+00    0.723E-01
DAV:   8    -0.586369585116E+03   -0.41241E-02   -0.37768E-02  9480   0.761E-01    0.583E-01
DAV:   9    -0.586369914192E+03   -0.32908E-03   -0.58921E-03  9528   0.437E-01    0.493E-01
DAV:  10    -0.586368728165E+03    0.11860E-02   -0.48836E-03  8960   0.654E-01    0.195E-01
DAV:  11    -0.586368774200E+03   -0.46035E-04   -0.26864E-03  9096   0.234E-01    0.101E-01
DAV:  12    -0.586368826431E+03   -0.52230E-04   -0.58884E-04  7760   0.204E-01    0.727E-02
DAV:  13    -0.586368847651E+03   -0.21220E-04   -0.41927E-04  8240   0.137E-01    0.556E-02
DAV:  14    -0.586368877884E+03   -0.30234E-04   -0.27380E-04  7640   0.109E-01    0.381E-02
DAV:  15    -0.586368949747E+03   -0.71863E-04   -0.53685E-05  5224   0.176E-01    0.211E-02
DAV:  16    -0.586369002811E+03   -0.53064E-04   -0.32743E-04  7872   0.802E-02    0.145E-02
DAV:  17    -0.586369019697E+03   -0.16886E-04   -0.21545E-05  4456   0.525E-02
   1 F= -.58636902E+03 E0= -.58636902E+03  d E =-.569917E-52  mag=    12.0001

  FREE ENERGIE OF THE ION-ELECTRON SYSTEM (eV)
  ---------------------------------------------------
  free  energy   TOTEN  =      -586.36901970 eV

  energy  without entropy=     -586.36901970  energy(sigma->0) =     -586.36901970

 dipolmoment           0.000000      0.000000     -0.007454 electrons x Angstroem
```

The slab's point 5:

```
       N       E                     dE             d eps       ncg     rms          rms(c)
DAV:   1    -0.538286815038E+03   -0.53829E+03   -0.23691E+03  5912   0.190E+02    0.136E+01
DAV:   2    -0.585091403968E+03   -0.46805E+02   -0.43439E+02  9272   0.125E+02    0.720E+00
DAV:   3    -0.586929768096E+03   -0.18384E+01   -0.23156E+01  9280   0.254E+01    0.650E+00
DAV:   4    -0.586885755574E+03    0.44013E-01   -0.19525E+00  9440   0.777E+00    0.569E+00
DAV:   5    -0.586567821146E+03    0.31793E+00   -0.46119E-01  9424   0.510E+00    0.402E+00
DAV:   6    -0.586363574932E+03    0.20425E+00   -0.11321E+00  9344   0.791E+00    0.175E+00
DAV:   7    -0.586376682818E+03   -0.13108E-01   -0.29480E-01  9416   0.282E+00    0.976E-01
DAV:   8    -0.586381067986E+03   -0.43852E-02   -0.63546E-02  9520   0.104E+00    0.721E-01
DAV:   9    -0.586380935167E+03    0.13282E-03   -0.73902E-03  9584   0.516E-01    0.577E-01
DAV:  10    -0.586379088474E+03    0.18467E-02   -0.71849E-03  9008   0.748E-01    0.225E-01
DAV:  11    -0.586379181541E+03   -0.93066E-04   -0.40310E-03  9160   0.310E-01    0.111E-01
DAV:  12    -0.586379237448E+03   -0.55908E-04   -0.11837E-03  9072   0.255E-01    0.719E-02
DAV:  13    -0.586379294173E+03   -0.56725E-04   -0.53670E-04  8616   0.145E-01    0.589E-02
DAV:  14    -0.586379269076E+03    0.25097E-04   -0.13440E-04  5632   0.172E-01    0.333E-02
DAV:  15    -0.586379328539E+03   -0.59463E-04   -0.33079E-04  7040   0.198E-01    0.189E-02
DAV:  16    -0.586379359867E+03   -0.31328E-04   -0.51342E-04  8632   0.960E-02    0.168E-02
DAV:  17    -0.586379378360E+03   -0.18493E-04   -0.56755E-05  5160   0.464E-02
   1 F= -.58637938E+03 E0= -.58637938E+03  d E =-.467039E-46  mag=    12.0001

  FREE ENERGIE OF THE ION-ELECTRON SYSTEM (eV)
  ---------------------------------------------------
  free  energy   TOTEN  =      -586.37937836 eV

  energy  without entropy=     -586.37937836  energy(sigma->0) =     -586.37937836

 dipolmoment           0.000000      0.000000     -0.021472 electrons x Angstroem
```

The slab's point 6:

```
       N       E                     dE             d eps       ncg     rms          rms(c)
DAV:   1    -0.533384750075E+03   -0.53338E+03   -0.25942E+03  6072   0.203E+02    0.140E+01
DAV:   2    -0.585233185292E+03   -0.51848E+02   -0.48584E+02  9536   0.124E+02    0.749E+00
DAV:   3    -0.586936594934E+03   -0.17034E+01   -0.22024E+01  9296   0.224E+01    0.667E+00
DAV:   4    -0.586858452376E+03    0.78143E-01   -0.19444E+00  9560   0.805E+00    0.575E+00
DAV:   5    -0.586518875460E+03    0.33958E+00   -0.52243E-01  9296   0.532E+00    0.392E+00
DAV:   6    -0.586346990111E+03    0.17189E+00   -0.11947E+00  9464   0.806E+00    0.176E+00
DAV:   7    -0.586364305246E+03   -0.17315E-01   -0.28270E-01  9360   0.244E+00    0.112E+00
DAV:   8    -0.586364329717E+03   -0.24471E-04   -0.62378E-02  9608   0.121E+00    0.734E-01
DAV:   9    -0.586364518249E+03   -0.18853E-03   -0.74858E-03  9384   0.503E-01    0.549E-01
DAV:  10    -0.586363363813E+03    0.11544E-02   -0.89948E-03  9272   0.798E-01    0.182E-01
DAV:  11    -0.586363649781E+03   -0.28597E-03   -0.30426E-03  9080   0.265E-01    0.961E-02
DAV:  12    -0.586363834736E+03   -0.18495E-03   -0.74918E-04  8528   0.182E-01    0.628E-02
DAV:  13    -0.586363937203E+03   -0.10247E-03   -0.42355E-04  8712   0.104E-01    0.457E-02
DAV:  14    -0.586364061889E+03   -0.12469E-03   -0.10515E-04  5352   0.110E-01    0.289E-02
DAV:  15    -0.586364204553E+03   -0.14266E-03   -0.13486E-04  6208   0.132E-01    0.141E-02
DAV:  16    -0.586364271673E+03   -0.67120E-04   -0.18804E-04  6656   0.689E-02    0.108E-02
DAV:  17    -0.586364312851E+03   -0.41178E-04   -0.40782E-05  4632   0.527E-02    0.799E-03
DAV:  18    -0.586364356354E+03   -0.43503E-04   -0.21337E-05  4416   0.594E-02    0.554E-03
DAV:  19    -0.586364374132E+03   -0.17778E-04   -0.68225E-05  4984   0.420E-02
   1 F= -.58636437E+03 E0= -.58636437E+03  d E =-.625817E-34  mag=    12.0000

  FREE ENERGIE OF THE ION-ELECTRON SYSTEM (eV)
  ---------------------------------------------------
  free  energy   TOTEN  =      -586.36437413 eV

  energy  without entropy=     -586.36437413  energy(sigma->0) =     -586.36437413

 dipolmoment           0.000000      0.000000     -0.007623 electrons x Angstroem
```

The slab's point 7:

```
       N       E                     dE             d eps       ncg     rms          rms(c)
DAV:   1    -0.532731328760E+03   -0.53273E+03   -0.27123E+03  6088   0.208E+02    0.145E+01
DAV:   2    -0.585105824258E+03   -0.52374E+02   -0.47968E+02  9424   0.128E+02    0.766E+00
DAV:   3    -0.586984090212E+03   -0.18783E+01   -0.24046E+01  9264   0.247E+01    0.695E+00
DAV:   4    -0.586905607040E+03    0.78483E-01   -0.21736E+00  9512   0.837E+00    0.600E+00
DAV:   5    -0.586546377821E+03    0.35923E+00   -0.58627E-01  9416   0.541E+00    0.412E+00
DAV:   6    -0.586355861862E+03    0.19052E+00   -0.12660E+00  9616   0.800E+00    0.184E+00
DAV:   7    -0.586374429340E+03   -0.18567E-01   -0.28430E-01  9400   0.242E+00    0.114E+00
DAV:   8    -0.586375805086E+03   -0.13757E-02   -0.67829E-02  9672   0.127E+00    0.723E-01
DAV:   9    -0.586376130515E+03   -0.32543E-03   -0.73823E-03  9464   0.479E-01    0.548E-01
DAV:  10    -0.586375384707E+03    0.74581E-03   -0.71516E-03  9320   0.708E-01    0.213E-01
DAV:  11    -0.586375722799E+03   -0.33809E-03   -0.25727E-03  8952   0.223E-01    0.106E-01
DAV:  12    -0.586375975034E+03   -0.25224E-03   -0.59477E-04  8296   0.175E-01    0.588E-02
DAV:  13    -0.586376116890E+03   -0.14186E-03   -0.33918E-04  8088   0.959E-02    0.422E-02
DAV:  14    -0.586376186697E+03   -0.69806E-04   -0.11029E-04  5600   0.825E-02    0.276E-02
DAV:  15    -0.586376326915E+03   -0.14022E-03   -0.86109E-05  5320   0.133E-01    0.140E-02
DAV:  16    -0.586376379269E+03   -0.52354E-04   -0.22067E-04  7128   0.642E-02    0.119E-02
DAV:  17    -0.586376391627E+03   -0.12358E-04   -0.29839E-05  4472   0.468E-02
   1 F= -.58637639E+03 E0= -.58637639E+03  d E =-.190785E-26  mag=    12.0000

  FREE ENERGIE OF THE ION-ELECTRON SYSTEM (eV)
  ---------------------------------------------------
  free  energy   TOTEN  =      -586.37639163 eV

  energy  without entropy=     -586.37639163  energy(sigma->0) =     -586.37639163

 dipolmoment           0.000000      0.000000     -0.029440 electrons x Angstroem
```

The slab's point 8:

```
       N       E                     dE             d eps       ncg     rms          rms(c)
DAV:   1    -0.524180015004E+03   -0.52418E+03   -0.28241E+03  6200   0.216E+02    0.178E+01
DAV:   2    -0.585274033252E+03   -0.61094E+02   -0.54744E+02  9464   0.130E+02    0.927E+00
DAV:   3    -0.587206959258E+03   -0.19329E+01   -0.27473E+01  9392   0.264E+01    0.806E+00
DAV:   4    -0.587072058282E+03    0.13490E+00   -0.25490E+00  9560   0.932E+00    0.686E+00
DAV:   5    -0.586618270798E+03    0.45379E+00   -0.67798E-01  9448   0.637E+00    0.480E+00
DAV:   6    -0.586331262240E+03    0.28701E+00   -0.14753E+00  9488   0.963E+00    0.204E+00
DAV:   7    -0.586352859251E+03   -0.21597E-01   -0.36026E-01  9488   0.262E+00    0.109E+00
DAV:   8    -0.586359601535E+03   -0.67423E-02   -0.61639E-02  9592   0.105E+00    0.756E-01
DAV:   9    -0.586361024104E+03   -0.14226E-02   -0.82650E-03  9528   0.535E-01    0.579E-01
DAV:  10    -0.586360624634E+03    0.39947E-03   -0.73464E-03  9488   0.785E-01    0.235E-01
DAV:  11    -0.586361011827E+03   -0.38719E-03   -0.21697E-03  9248   0.216E-01    0.112E-01
DAV:  12    -0.586361382057E+03   -0.37023E-03   -0.67455E-04  8472   0.120E-01    0.571E-02
DAV:  13    -0.586361577357E+03   -0.19530E-03   -0.14550E-04  5920   0.724E-02    0.372E-02
DAV:  14    -0.586361893420E+03   -0.31606E-03   -0.18314E-04  6160   0.867E-02    0.170E-02
DAV:  15    -0.586362021085E+03   -0.12767E-03   -0.11425E-04  5880   0.537E-02    0.132E-02
DAV:  16    -0.586362117786E+03   -0.96701E-04   -0.39759E-05  4776   0.541E-02    0.815E-03
DAV:  17    -0.586362197069E+03   -0.79284E-04   -0.36994E-05  4728   0.389E-02    0.641E-03
DAV:  18    -0.586362243910E+03   -0.46841E-04   -0.26975E-05  4456   0.388E-02    0.441E-03
DAV:  19    -0.586362271407E+03   -0.27497E-04   -0.15692E-05  4312   0.336E-02    0.284E-03
DAV:  20    -0.586362285302E+03   -0.13894E-04   -0.13933E-05  4136   0.337E-02
   1 F= -.58636229E+03 E0= -.58636229E+03  d E =-.208359E-28  mag=    12.0000

  FREE ENERGIE OF THE ION-ELECTRON SYSTEM (eV)
  ---------------------------------------------------
  free  energy   TOTEN  =      -586.36228530 eV

  energy  without entropy=     -586.36228530  energy(sigma->0) =     -586.36228530

 dipolmoment           0.000000      0.000000     -0.003923 electrons x Angstroem
```

The whole job in r²SCAN+rVV10+U, with the crystal's run, took 377 minutes on a machine with 16 CPU cores. For each point the relaxation's driver returned the following. Its force is the largest on a free atom, after the crystal's are taken off.

| Point | Energy (eV) | Work added back (eV) | Largest force (eV/Å) | Surface energy (J/m²) | Expected further fall (J/m²) | Electronic cycles |
| --- | --- | --- | --- | --- | --- | --- |
| 1 | −586.1843 | −0.0661 | 0.771 | 0.6966 | 0.0271 | 19 |
| 2 | −586.3668 | −0.0486 | 0.251 | 0.6777 | 0.0061 | 23 |
| 3 | −586.3848 | −0.0447 | 0.106 | 0.6761 | 0.0041 | 17 |
| 4 | −586.3690 | −0.0509 | 0.109 | 0.6772 | 0.0083 | 17 |
| 5 | −586.3794 | −0.0425 | 0.112 | 0.6769 | 0.0066 | 17 |
| 6 | −586.3644 | −0.0507 | 0.115 | 0.6777 | 0.0087 | 19 |
| 7 | −586.3764 | −0.0428 | 0.111 | 0.6773 | 0.0075 | 17 |
| 8 | −586.3623 | −0.0489 | 0.124 | 0.6782 | 0.0097 | 20 |

At the lowest point, γ = (E_slab + W − N e_crystal)/2A = (−586.3848 + (−0.0447) − 68 × (−8.71055))/(2 × 69.77) = 0.04220 eV/Å², or 0.676 J/m². The later steps didn't lower it. PET-OMat gave 0.552. The largest force on a held atom is 1.44 eV/Å. The relaxation was stopped before it finished, and a further step is expected to gain 0.004 J/m², so this is an upper bound.

To test the thickness, the same cut is relaxed in PET-OMat with more repeats and a deeper skin of free atoms, in the cut's own symmetry. It returned:

| Atoms | Thickness (Å) | Energy (eV) | Crystal's energy per atom (eV) | γ (J/m²) |
| --- | --- | --- | --- | --- |
| 68 | 11.90 | −433.7018 | −6.448664 | 0.5520 |
| 102 | 17.78 | −653.7065 | −6.448664 | 0.4658 |

Once relaxed it has O outermost. The atom that moved most is O 44, by 0.28 Å. The atoms are numbered in the order of VASP's output. In the table x and y lie in the face and z is the height above the slab's middle, all in Å. The move is from the atom's place in the crystal, and a positive outward move is away from the middle. Neighbours are counted out to the bonds' cutoffs.

| Atom | x | y | z | Move | Outward | Neighbours in the crystal, as cut and relaxed |
| --- | --- | --- | --- | --- | --- | --- |
| O 1 | 4.967 | 2.694 | −6.027 | 0.115 | +0.077 | 2, 1, 1 |
| O 2 | 7.751 | 6.439 | −5.763 | 0.163 | +0.039 | 2, 1, 1 |
| O 3 | 5.461 | 6.705 | −5.064 | 0.094 | −0.049 | 2, 2, 2 |
| O 4 | 4.835 | 0.580 | −4.887 | 0.112 | +0.091 | 2, 2, 2 |
| O 5 | 6.696 | 4.825 | −4.270 | 0.107 | −0.056 | 2, 2, 2 |
| O 6 | 6.562 | 2.081 | −4.272 | 0.112 | +0.104 | 2, 2, 2 |
| O 7 | 1.428 | 4.629 | −4.016 | 0.092 | −0.028 | 2, 2, 2 |
| O 8 | 1.293 | 1.948 | −3.902 | 0.018 | +0.015 | 2, 2, 2 |
| O 9 | 4.239 | 2.630 | −3.725 | 0.019 | −0.002 | 2, 2, 2 |
| O 10 | 2.454 | 8.542 | −3.742 | 0.084 | +0.060 | 2, 2, 2 |
| O 11 | 3.446 | 5.828 | −3.723 | 0.157 | +0.117 | 2, 2, 2 |
| O 12 | 7.218 | 7.064 | −3.469 | 0.066 | −0.025 | 2, 2, 2 |
| O 13 | 4.778 | 7.675 | −2.356 | 0.079 | −0.051 | 2, 2, 2 |
| O 14 | 0.545 | 0.312 | −2.327 | 0.070 | +0.044 | 2, 2, 2 |
| O 15 | 1.642 | 6.277 | −2.229 | held |  | 2, 2, 2 |
| O 16 | 7.848 | 3.488 | −2.157 | held |  | 2, 2, 2 |
| O 17 | 2.746 | 4.195 | −2.001 | held |  | 2, 2, 2 |
| O 18 | 2.557 | 1.454 | −1.854 | held |  | 2, 2, 2 |
| O 19 | 5.505 | 4.014 | −1.716 | held |  | 2, 2, 2 |
| O 20 | 5.314 | 1.280 | −1.563 | held |  | 2, 2, 2 |
| O 21 | 7.183 | 5.560 | −1.088 | held |  | 2, 2, 2 |
| O 22 | 6.531 | 8.066 | −0.793 | held |  | 2, 2, 2 |
| O 23 | 4.217 | 8.269 | −0.177 | held |  | 2, 2, 2 |
| O 24 | 1.026 | 7.605 | −0.068 | held |  | 2, 2, 2 |
| O 25 | 7.025 | 3.464 | 0.068 | held |  | 2, 2, 2 |
| O 26 | 3.830 | 2.827 | 0.158 | held |  | 2, 2, 2 |
| O 27 | 1.509 | 3.009 | 0.771 | held |  | 2, 2, 2 |
| O 28 | 0.877 | 5.505 | 1.088 | held |  | 2, 2, 2 |
| O 29 | 2.747 | 1.145 | 1.557 | held |  | 2, 2, 2 |
| O 30 | 2.544 | 7.060 | 1.715 | held |  | 2, 2, 2 |
| O 31 | 5.525 | 0.946 | 1.839 | held |  | 2, 2, 2 |
| O 32 | 5.328 | 6.887 | 1.997 | held |  | 2, 2, 2 |
| O 33 | 0.202 | 7.580 | 2.156 | held |  | 2, 2, 2 |
| O 34 | 6.421 | 4.801 | 2.201 | held |  | 2, 2, 2 |
| O 35 | 7.539 | 2.100 | 2.353 | 0.090 | +0.077 | 2, 2, 2 |
| O 36 | 3.246 | 3.414 | 2.362 | 0.053 | −0.027 | 2, 2, 2 |
| O 37 | 0.787 | 4.188 | 3.434 | 0.192 | −0.041 | 2, 2, 2 |
| O 38 | 4.613 | 5.259 | 3.701 | 0.134 | +0.101 | 2, 2, 2 |
| O 39 | 5.597 | 2.495 | 3.730 | 0.114 | +0.075 | 2, 2, 2 |
| O 40 | 3.754 | 8.445 | 3.711 | 0.076 | −0.015 | 2, 2, 2 |
| O 41 | 6.764 | 0.430 | 3.900 | 0.038 | +0.018 | 2, 2, 2 |
| O 42 | 6.632 | 6.435 | 4.018 | 0.067 | −0.012 | 2, 2, 2 |
| O 43 | 1.419 | 0.344 | 4.253 | 0.123 | +0.085 | 2, 2, 2 |
| O 44 | 1.226 | 6.305 | 4.580 | 0.282 | +0.260 | 2, 2, 2 |
| O 45 | 3.155 | 1.831 | 4.850 | 0.055 | +0.054 | 2, 2, 2 |
| O 46 | 2.533 | 4.395 | 5.039 | 0.084 | −0.052 | 2, 2, 2 |
| O 47 | 0.225 | 4.433 | 5.788 | 0.136 | +0.081 | 2, 1, 1 |
| O 48 | 3.018 | 8.388 | 6.000 | 0.054 | +0.049 | 2, 1, 1 |
| S 49 | 6.850 | 6.275 | −4.681 | 0.044 | +0.016 | 4, 4, 4 |
| S 50 | 5.133 | 2.050 | −4.777 | 0.145 | +0.127 | 4, 4, 4 |
| S 51 | 2.319 | 5.221 | −2.992 | 0.042 | +0.023 | 4, 4, 4 |
| S 52 | 1.728 | 0.904 | −2.961 | 0.047 | +0.035 | 4, 4, 4 |
| S 53 | 5.205 | 8.513 | −1.236 | held |  | 4, 4, 4 |
| S 54 | 6.890 | 4.131 | −1.232 | held |  | 4, 4, 4 |
| S 55 | 2.840 | 2.581 | 1.219 | held |  | 4, 4, 4 |
| S 56 | 1.161 | 6.939 | 1.234 | held |  | 4, 4, 4 |
| S 57 | 6.348 | 1.488 | 2.957 | 0.053 | +0.043 | 4, 4, 4 |
| S 58 | 5.749 | 5.857 | 2.978 | 0.034 | +0.020 | 4, 4, 4 |
| S 59 | 1.116 | 4.798 | 4.748 | 0.121 | +0.101 | 4, 4, 4 |
| S 60 | 2.853 | 0.365 | 4.753 | 0.109 | +0.102 | 4, 4, 4 |
| Cr 61 | −0.092 | 3.393 | −4.031 | 0.122 | −0.068 | 6, 5, 5 |
| Cr 62 | 0.002 | 7.212 | −1.697 | held |  | 6, 6, 6 |
| Cr 63 | 4.030 | 8.358 | 1.784 | held |  | 6, 6, 6 |
| Cr 64 | 3.905 | 3.433 | 4.130 | 0.141 | −0.056 | 6, 5, 5 |
| Ga 65 | 4.172 | 7.673 | −4.093 | 0.193 | −0.106 | 6, 5, 5 |
| Ga 66 | 4.030 | 2.736 | −1.785 | held |  | 6, 6, 6 |
| Ga 67 | 0.005 | 3.868 | 1.684 | held |  | 6, 6, 6 |
| Ga 68 | 0.095 | 7.688 | 4.001 | 0.132 | −0.097 | 6, 5, 5 |

These are the cut slab's bonds that have an atom within 2 Å of the outermost ones, with the same pairs of atoms after relaxing.

| Bond | Count | Mean and range as cut (Å) | Relaxed (Å) |
| --- | --- | --- | --- |
| Cr–O | 10 | 1.962 (1.95 to 1.97) | 1.938 (1.88 to 2.01) |
| Ga–O | 10 | 1.953 (1.95 to 1.96) | 1.914 (1.84 to 2.02) |
| S–O | 17 | 1.471 (1.47 to 1.48) | 1.482 (1.41 to 1.52) |

Over the orderings F1-1 and F1-3, which stand for 97% of the weight at 300 K, the lowest face in DFT averages 0.68 J/m², with a spread of 0.00. The weighted mean is (0.512 × 0.678 + 0.455 × 0.676)/0.967 = 0.677 J/m².

### Result

The one face calculated in r²SCAN+rVV10+U, (012), has 0.68 ± 0.09 J/m², with O outermost. Its cut breaks 2 Ga–O bonds and 2 Cr–O bonds in each surface cell. Making two such faces takes at most 2γ = 1.36 J/m², or 85 meV/Å². PET-OMat gives 0.56 for it. The error bars cover further relaxation, the thickness and the mesh. They don't cover any difference between the slab's and the crystal's filling of the orbitals or the functional's own error. In PET-OMat the 11 faces run from 0.56 to 0.94 J/m².

By PET-OMat's energies the equilibrium crystal has the most area on (012) (80% of its area), (104) (11%) and (001) (9%), with a mean of 0.58 J/m².

### Limits

The faces are clean, in vacuum and at 0 K, and have the crystal's own composition. A rearrangement that one shake missed, a reconstruction in a larger cell, another termination or adsorbed molecules could lower them. The relaxation of (012) ended with forces of up to 0.07 eV/Å. Its next step was expected to gain 0.004 J/m², and later ones could gain more.

The orderings also differ in spin order: the spins start opposed in F1-1, and parallel in F1-3. Their differences, and any mean or spread, include that effect.

## Adsorption of small molecules on CrGaS₃O₁₂, polymorph F1

### Set-up

The slabs are cut from F1-1, the ordering of polymorph F1 that stands for the most weight at 300 K, 51%. Its indices are those of the surface energies.

The adsorption energy is E = E_both − E_slab − E_molecule, which is negative where the molecule binds. It bears on how the crystal takes to air, and on its use as a sensor or a catalyst.

The face is (012), on its best cut. It is in a slab of 68 atoms whose surface cell is 8.05 by 8.67 Å at 90.0°, with one molecule in it. The sites are searched in PET-MAD, an open machine-learned potential trained on r²SCAN, with the D3 dispersion correction added. D3 alone treats Cr as Cu. In each try the molecule is turned at random, lowered at a random place until it touches, and relaxed together with 15 of the slab's atoms. Those over 4 Å under the top are held. So are the magnetic atoms and their nearest neighbours, out to 1.15 times each one's shortest distance, where PET-OMat had relaxed them, since PET-MAD has no spin. Any binding to them is therefore unsure, in either direction. Water is also started split, as OH and H. A molecule counts as split if its own bonds have changed. After each try the molecule is taken away and the face relaxed again. If that lies over 0.05 eV under the clean face, the molecule has also set off a change of the face, and E_slab is the changed face's energy. A try doesn't count if it gains over 6 eV, if it only swaps an H with the slab, or if the molecule or a piece of it ends over 4.5 Å from the slab.

### The search

PET-MAD returned −477.9243 eV for the clean slab, and the following for the molecules alone.

| Molecule | Energy (eV) | Bonds (Å) |
| --- | --- | --- |
| H₂O | −15.3019 | O–H 0.96, O–H 0.96 |
| CO₂ | −24.7570 | C–O 1.16, C–O 1.16 |
| CO | −16.0395 | O–C 1.13 |
| NH₃ | −20.7768 | N–H 1.01, N–H 1.01, N–H 1.01 |

#### H₂O

The contacts are the shortest distance from each of the molecule's elements to the slab, and name the molecule's atom first. The height is its mean above the face's outermost atom.

| Started | Ended | Energy (eV) | E_slab (eV) | Adsorption energy (eV) | Its bonds (Å) | Closest contacts (Å) | Height (Å) | Face's largest move (Å) | Counts |
| --- | --- | --- | --- | --- | --- | --- | --- | --- | --- |
| whole | whole | −494.8166 | −477.9243 | −1.590 | O–H 0.97, O–H 0.97 | O–Cr 2.04, H–O 2.28 | 0.11 | 0.10 | yes |
| whole | whole | −494.8160 | −477.9243 | −1.590 | O–H 0.97, O–H 0.97 | O–Cr 2.04, H–O 2.42 | 0.23 | 0.08 | yes |
| whole | whole | −494.8158 | −477.9243 | −1.590 | O–H 0.97, O–H 0.97 | O–Cr 2.05, H–O 2.34 | 0.23 | 0.11 | yes |
| split | whole | −494.7519 | −477.9243 | −1.526 | O–H 0.97, O–H 0.97 | O–Ga 2.03, H–O 2.25 | −0.13 | 0.17 | yes |
| whole | whole | −494.7510 | −477.9243 | −1.525 | O–H 0.97, O–H 0.97 | O–Ga 2.03, H–O 2.25 | −0.13 | 0.19 | yes |
| whole | whole | −494.7232 | −477.9243 | −1.497 | O–H 0.96, O–H 0.97 | O–Cr 2.03, H–O 2.33 | 0.11 | 0.03 | yes |
| whole | whole | −494.7106 | −477.9243 | −1.484 | O–H 0.97, O–H 0.98 | O–Ga 2.04, H–O 2.24 | −0.06 | 0.20 | yes |
| split | whole | −494.7104 | −477.9243 | −1.484 | O–H 0.97, O–H 0.98 | O–Ga 2.04, H–O 2.25 | −0.06 | 0.19 | yes |
| whole | whole | −494.7101 | −477.9243 | −1.484 | O–H 0.97, O–H 0.97 | O–Ga 2.04, H–O 2.25 | −0.07 | 0.20 | yes |
| whole | whole | −494.5254 | −477.9243 | −1.299 | O–H 0.97, O–H 0.97 | O–Ga 2.03, H–O 2.36 | 0.20 | 0.13 | yes |
| split | split | −493.8755 | −477.9243 | −0.649 | O–H 0.97 | H–O 0.98, O–Cr 1.77 | −0.11 | 0.13 | yes |
| split | split | −493.7116 | −477.9243 | −0.485 | O–H 0.96 | H–O 1.00, O–Ga 1.84 | −0.13 | 0.46 | yes |
| whole | whole | −493.6306 | −477.9243 | −0.404 | O–H 0.96, O–H 0.97 | H–O 1.85, O–O 2.71 | 0.40 | 0.06 | yes, though still falling |
| whole | whole | −493.5736 | −477.9243 | −0.347 | O–H 0.96, O–H 0.96 | H–O 2.02, O–O 2.97 | 0.74 | 0.02 | yes |
| whole | whole | −493.5670 | −477.9243 | −0.341 | O–H 0.96, O–H 0.97 | H–O 1.92, O–O 2.88 | 0.55 | 0.02 | yes |
| split | whole | −493.5650 | −477.9243 | −0.339 | O–H 0.96, O–H 0.96 | H–O 2.10, O–O 2.98 | 0.67 | 0.03 | yes |
| split | whole | −493.4698 | −477.9243 | −0.244 | O–H 0.96, O–H 0.96 | H–O 2.11, O–O 3.06 | 0.47 | 0.06 | yes |
| whole | whole | −493.4647 | −477.9243 | −0.238 | O–H 0.96, O–H 0.96 | H–O 1.98, O–O 2.92 | 1.55 | 0.06 | yes |
| whole | whole | −493.4280 | −477.9243 | −0.202 | O–H 0.96, O–H 0.96 | H–O 2.15, O–O 3.10 | 2.49 | 0.02 | yes |
| whole | whole | −493.3685 | −477.9243 | −0.142 | O–H 0.96, O–H 0.96 | H–O 2.14, O–O 3.10 | 2.50 | 0.03 | yes |
| split | split | −493.3644 | −477.9243 | −0.138 | O–H 0.96 | H–O 0.97, O–Ga 1.79 | 0.05 | 0.54 | yes |
| split | split | −493.3537 | −477.9243 | −0.127 | O–H 0.97 | H–O 0.98, O–Cr 1.76 | −0.75 | 0.19 | yes |
| split | split | −493.3522 | −477.9243 | −0.126 | O–H 0.97 | H–O 0.98, O–Cr 1.76 | −0.77 | 0.19 | yes |
| split | split | −492.7626 | −477.9243 | 0.464 | O–H 0.97 | H–O 0.98, O–Cr 1.75 | −0.72 | 0.33 | yes |
| split | split | −491.2015 | −477.9243 | 2.025 | O–H 0.96 | H–O 0.98, O–Ga 1.79 | −0.53 | 2.67 | yes |
| split | split | −489.6044 | −477.9243 | 3.622 | O–H 0.97 | H–Cr 1.58, O–O 2.54 | 0.27 | 0.23 | yes, though still falling |
| split | split | −489.1319 | −477.9243 | 4.094 | O–H 0.96 | H–O 0.98, O–O 3.07 | 1.49 | 0.18 | yes |
| split | split | −488.2706 | −477.9243 | 4.956 | O–H 0.97 | H–O 0.98, O–O 1.45 | 0.27 | 0.41 | yes |

#### CO₂

| Started | Ended | Energy (eV) | E_slab (eV) | Adsorption energy (eV) | Its bonds (Å) | Closest contacts (Å) | Height (Å) | Face's largest move (Å) | Counts |
| --- | --- | --- | --- | --- | --- | --- | --- | --- | --- |
| whole | whole | −503.7615 | −477.9243 | −1.080 | C–O 1.15, C–O 1.17 | O–Cr 2.10, C–O 2.82 | 0.68 | 0.04 | yes |
| whole | whole | −503.7470 | −477.9243 | −1.066 | C–O 1.15, C–O 1.17 | O–Cr 2.07, C–O 2.99 | 1.02 | 0.05 | yes |
| whole | whole | −503.7347 | −477.9243 | −1.053 | C–O 1.15, C–O 1.17 | O–Cr 2.07, C–Cr 3.08 | 1.05 | 0.05 | yes |
| whole | whole | −503.6622 | −477.9243 | −0.981 | C–O 1.15, C–O 1.17 | O–Cr 2.11, C–O 2.78 | 0.56 | 0.02 | yes |
| whole | whole | −503.5511 | −477.9243 | −0.870 | C–O 1.15, C–O 1.17 | O–Ga 2.18, C–O 2.79 | 0.38 | 0.11 | yes |
| whole | whole | −503.5511 | −477.9243 | −0.870 | C–O 1.15, C–O 1.17 | O–Ga 2.18, C–O 2.78 | 0.36 | 0.12 | yes, though still falling |
| whole | whole | −503.4847 | −477.9243 | −0.803 | C–O 1.15, C–O 1.17 | O–Ga 2.16, C–O 2.84 | 1.01 | 0.10 | yes |
| whole | whole | −503.4847 | −477.9243 | −0.803 | C–O 1.15, C–O 1.17 | O–Ga 2.16, C–O 2.83 | 1.00 | 0.10 | yes |
| whole | whole | −503.0483 | −477.9243 | −0.367 | C–O 1.16, C–O 1.16 | C–O 2.93, O–O 3.08 | 1.31 | 0.04 | yes |
| whole | whole | −503.0295 | −477.9243 | −0.348 | C–O 1.16, C–O 1.16 | C–O 2.78, O–O 3.00 | 1.01 | 0.03 | yes |
| whole | whole | −502.9890 | −477.9243 | −0.308 | C–O 1.16, C–O 1.16 | C–O 2.83, O–O 3.04 | 2.67 | 0.03 | yes |
| whole | whole | −502.9726 | −477.9243 | −0.291 | C–O 1.16, C–O 1.16 | C–O 2.79, O–O 3.02 | 1.96 | 0.03 | yes |
| whole | whole | −502.9624 | −477.9243 | −0.281 | C–O 1.16, C–O 1.16 | C–O 2.89, O–O 3.12 | 2.70 | 0.01 | yes |
| whole | whole | −502.9622 | −477.9243 | −0.281 | C–O 1.16, C–O 1.16 | C–O 2.92, O–O 3.11 | 2.64 | 0.02 | yes |

#### CO

| Started | Ended | Energy (eV) | E_slab (eV) | Adsorption energy (eV) | Its bonds (Å) | Closest contacts (Å) | Height (Å) | Face's largest move (Å) | Counts |
| --- | --- | --- | --- | --- | --- | --- | --- | --- | --- |
| whole | whole | −495.4277 | −477.9243 | −1.464 | O–C 1.13 | C–Cr 1.92, O–Cr 3.05 | 0.40 | 0.02 | yes |
| whole | whole | −495.4274 | −477.9243 | −1.464 | O–C 1.13 | C–Cr 1.92, O–Cr 3.05 | 0.40 | 0.03 | yes |
| whole | whole | −495.4269 | −477.9243 | −1.463 | O–C 1.13 | C–Cr 1.92, O–Cr 3.05 | 0.40 | 0.02 | yes |
| whole | whole | −494.6245 | −477.9243 | −0.661 | O–C 1.13 | O–Cr 2.09, C–Cr 3.21 | 0.57 | 0.02 | yes |
| whole | whole | −494.6234 | −477.9243 | −0.660 | O–C 1.13 | O–Cr 2.09, C–Cr 3.22 | 0.58 | 0.02 | yes |
| whole | whole | −494.6155 | −477.9243 | −0.652 | O–C 1.11 | C–Ga 2.22, O–O 3.13 | 0.51 | 0.13 | yes |
| whole | whole | −494.6155 | −477.9243 | −0.652 | O–C 1.11 | C–Ga 2.23, O–O 3.16 | 0.52 | 0.12 | yes |
| whole | whole | −494.3610 | −477.9243 | −0.397 | O–C 1.13 | O–Ga 2.32, C–O 3.03 | 0.53 | 0.07 | yes |
| whole | whole | −494.1293 | −477.9243 | −0.166 | O–C 1.13 | C–O 3.12, O–O 3.12 | 0.88 | 0.02 | yes |
| whole | whole | −494.1178 | −477.9243 | −0.154 | O–C 1.13 | C–O 3.20, O–O 3.25 | 1.24 | 0.03 | yes |
| whole | whole | −494.0724 | −477.9243 | −0.109 | O–C 1.13 | C–O 3.28, O–O 3.35 | 2.02 | 0.03 | yes |
| whole | whole | −494.0464 | −477.9243 | −0.083 | O–C 1.12 | C–O 3.43, O–O 3.65 | 3.43 | 0.01 | yes |
| whole | whole | −494.0200 | −477.9243 | −0.056 | O–C 1.13 | C–O 3.16, O–O 3.31 | 2.94 | 0.02 | yes |
| whole | whole | −493.9947 | −477.9243 | −0.031 | O–C 1.13 | C–O 3.26, O–O 3.44 | 2.99 | 0.01 | yes |

#### NH₃

| Started | Ended | Energy (eV) | E_slab (eV) | Adsorption energy (eV) | Its bonds (Å) | Closest contacts (Å) | Height (Å) | Face's largest move (Å) | Counts |
| --- | --- | --- | --- | --- | --- | --- | --- | --- | --- |
| whole | whole | −500.7956 | −477.9243 | −2.095 | N–H 1.01, N–H 1.02, N–H 1.02 | N–Cr 2.07, H–O 2.35 | 0.27 | 0.07 | yes |
| whole | whole | −500.7940 | −477.9243 | −2.093 | N–H 1.01, N–H 1.02, N–H 1.02 | N–Cr 2.07, H–O 2.45 | 0.27 | 0.06 | yes |
| whole | whole | −500.7932 | −477.9243 | −2.092 | N–H 1.01, N–H 1.01, N–H 1.02 | N–Cr 2.07, H–O 2.39 | 0.24 | 0.08 | yes |
| whole | whole | −500.7914 | −477.9243 | −2.090 | N–H 1.01, N–H 1.02, N–H 1.02 | N–Cr 2.07, H–O 2.45 | 0.26 | 0.07 | yes |
| whole | whole | −500.7811 | −477.9243 | −2.080 | N–H 1.01, N–H 1.02, N–H 1.02 | N–Cr 2.07, H–O 2.45 | 0.27 | 0.06 | yes |
| whole | whole | −500.7656 | −477.9243 | −2.065 | N–H 1.01, N–H 1.01, N–H 1.02 | N–Cr 2.07, H–O 2.41 | 0.25 | 0.07 | yes |
| whole | whole | −500.7656 | −477.9243 | −2.065 | N–H 1.01, N–H 1.02, N–H 1.02 | N–Ga 2.04, H–O 2.22 | 0.11 | 0.20 | yes |
| whole | whole | −500.7655 | −477.9243 | −2.064 | N–H 1.01, N–H 1.01, N–H 1.02 | N–Ga 2.04, H–O 2.21 | 0.10 | 0.20 | yes |
| whole | whole | −500.7650 | −477.9243 | −2.064 | N–H 1.01, N–H 1.02, N–H 1.02 | N–Ga 2.04, H–O 2.21 | 0.11 | 0.20 | yes |
| whole | whole | −500.7630 | −477.9243 | −2.062 | N–H 1.01, N–H 1.01, N–H 1.02 | N–Ga 2.04, H–O 2.19 | 0.09 | 0.20 | yes |
| whole | whole | −500.7623 | −477.9243 | −2.061 | N–H 1.01, N–H 1.01, N–H 1.02 | N–Cr 2.07, H–O 2.40 | 0.26 | 0.07 | yes |
| whole | whole | −498.9011 | −477.9243 | −0.200 | N–H 1.01, N–H 1.01, N–H 1.01 | H–O 2.40, N–O 3.18 | 2.42 | 0.02 | yes |
| whole | whole | −498.8514 | −477.9243 | −0.150 | N–H 1.01, N–H 1.01, N–H 1.01 | H–O 3.30, N–O 3.82 | 3.45 | 0.02 | yes |
| whole | whole | −498.8009 | −477.9243 | −0.100 | N–H 1.01, N–H 1.01, N–H 1.02 | H–O 2.94, N–O 3.43 | 2.97 | 0.03 | yes |

For the most strongly bound try, NH₃, E = −500.7956 − (−477.9243) − (−20.7768) = −2.095 eV. The whole search took 7 minutes on a machine with 60 CPU cores.

### The check in DFT

These lowest tries are run as they are in r²SCAN+rVV10+U, with a dipole correction, a 600 eV cutoff and a 2×2×1 mesh. Forces remain, since DFT relaxes nothing here and the held atoms never moved. Some spins start up and the others down, as in the lowest order that fits the crystal's cell. No other order or filling of the orbitals was tried in the slabs. U is 2.3 eV on Cr, as calculated for this crystal. The crystal's cell and atoms were relaxed without U, and are kept. For the clean slab VASP printed:

```
       N       E                     dE             d eps       ncg     rms          rms(c)
DAV:   1    -0.586247550263E+03   -0.58625E+03   -0.37466E-03  8664   0.351E-01    0.198E-01
DAV:   2    -0.586247402309E+03    0.14795E-03   -0.10668E-03  7472   0.209E-01    0.223E-01
DAV:   3    -0.586247666927E+03   -0.26462E-03   -0.35903E-04  5848   0.140E-01    0.334E-01
DAV:   4    -0.586247173498E+03    0.49343E-03   -0.62476E-04  6048   0.242E-01    0.200E-01
DAV:   5    -0.586247183316E+03   -0.98178E-05   -0.39735E-04  5832   0.865E-02    0.216E-01
DAV:   6    -0.586247187365E+03   -0.40491E-05   -0.75116E-05  4080   0.812E-02    0.220E-01
DAV:   7    -0.586247190150E+03   -0.27848E-05   -0.43111E-05  3904   0.604E-02    0.217E-01
DAV:   8    -0.586247185920E+03    0.42293E-05   -0.32996E-05  3904   0.635E-02
   1 F= -.58624719E+03 E0= -.58624719E+03  d E =-.372186E-18  mag=    -0.0000

  FREE ENERGIE OF THE ION-ELECTRON SYSTEM (eV)
  ---------------------------------------------------
  free  energy   TOTEN  =      -586.24718592 eV

  energy  without entropy=     -586.24718592  energy(sigma->0) =     -586.24718592

 dipolmoment           0.000000      0.000000     -0.022829 electrons x Angstroem
```

With NH₃:

```
       N       E                     dE             d eps       ncg     rms          rms(c)
DAV:   1    -0.608921985945E+03   -0.60892E+03   -0.13353E+01  9088   0.396E+01    0.502E+00
DAV:   2    -0.608850834083E+03    0.71152E-01   -0.42333E+00  9080   0.137E+01    0.447E+00
DAV:   3    -0.608737097198E+03    0.11374E+00   -0.52720E-01  9576   0.617E+00    0.414E+00
DAV:   4    -0.608691697728E+03    0.45399E-01   -0.92357E-02  9504   0.207E+00    0.342E+00
DAV:   5    -0.608592890786E+03    0.98807E-01   -0.26199E-01  8984   0.660E+00    0.598E-01
DAV:   6    -0.608607061885E+03   -0.14171E-01   -0.19229E-01  8960   0.163E+00    0.747E-01
DAV:   7    -0.608605113772E+03    0.19481E-02   -0.22802E-02  9584   0.699E-01    0.978E-01
DAV:   8    -0.608604114351E+03    0.99942E-03   -0.77184E-03  9496   0.391E-01    0.108E+00
DAV:   9    -0.608602367607E+03    0.17467E-02   -0.31629E-03  8552   0.463E-01    0.918E-01
DAV:  10    -0.608589208597E+03    0.13159E-01   -0.52108E-03  8624   0.181E+00    0.130E+00
DAV:  11    -0.608588630203E+03    0.57839E-03   -0.16280E-02  9216   0.453E-01    0.781E-01
DAV:  12    -0.608588902659E+03   -0.27246E-03   -0.41464E-03  9096   0.218E-01    0.544E-01
DAV:  13    -0.608588638009E+03    0.26465E-03   -0.15533E-03  7880   0.156E-01    0.455E-01
DAV:  14    -0.608588207995E+03    0.43001E-03   -0.68201E-04  6816   0.181E-01    0.445E-01
DAV:  15    -0.608587957885E+03    0.25011E-03   -0.22234E-03  8736   0.591E-01    0.446E-01
DAV:  16    -0.608588948487E+03   -0.99060E-03   -0.32316E-03  8824   0.253E-01    0.237E-01
DAV:  17    -0.608588990083E+03   -0.41596E-04   -0.23172E-04  5016   0.845E-02
   1 F= -.60858899E+03 E0= -.60858899E+03  d E =-.460410E-60  mag=    -0.0000

  FREE ENERGIE OF THE ION-ELECTRON SYSTEM (eV)
  ---------------------------------------------------
  free  energy   TOTEN  =      -608.58899008 eV

  energy  without entropy=     -608.58899008  energy(sigma->0) =     -608.58899008

 dipolmoment           0.000000      0.000000     -0.532425 electrons x Angstroem

 POSITION                                       TOTAL-FORCE (eV/Angst)
 -----------------------------------------------------------------------------------
      7.58653      8.04606     19.97233        -0.027733      0.020403     -0.026655
      0.41857      6.68222     19.72256        -0.002025     -0.093756     -0.013963
      1.15496      8.15573     19.67058         0.065351      0.045441      0.003386
      0.30500      7.65309     19.43806         0.027239      0.056233      0.187842
      3.30070      2.65434      7.25285        -0.284582     -0.084352      0.656856
      0.32565      6.48892      7.45798         0.294931      0.003495      0.764848
      2.59533      6.68890      8.26095        -0.013645      0.035124      0.055441
      3.26877      0.54730      8.39817        -0.047251     -0.049936      0.169102
      1.33673      4.77815      8.87263        -0.019094      0.018079      0.160059
      1.49950      2.06826      8.83464         0.133589      0.080595      0.178285
      6.65795      4.61993      9.34050        -0.122064      0.119111      0.184707
      6.77915      1.92063      9.44417        -0.085250     -0.114626      0.124389
      3.76479      2.59478      9.62348         0.072893      0.052706     -0.046021
      5.59984      8.52328      9.59874         0.051784      0.037421      0.111859
      4.64587      5.82271      9.59976        -0.024177     -0.068007      0.130958
      0.77900      6.95412      9.83121        -0.023901      0.034831      0.044817
      3.26117      7.64750     10.98473        -0.010398      0.046145     -0.021017
      7.51362      0.27507     11.01467         0.012103      0.023978     -0.007768
      6.41625      6.26837     11.14340         0.034896     -0.181749     -0.029520
      0.19517      3.48797     11.19084         0.006254     -0.322329     -0.085080
      5.31712      4.18628     11.34637         0.000178      0.760716     -0.753825
      5.50491      1.43543     11.49513         0.406242     -0.483042     -0.720356
      2.53810      4.00387     11.63343        -0.311594      0.066406      0.058299
      2.74185      1.25413     11.78046        -0.078261     -0.655732     -0.103424
      0.87312      5.56032     12.25767        -0.019543     -0.274117      0.076293
      1.51311      8.05045     12.55065        -0.087423      0.071599     -0.029946
      3.82943      8.23968     13.17303        -0.061902      0.090614     -0.088004
      7.03869      7.58580     13.28188        -0.018122      0.044379     -0.059176
      1.01290      3.45819     13.41234        -0.065704     -0.094164     -0.113390
      4.22216      2.80431     13.52120         0.098449     -0.081424      0.312228
      6.53848      2.99354     14.14358         0.035510     -0.112247      0.045904
      7.17847      5.48367     14.43656        -0.013673      0.129937     -0.117916
      5.30974      1.12228     14.91377         0.035085      0.740455      0.197371
      5.51349      7.04012     15.06079         0.101340     -0.061320     -0.011932
      2.54668      0.94097     15.19910        -0.489150      0.604353      0.694139
      2.73447      6.85771     15.34786         0.014242     -0.846309      0.744394
      7.85642      7.55602     15.50338        -0.470728      0.015150     -0.801360
      1.61626      4.78070     15.55074         0.156464      0.149115      0.014293
      0.52412      2.10375     15.67879         0.177750     -0.157156      0.053181
      4.80079      3.40992     15.71040         0.081217     -0.221467     -0.383979
      7.22786      4.08728     16.82586        -0.015637     -0.046790      0.026654
      3.40714      5.20918     17.08543        -0.129306      0.198245     -0.215026
      2.44062      2.53756     17.08614        -0.182601     -0.224377     -0.212513
      4.28584      8.44912     17.07063        -0.147797     -0.017728      0.223674
      1.27500      0.45766     17.25226         0.355155      0.601233     -0.465511
      1.39725      6.42209     17.35534         0.621282     -0.496668     -0.565522
      6.55269      0.30799     17.84933        -0.869054      0.553738     -0.416216
      6.72632      6.26436     17.83320        -0.662657     -0.923736     -0.418996
      4.76557      1.83141     18.29342         0.049255     -0.094483     -0.050109
      5.44071      4.34274     18.42785         0.162646      0.037706     -0.059228
      7.73381      4.52068     19.17255        -0.138265     -0.026682     -0.244608
      4.80264      8.37812     19.42865        -0.044326      0.082268     -0.220324
      2.97926      2.02089      8.48647         0.022716      0.031065     -0.508641
      1.18407      6.26080      8.57541        -0.121873      0.014680     -0.446220
      5.75655      5.21021     10.35949         0.120544      0.068206     -0.125239
      6.33303      0.87865     10.38019        -0.004807     -0.042006     -0.009397
      2.84466      8.48366     12.11282        -0.360346      0.288629      0.958160
      1.15744      4.12764     12.11491         0.632786      0.584683      0.389887
      6.89415      6.91635     14.57932         0.014975     -0.139791     -0.201866
      5.20693      2.56033     14.58140         0.440147     -0.217505     -1.191234
      1.71046      1.49798     16.30496        -0.035588     -0.095256      0.285389
      2.29158      5.83159     16.32904        -0.270003      0.113680      0.317452
      6.84304      4.77881     18.08194         0.088150      0.434417      0.188430
      5.08403      0.36367     18.19212         0.551451     -0.132574     -0.049413
      0.12325      3.36231      9.28795         0.000261      0.044281      0.044242
      4.02579      2.70541     11.55735        -0.125385      0.037861     -0.776319
      4.02580      8.33858     15.13687         0.192756     -0.161064      0.558861
      7.93537      7.67961     17.40857         0.578581      0.048510      1.557627
      3.88638      7.63853      9.23891        -0.088059      0.042166      0.022065
      8.05159      7.19846     11.65855         0.058108     -0.289318     -0.673506
      8.05159      3.84553     15.03568        -0.231292      0.382790      0.455119
      4.15200      3.40052     17.41736         0.008889     -0.000733      0.267008
 -----------------------------------------------------------------------------------
    total drift:                               -0.032803      0.009024      0.224931
```

For NH₃ alone:

```
  FREE ENERGIE OF THE ION-ELECTRON SYSTEM (eV)
  ---------------------------------------------------
  free  energy   TOTEN  =       -20.19720939 eV

  energy  without entropy=      -20.19720939  energy(sigma->0) =      -20.19720939
```

So E = −608.5890 − (−586.2472) − (−20.1972) = −2.145 eV, against PET-MAD's −2.095. The largest force on the molecule's atoms is 0.20 eV/Å.

With H₂O:

```
       N       E                     dE             d eps       ncg     rms          rms(c)
DAV:   1    -0.602867173565E+03   -0.60287E+03   -0.12417E+01  9000   0.274E+01    0.376E+00
DAV:   2    -0.603030235436E+03   -0.16306E+00   -0.33807E+00  9296   0.108E+01    0.404E+00
DAV:   3    -0.603039968449E+03   -0.97330E-02   -0.33986E-01  9608   0.307E+00    0.453E+00
DAV:   4    -0.603046323119E+03   -0.63547E-02   -0.61991E-02  9544   0.108E+00    0.505E+00
DAV:   5    -0.602979371326E+03    0.66952E-01   -0.89701E-02  8856   0.260E+00    0.284E+00
DAV:   6    -0.602914492481E+03    0.64879E-01   -0.42537E-01  9016   0.570E+00    0.267E+00
DAV:   7    -0.602927140074E+03   -0.12648E-01   -0.21808E-01  9056   0.272E+00    0.151E+00
DAV:   8    -0.602928612206E+03   -0.14721E-02   -0.31239E-02  9472   0.947E-01    0.117E+00
DAV:   9    -0.602927984268E+03    0.62794E-03   -0.25303E-02  8776   0.832E-01    0.814E-01
DAV:  10    -0.602924181739E+03    0.38025E-02   -0.52622E-03  8728   0.918E-01    0.548E-01
DAV:  11    -0.602922598306E+03    0.15834E-02   -0.85382E-03  9080   0.543E-01    0.594E-01
DAV:  12    -0.602922665799E+03   -0.67494E-04   -0.34888E-03  8984   0.253E-01    0.598E-01
DAV:  13    -0.602922280487E+03    0.38531E-03   -0.60154E-04  6544   0.206E-01    0.538E-01
DAV:  14    -0.602920612293E+03    0.16682E-02   -0.14818E-03  7272   0.775E-01    0.119E-01
DAV:  15    -0.602920676342E+03   -0.64049E-04   -0.36966E-03  8640   0.234E-01    0.154E-01
DAV:  16    -0.602920633790E+03    0.42552E-04   -0.11993E-03  8224   0.133E-01    0.138E-01
DAV:  17    -0.602920580797E+03    0.52992E-04   -0.13306E-04  4792   0.150E-01
   1 F= -.60292058E+03 E0= -.60292058E+03  d E =-.886558E-18  mag=    -0.0000

  FREE ENERGIE OF THE ION-ELECTRON SYSTEM (eV)
  ---------------------------------------------------
  free  energy   TOTEN  =      -602.92058080 eV

  energy  without entropy=     -602.92058080  energy(sigma->0) =     -602.92058080

 dipolmoment           0.000000      0.000000     -0.331507 electrons x Angstroem

 POSITION                                       TOTAL-FORCE (eV/Angst)
 -----------------------------------------------------------------------------------
      0.23884      6.70836     19.70166        -0.031985     -0.117210      0.007835
      1.30756      7.81795     19.51149         0.074626      0.006522      0.052775
      3.30070      2.65434      7.25285        -0.287860     -0.083112      0.655257
      0.32565      6.48892      7.45798         0.294752      0.000987      0.762993
      2.59533      6.68890      8.26095        -0.014272      0.034093      0.056641
      3.26877      0.54730      8.39817        -0.048924     -0.049559      0.168377
      1.33673      4.77815      8.87263        -0.025679      0.021546      0.158964
      1.49950      2.06826      8.83464         0.137488      0.086990      0.177473
      6.65795      4.61993      9.34050        -0.118938      0.117529      0.184472
      6.77915      1.92063      9.44417        -0.082381     -0.111166      0.123698
      3.76479      2.59478      9.62348         0.069122      0.051733     -0.048533
      5.59984      8.52328      9.59874         0.051334      0.036560      0.110790
      4.64587      5.82271      9.59976        -0.024025     -0.067903      0.130869
      0.77900      6.95412      9.83121        -0.024462      0.032791      0.045456
      3.26117      7.64750     10.98473        -0.010823      0.037646     -0.035600
      7.51362      0.27507     11.01467         0.014347      0.020822     -0.002266
      6.41625      6.26837     11.14340         0.039473     -0.175616     -0.021362
      0.19517      3.48797     11.19084         0.008667     -0.320854     -0.087968
      5.31712      4.18628     11.34637         0.002005      0.763885     -0.756590
      5.50491      1.43543     11.49513         0.409539     -0.483517     -0.724033
      2.53810      4.00387     11.63343        -0.310966      0.066854      0.057185
      2.74185      1.25413     11.78046        -0.081812     -0.646794     -0.106395
      0.87312      5.56032     12.25767        -0.025220     -0.266164      0.080382
      1.51311      8.05045     12.55065        -0.104401      0.067634     -0.028948
      3.82943      8.23968     13.17303        -0.075008      0.091576     -0.113569
      7.03869      7.58580     13.28188         0.009519      0.047354     -0.012281
      1.01290      3.45819     13.41234        -0.068799     -0.090432     -0.120467
      4.22216      2.80431     13.52120         0.094198     -0.061263      0.318802
      6.53848      2.99354     14.14358         0.064703     -0.085772      0.042126
      7.17847      5.48367     14.43656        -0.003506      0.140585     -0.094935
      5.30974      1.12228     14.91377         0.043132      0.751526      0.168206
      5.51349      7.04012     15.06079         0.170587     -0.074821     -0.024146
      2.54668      0.94097     15.19910        -0.524074      0.595401      0.722086
      2.73447      6.85771     15.34786         0.018324     -0.874204      0.776482
      7.85642      7.55602     15.50338        -0.392041      0.107840     -0.517807
      1.61379      4.78401     15.54892         0.150829      0.119832     -0.000782
      0.52493      2.10384     15.67952         0.174497     -0.179275      0.068691
      4.80259      3.40727     15.71361         0.078590     -0.203290     -0.371895
      7.24301      4.08613     16.84017        -0.015855     -0.052099      0.012136
      3.40532      5.20296     17.08626        -0.122483      0.208572     -0.217000
      2.44218      2.53910     17.08358        -0.202111     -0.255627     -0.206605
      4.28584      8.44912     17.07063        -0.179512     -0.031379      0.099101
      1.27500      0.45766     17.25226         0.289530      0.459522     -0.348132
      1.39725      6.42209     17.35534         0.652593     -0.509754     -0.638515
      6.55269      0.30799     17.84933        -0.812155      0.403083     -0.358712
      6.72632      6.26436     17.83320        -0.629771     -0.617030     -0.458096
      4.76035      1.82020     18.31093         0.059676     -0.050533     -0.054848
      5.44633      4.33649     18.43060         0.180781      0.076452     -0.066950
      7.73454      4.55312     19.18863        -0.144401     -0.006800     -0.259696
      4.78701      8.34945     19.42376        -0.059412      0.125435     -0.239584
      0.37122      7.61758     19.38596        -0.003064      0.146523      0.217044
      2.97926      2.02089      8.48647         0.027462      0.032090     -0.507061
      1.18407      6.26080      8.57541        -0.123224      0.016839     -0.445659
      5.75655      5.21021     10.35949         0.115947      0.064252     -0.126038
      6.33303      0.87865     10.38019        -0.011693     -0.040196     -0.009588
      2.84466      8.48366     12.11282        -0.330500      0.287741      0.977848
      1.15744      4.12764     12.11491         0.639113      0.579071      0.399227
      6.89415      6.91635     14.57932        -0.179442     -0.211647     -0.266923
      5.20693      2.56033     14.58140         0.430374     -0.273134     -1.120037
      1.71130      1.49809     16.30677         0.033794      0.017871      0.166720
      2.29418      5.82938     16.32941        -0.243587      0.104558      0.246007
      6.84464      4.78233     18.08886         0.157342      0.289598      0.251211
      5.08391      0.35146     18.20399         0.566703     -0.160465     -0.114381
      0.12325      3.36231      9.28795         0.006056      0.047155      0.045107
      4.02579      2.70541     11.55735        -0.131039      0.035684     -0.769937
      4.02580      8.33858     15.13687         0.208668     -0.131853      0.676976
      7.93537      7.67961     17.40857         0.408377      0.083345      1.189252
      3.88638      7.63853      9.23891        -0.087011      0.041250      0.025153
      8.05159      7.19846     11.65855         0.072624     -0.289945     -0.684866
      8.05159      3.84553     15.03568        -0.220811      0.355572      0.491845
      4.16050      3.38564     17.42630        -0.003522     -0.052906      0.293017
 -----------------------------------------------------------------------------------
    total drift:                               -0.017163     -0.010762      0.329824
```

For H₂O alone:

```
  FREE ENERGIE OF THE ION-ELECTRON SYSTEM (eV)
  ---------------------------------------------------
  free  energy   TOTEN  =       -15.06444121 eV

  energy  without entropy=      -15.06444121  energy(sigma->0) =      -15.06444121
```

So E = −602.9206 − (−586.2472) − (−15.0644) = −1.609 eV, against PET-MAD's −1.590. The largest force on the molecule's atoms is 0.26 eV/Å.

With CO₂:

```
       N       E                     dE             d eps       ncg     rms          rms(c)
DAV:   1    -0.609848133377E+03   -0.60985E+03   -0.22163E-02  9040   0.155E+00    0.254E-01
DAV:   2    -0.609847906989E+03    0.22639E-03   -0.65324E-03  8880   0.580E-01    0.228E-01
DAV:   3    -0.609847783540E+03    0.12345E-03   -0.25681E-03  8512   0.395E-01    0.179E-01
DAV:   4    -0.609848268677E+03   -0.48514E-03   -0.68965E-04  6256   0.179E-01    0.174E-01
DAV:   5    -0.609848983773E+03   -0.71510E-03   -0.81727E-04  4896   0.205E-01    0.146E-01
DAV:   6    -0.609851362768E+03   -0.23790E-02   -0.11842E-02  8064   0.752E-01    0.924E-02
DAV:   7    -0.609851454071E+03   -0.91303E-04   -0.10551E-03  8104   0.145E-01    0.944E-02
DAV:   8    -0.609851348749E+03    0.10532E-03   -0.56307E-05  3928   0.803E-02    0.102E-01
DAV:   9    -0.609854357395E+03   -0.30086E-02   -0.16714E-02  8288   0.900E-01    0.161E-01
DAV:  10    -0.609854624233E+03   -0.26684E-03   -0.14557E-03  8224   0.154E-01    0.169E-01
DAV:  11    -0.609854890662E+03   -0.26643E-03   -0.22032E-04  4288   0.122E-01    0.181E-01
DAV:  12    -0.609854289483E+03    0.60118E-03   -0.55027E-04  5272   0.200E-01    0.147E-01
DAV:  13    -0.609855090538E+03   -0.80106E-03   -0.16813E-03  5880   0.296E-01    0.198E-01
DAV:  14    -0.609856995439E+03   -0.19049E-02   -0.89088E-03  6520   0.589E-01    0.315E-01
DAV:  15    -0.609858988446E+03   -0.19930E-02   -0.13369E-02  8048   0.702E-01    0.445E-01
DAV:  16    -0.609859071347E+03   -0.82901E-04   -0.99174E-04  5216   0.175E-01    0.447E-01
DAV:  17    -0.609858839927E+03    0.23142E-03   -0.17883E-04  4144   0.148E-01    0.412E-01
DAV:  18    -0.609859817594E+03   -0.97767E-03   -0.21289E-03  4856   0.333E-01    0.438E-01
DAV:  19    -0.609860285897E+03   -0.46830E-03   -0.99600E-04  5888   0.175E-01    0.437E-01
DAV:  20    -0.609860219060E+03    0.66837E-04   -0.28259E-04  4760   0.977E-02
   1 F= -.60986022E+03 E0= -.60986022E+03  d E =-.612093E-20  mag=    -0.0000

  FREE ENERGIE OF THE ION-ELECTRON SYSTEM (eV)
  ---------------------------------------------------
  free  energy   TOTEN  =      -609.86021906 eV

  energy  without entropy=     -609.86021906  energy(sigma->0) =     -609.86021906

 dipolmoment           0.000000      0.000000     -0.274009 electrons x Angstroem

 POSITION                                       TOTAL-FORCE (eV/Angst)
 -----------------------------------------------------------------------------------
      1.08728      7.00667     20.09913         0.077686     -0.155642      0.054508
      3.30070      2.65434      7.25285        -0.299750     -0.087475      0.660673
      0.32565      6.48892      7.45798         0.300333     -0.018168      0.767143
      2.59533      6.68890      8.26095        -0.035010      0.020981      0.050010
      3.26877      0.54730      8.39817        -0.057875     -0.029049      0.168282
      1.33673      4.77815      8.87263        -0.111082     -0.097611      0.147263
      1.49950      2.06826      8.83464         0.058187      0.186104      0.203081
      6.65795      4.61993      9.34050        -0.093041      0.084602      0.202093
      6.77915      1.92063      9.44417        -0.054392     -0.073613      0.113540
      3.76479      2.59478      9.62348         0.041385      0.037466     -0.084854
      5.59984      8.52328      9.59874         0.051582      0.031743      0.102606
      4.64587      5.82271      9.59976        -0.029396     -0.059467      0.127420
      0.77900      6.95412      9.83121        -0.014272      0.008843      0.012746
      3.26117      7.64750     10.98473        -0.011877      0.031054     -0.046166
      7.51362      0.27507     11.01467         0.018728      0.013889     -0.004018
      6.41625      6.26837     11.14340         0.038866     -0.169398     -0.024080
      0.19517      3.48797     11.19084        -0.052070     -0.308686     -0.173636
      5.31712      4.18628     11.34637         0.004539      0.773387     -0.763353
      5.50491      1.43543     11.49513         0.415195     -0.492807     -0.729120
      2.53810      4.00387     11.63343        -0.314542      0.071437      0.047209
      2.74185      1.25413     11.78046        -0.085648     -0.650824     -0.114549
      0.87312      5.56032     12.25767        -0.026556     -0.257814      0.066460
      1.51311      8.05045     12.55065        -0.110869      0.062832     -0.036480
      3.82943      8.23968     13.17303        -0.081224      0.087027     -0.134241
      7.03869      7.58580     13.28188         0.033308      0.074355      0.037800
      1.01290      3.45819     13.41234        -0.060990     -0.080182     -0.148441
      4.22216      2.80431     13.52120         0.083720     -0.074688      0.232209
      6.53848      2.99354     14.14358         0.018351     -0.096542      0.034887
      7.17847      5.48367     14.43656         0.004771      0.262031     -0.148910
      5.30974      1.12228     14.91377         0.058839      0.726948      0.159395
      5.51349      7.04012     15.06079         0.211586     -0.068606     -0.024272
      2.54668      0.94097     15.19910        -0.514176      0.596771      0.715679
      2.73447      6.85771     15.34786        -0.015274     -0.901902      0.805913
      7.85642      7.55602     15.50338        -0.188065      0.223545     -0.105354
      1.61447      4.78442     15.54779         0.158377      0.149338      0.043126
      0.52496      2.10332     15.67727         0.148046     -0.146590      0.064397
      4.79293      3.40442     15.71044         0.078007     -0.186669     -0.352236
      7.20839      4.09927     16.79716        -0.008134     -0.057850      0.085577
      3.40692      5.20523     17.08645        -0.155427      0.216308     -0.211168
      2.44077      2.54007     17.08212        -0.183196     -0.213619     -0.180245
      4.28584      8.44912     17.07063        -0.125675     -0.029773      0.117066
      1.27500      0.45766     17.25226         0.212283      0.426730     -0.408783
      1.39725      6.42209     17.35534         0.470085     -0.409009     -0.467040
      6.55269      0.30799     17.84933        -0.518824      0.241197     -0.322434
      6.72632      6.26436     17.83320        -0.315848     -0.550210     -0.373412
      4.76406      1.82371     18.30027         0.083604     -0.041818     -0.028345
      5.44874      4.33887     18.42352         0.189070      0.063201     -0.028253
      7.75860      4.50356     19.13980        -0.108507     -0.023117     -0.187547
      4.78288      8.36023     19.42583         0.003526      0.102972     -0.207340
      1.74923      6.36954     20.78340         0.088601     -0.057916      0.048512
      0.40541      7.69629     19.44029        -0.162701      0.231745      0.119539
      2.97926      2.02089      8.48647         0.085837      0.021838     -0.506448
      1.18407      6.26080      8.57541        -0.106278      0.101377     -0.431099
      5.75655      5.21021     10.35949         0.118293      0.043404     -0.128109
      6.33303      0.87865     10.38019        -0.017422     -0.022264      0.007728
      2.84466      8.48366     12.11282        -0.318217      0.301613      1.003199
      1.15744      4.12764     12.11491         0.638157      0.560757      0.428578
      6.89415      6.91635     14.57932        -0.375595     -0.425311     -0.376809
      5.20693      2.56033     14.58140         0.406226     -0.264423     -1.126071
      1.71014      1.49887     16.30752         0.058861     -0.072497      0.153493
      2.29546      5.82802     16.32918        -0.184352      0.146867      0.189290
      6.84983      4.77023     18.07361         0.036075      0.397330      0.098306
      5.08074      0.35533     18.20450         0.375680     -0.191019     -0.153739
      0.12325      3.36231      9.28795         0.153375      0.023144      0.117797
      4.02579      2.70541     11.55735        -0.121905      0.040273     -0.725993
      4.02580      8.33858     15.13687         0.187028     -0.078618      0.698597
      7.93537      7.67961     17.40857         0.177011      0.029643      0.734887
      3.88638      7.63853      9.23891        -0.064766      0.038507      0.047730
      8.05159      7.19846     11.65855         0.075868     -0.292627     -0.670354
      8.05159      3.84553     15.03568        -0.222083      0.312298      0.462569
      4.15821      3.38968     17.42660        -0.016050     -0.055750      0.293591
 -----------------------------------------------------------------------------------
    total drift:                               -0.016013      0.008811      0.151964
```

For CO₂ alone:

```
  FREE ENERGIE OF THE ION-ELECTRON SYSTEM (eV)
  ---------------------------------------------------
  free  energy   TOTEN  =       -25.19075556 eV

  energy  without entropy=      -25.19075556  energy(sigma->0) =      -25.19075556
```

So E = −609.8602 − (−586.2472) − (−25.1908) = 1.578 eV, against PET-MAD's −1.080. The largest force on the molecule's atoms is 0.31 eV/Å.

With H₂O, split:

```
       N       E                     dE             d eps       ncg     rms          rms(c)
DAV:   1    -0.601237811005E+03   -0.60124E+03   -0.99765E-03  8440   0.131E+00    0.118E-01
DAV:   2    -0.601238027428E+03   -0.21642E-03   -0.69101E-03  9384   0.383E-01    0.152E-01
DAV:   3    -0.601238075133E+03   -0.47705E-04   -0.10568E-03  7728   0.129E-01    0.230E-01
DAV:   4    -0.601237955395E+03    0.11974E-03   -0.17459E-04  5168   0.117E-01    0.255E-01
DAV:   5    -0.601237409597E+03    0.54580E-03   -0.45296E-04  5712   0.292E-01    0.322E-01
DAV:   6    -0.601237366116E+03    0.43481E-04   -0.71423E-04  7088   0.108E-01    0.387E-01
DAV:   7    -0.601237330102E+03    0.36014E-04   -0.77615E-05  4248   0.802E-02    0.423E-01
DAV:   8    -0.601237143200E+03    0.18690E-03   -0.53827E-05  4104   0.126E-01    0.575E-01
DAV:   9    -0.601237173049E+03   -0.29850E-04   -0.15505E-04  4448   0.752E-02
   1 F= -.60123717E+03 E0= -.60123717E+03  d E =-.372142E-19  mag=    -0.0000

  FREE ENERGIE OF THE ION-ELECTRON SYSTEM (eV)
  ---------------------------------------------------
  free  energy   TOTEN  =      -601.23717305 eV

  energy  without entropy=     -601.23717305  energy(sigma->0) =     -601.23717305

 dipolmoment           0.000000      0.000000     -0.141298 electrons x Angstroem

 POSITION                                       TOTAL-FORCE (eV/Angst)
 -----------------------------------------------------------------------------------
      0.83050      7.03923     19.40015        -0.319029      0.331877      0.075722
      5.30729      7.45785     19.37601         0.161214     -0.083997      0.087258
      3.30070      2.65434      7.25285        -0.286302     -0.088214      0.656070
      0.32565      6.48892      7.45798         0.298412      0.001406      0.756450
      2.59533      6.68890      8.26095        -0.022470      0.032834      0.045102
      3.26877      0.54730      8.39817        -0.052523     -0.036449      0.156103
      1.33673      4.77815      8.87263        -0.021584      0.035700      0.136385
      1.49950      2.06826      8.83464         0.155333      0.080374      0.156458
      6.65795      4.61993      9.34050        -0.118383      0.109291      0.160593
      6.77915      1.92063      9.44417        -0.088358     -0.106692      0.103195
      3.76479      2.59478      9.62348         0.069378      0.049604     -0.072377
      5.59984      8.52328      9.59874         0.041390      0.038877      0.088922
      4.64587      5.82271      9.59976        -0.035344     -0.070435      0.106884
      0.77900      6.95412      9.83121        -0.011282      0.021576     -0.004313
      3.26117      7.64750     10.98473         0.007298      0.045209     -0.029239
      7.51362      0.27507     11.01467        -0.005964      0.050118     -0.044668
      6.41625      6.26837     11.14340         0.010210     -0.211208     -0.073530
      0.19517      3.48797     11.19084         0.001051     -0.331320     -0.125432
      5.31712      4.18628     11.34637        -0.006491      0.748220     -0.764721
      5.50491      1.43543     11.49513         0.396762     -0.473218     -0.728979
      2.53810      4.00387     11.63343        -0.277222      0.052678      0.030132
      2.74185      1.25413     11.78046        -0.058667     -0.638656     -0.113713
      0.87312      5.56032     12.25767        -0.008715     -0.290904      0.050013
      1.51311      8.05045     12.55065        -0.039831      0.086609     -0.047077
      3.82943      8.23968     13.17303         0.019976      0.087269      0.046353
      7.03869      7.58580     13.28188        -0.116909      0.047614     -0.314981
      1.01290      3.45819     13.41234        -0.057718     -0.094343     -0.145167
      4.22216      2.80431     13.52120         0.129641     -0.041578      0.516411
      6.53848      2.99354     14.14358        -0.105047     -0.161420      0.047569
      7.17847      5.48367     14.43656        -0.065482     -0.012837     -0.185790
      5.30974      1.12228     14.91377         0.017542      0.518472      0.271808
      5.51349      7.04012     15.06079        -0.261586      0.009664      0.069091
      2.54668      0.94097     15.19910        -0.178366      0.578033      0.505510
      2.73447      6.85771     15.34786         0.173622     -0.571588      0.520462
      7.85642      7.55602     15.50338        -0.861396     -0.259225     -1.814331
      1.62931      4.77153     15.55954         0.192766      0.092070     -0.076692
      0.53324      2.11665     15.69485         0.158124     -0.031518     -0.091452
      4.81527      3.38839     15.73371         0.079165     -0.300440     -0.523581
      7.22533      4.09004     16.81872         0.025207     -0.155609     -0.203748
      3.41451      5.24006     17.09511        -0.063605      0.160030     -0.293372
      2.46050      2.52610     17.10294        -0.060154     -0.169265     -0.268417
      4.28584      8.44912     17.07063        -0.196937     -0.095758      0.237103
      1.27500      0.45766     17.25226         0.779367      1.067480     -0.962447
      1.39725      6.42209     17.35534         0.836255     -0.734289     -0.922600
      6.55269      0.30799     17.84933        -1.488601      1.138554     -0.595355
      6.72632      6.26436     17.83320        -1.427160     -1.759916     -0.421922
      4.71628      1.78225     18.39089         0.040386     -0.318729     -0.172469
      5.43940      4.31877     18.42922        -0.056390     -0.092066     -0.134854
      7.72967      4.50479     19.17238        -0.290455     -0.101082     -0.532788
      4.82703      8.30771     19.41669        -0.097796      0.288830     -0.449003
      0.26187      7.77845     19.13111         0.591985     -0.146322      2.331058
      2.97926      2.02089      8.48647         0.015266      0.027963     -0.454014
      1.18407      6.26080      8.57541        -0.124977      0.017353     -0.376449
      5.75655      5.21021     10.35949         0.140906      0.103653     -0.070997
      6.33303      0.87865     10.38019         0.033335     -0.063405      0.035773
      2.84466      8.48366     12.11282        -0.487653      0.287870      0.941578
      1.15744      4.12764     12.11491         0.611784      0.615841      0.461358
      6.89415      6.91635     14.57932         0.828632      0.161275      0.139625
      5.20693      2.56033     14.58140         0.535988     -0.079378     -1.159888
      1.71308      1.48964     16.31229        -0.323792     -0.281769      0.748001
      2.28188      5.84213     16.32928        -0.534043      0.012786      0.670909
      6.85280      4.77443     18.07875         0.272648      0.836664      0.654994
      5.12195      0.40730     18.09364         0.655976      0.104145      0.727125
      0.12325      3.36231      9.28795        -0.000278      0.049357      0.057925
      4.02579      2.70541     11.55735        -0.139298      0.051143     -0.832529
      4.02580      8.33858     15.13687        -0.082412     -0.333347     -0.248795
      7.93537      7.67961     17.40857         1.291411     -0.154376      1.164206
      3.88638      7.63853      9.23891        -0.075739      0.032616      0.046157
      8.05159      7.19846     11.65855         0.007040     -0.284939     -0.543711
      8.05159      3.84553     15.03568        -0.150607      0.480268      0.572033
      4.10947      3.45459     17.41371         0.020494      0.120973      0.425065
 -----------------------------------------------------------------------------------
    total drift:                               -0.009261      0.000897      0.112910
```

So E = −601.2372 − (−586.2472) − (−15.0644) = 0.074 eV, against PET-MAD's −0.649. The largest force on the molecule's atoms is 2.41 eV/Å.

### Result

| Molecule | PET-MAD (eV) | DFT at that geometry, where checked (eV) | Closest contacts (Å) |
| --- | --- | --- | --- |
| NH₃ | −2.09 | −2.14 | N–Cr 2.07, H–O 2.35 |
| H₂O | −1.59 | −1.61 | O–Cr 2.04, H–O 2.28 |
| CO | −1.46 |  | C–Cr 1.92, O–Cr 3.05 |
| CO₂ | −1.08 | 1.58 | O–Cr 2.10, C–O 2.82 |
| H₂O, split | −0.65 | 0.07 | H–O 0.98, O–Cr 1.77 |

DFT differs from PET-MAD by −0.05, −0.02, +2.66 and +0.72 eV. The largest in size, 2.66 eV, is taken as PET-MAD's error bar for the molecules that were checked.

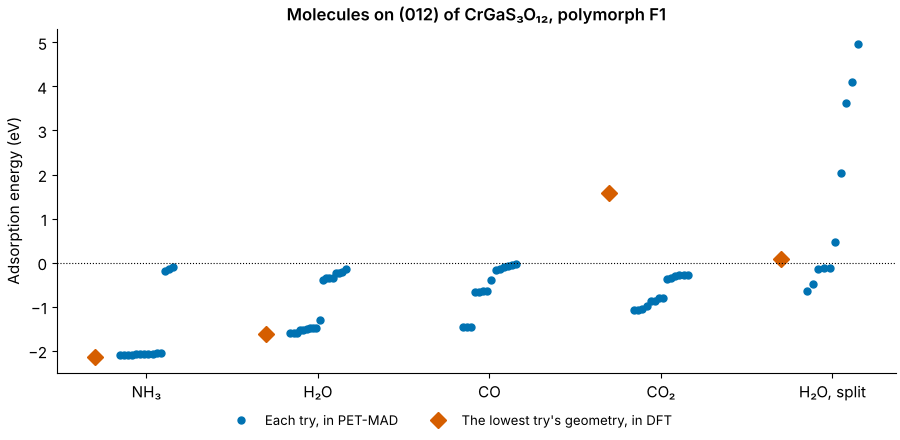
The adsorption energy at the end of each try that counts. Below zero the molecule is bound.

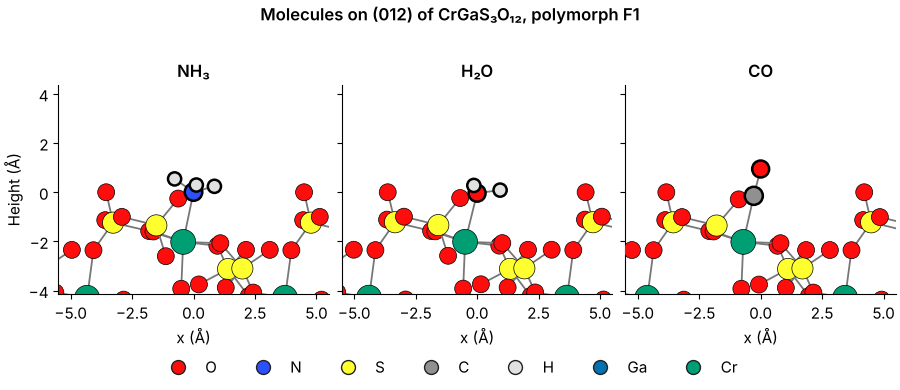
The geometries of the most strongly bound molecules in PET-MAD, seen along y, with a slice of the slab 7.2 Å deep. The molecule's atoms have heavy outlines and are drawn in front, and heights are from the face's outermost atom, which can lie outside the slice.

### Limits

These are static energies at 0 K for one molecule in each cell, with no zero-point energy or entropy. No barrier to splitting was calculated, and a search from random starts can miss the lowest site. Molecules with a spin, such as O₂, were left out, as PET-MAD has none. CO₂ was only started straight, and its lowest try stayed nearly so. Bent and bonded to the face, it might bind far more strongly.

## Native point defects in polymorph F1 of CrGaS₃O₁₂

### The set-up

The host is state F1-1, which belongs to polymorph F1. Its space group is R-3, with 34 atoms in its smallest cell. Only one of the polymorph's orderings was used, and it stands for orderings with 51% of the weight at 300 K.

Each defect is put in a supercell of 102 atoms, whose edges are 8.67, 11.83 and 13.95 Å and whose angles are 113.1°, 105.6° and 95.8°. A defect lies 8.67 Å from its nearest image. The supercell's vectors are the rows (1, 1, 1), (0, 1, −1) and (−2, −1, 0) in the small cell's. The cell is held at the perfect crystal's size and shape, as suits a dilute defect, and all the atoms move, with no symmetry imposed.

The energies are from VASP in r²SCAN+rVV10, with plane waves to 420 eV and lighter PAW datasets than the crystal's own relaxation had, as is usual for supercells. The supercell has one k-point, (0.230, −0.230, 0.292), chosen so that the waves of the shortest lattice vectors are small there, which is meant to average a defect level's dispersion. A second point, (0.147, −0.438, −0.333), is used to measure the error of that choice. VASP's output for the small cell, with these settings, ended as follows.

```
       N       E                     dE             d eps       ncg     rms          rms(c)
...
DAV:  12    -0.293153835329E+03   -0.85231E-01   -0.14012E-01 16740   0.151E+00    0.147E+00
DAV:  13    -0.293156499735E+03   -0.26644E-02   -0.20017E-02 22077   0.632E-01    0.125E+00
DAV:  14    -0.293157873060E+03   -0.13733E-02   -0.45818E-03 17757   0.232E-01    0.191E-01
DAV:  15    -0.293158313417E+03   -0.44036E-03   -0.62896E-04 23451   0.864E-02    0.170E-01
DAV:  16    -0.293158386499E+03   -0.73082E-04   -0.70893E-05 13059   0.401E-02    0.857E-02
DAV:  17    -0.293158416909E+03   -0.30411E-04   -0.62554E-05 12822   0.442E-02    0.358E-02
DAV:  18    -0.293158454951E+03   -0.38041E-04   -0.19332E-05  9351   0.275E-02    0.206E-02
DAV:  19    -0.293158467092E+03   -0.12141E-04   -0.85643E-06  9276   0.196E-02
   1 F= -.29315847E+03 E0= -.29315847E+03  d E =-.279671E-21  mag=    -0.0000

  free  energy   TOTEN  =      -293.15846709 eV
  energy  without entropy=     -293.15846709  energy(sigma->0) =     -293.15846709
```

The perfect supercell's runs took 11 min of wall time on 16 CPU cores. VASP's last iterations for it, and its energy in eV, were these.

```
       N       E                     dE             d eps       ncg     rms          rms(c)
...
DAV:  13    -0.879402239570E+03   -0.98464E-01   -0.16864E-01  2688   0.125E+00    0.124E+00
DAV:  14    -0.879405114458E+03   -0.28749E-02   -0.47232E-02  2752   0.619E-01    0.820E-01
DAV:  15    -0.879405961224E+03   -0.84677E-03   -0.71697E-03  2672   0.253E-01    0.426E-01
DAV:  16    -0.879405812500E+03    0.14872E-03   -0.32301E-03  2048   0.131E-01    0.274E-01
DAV:  17    -0.879406095166E+03   -0.28267E-03   -0.71643E-04   968   0.765E-02    0.863E-02
DAV:  18    -0.879406160962E+03   -0.65796E-04   -0.30705E-04   848   0.851E-02
   1 F= -.87940616E+03 E0= -.87940616E+03  d E =-.632527E-22  mag=    -0.0000

  free  energy   TOTEN  =      -879.40616096 eV
  energy  without entropy=     -879.40616096  energy(sigma->0) =     -879.40616096
```

With the second sampling of k, which measures the error of the first, it gave this.

```
   1 F= -.87939085E+03 E0= -.87939085E+03  d E =-.232064E-22  mag=    -0.0000
```

Its levels round the gap, in eV, were these.

```
 spin component 1
 k-point     1 :       0.2300   -0.2300    0.2920
  band No.  band energies     occupation
    346       0.8874      1.00000
    347       0.9097      1.00000
    348       0.9131      1.00000
    349       0.9770      1.00000
    350       1.0148      1.00000
    351       1.0161      1.00000
    352       5.3045      0.00000
    353       5.3055      0.00000
    354       5.3286      0.00000
    355       5.3448      0.00000
    356       5.3550      0.00000
    357       5.3623      0.00000
 spin component 2
 k-point     1 :       0.2300   -0.2300    0.2920
  band No.  band energies     occupation
    346       0.8874      1.00000
    347       0.9097      1.00000
    348       0.9131      1.00000
    349       0.9770      1.00000
    350       1.0148      1.00000
    351       1.0161      1.00000
    352       5.3045      0.00000
    353       5.3055      0.00000
    354       5.3285      0.00000
    355       5.3448      0.00000
    356       5.3553      0.00000
    357       5.3611      0.00000
```

It printed this electrostatic potential at each atom, as an electron's energy in eV. Its atoms are O 1 to 72, S 73 to 90, Cr 91 to 96 and Ga 97 to 102.

```
       1 -76.8456       2 -76.8451       3 -76.8438       4 -76.7519       5 -76.7529
       6 -76.7523       7 -76.7653       8 -76.7651       9 -76.7643      10 -76.8007
      11 -76.8030      12 -76.8010      13 -76.7654      14 -76.7652      15 -76.7641
      16 -76.8028      17 -76.8012      18 -76.8004      19 -76.8453      20 -76.8441
      21 -76.8454      22 -76.7517      23 -76.7528      24 -76.7524      25 -76.8457
      26 -76.8453      27 -76.8441      28 -76.7520      29 -76.7530      30 -76.7526
      31 -76.7658      32 -76.7649      33 -76.7642      34 -76.8009      35 -76.8029
      36 -76.8010      37 -76.7656      38 -76.7651      39 -76.7644      40 -76.8029
      41 -76.8010      42 -76.8007      43 -76.8451      44 -76.8440      45 -76.8457
      46 -76.7519      47 -76.7528      48 -76.7522      49 -76.8456      50 -76.8454
      51 -76.8442      52 -76.7519      53 -76.7528      54 -76.7524      55 -76.7658
      56 -76.7651      57 -76.7643      58 -76.8009      59 -76.8029      60 -76.8013
      61 -76.7657      62 -76.7651      63 -76.7643      64 -76.8030      65 -76.8010
      66 -76.8007      67 -76.8452      68 -76.8441      69 -76.8454      70 -76.7517
      71 -76.7530      72 -76.7525      73 -96.6432      74 -96.6440      75 -96.6435
      76 -96.6437      77 -96.6434      78 -96.6433      79 -96.6434      80 -96.6440
      81 -96.6436      82 -96.6441      83 -96.6437      84 -96.6435      85 -96.6431
      86 -96.6440      87 -96.6437      88 -96.6441      89 -96.6436      90 -96.6433
      91-159.3833      92-159.3835      93-159.3832      94-159.3832      95-159.3833
      96-159.3834      97 -72.1522      98 -72.1527      99 -72.1525     100 -72.1528
     101 -72.1529     102 -72.1528
```

With these settings the largest force in the small cell was 0.226 eV/Å, so its atoms were relaxed again, which left 0.011 eV/Å on a 4×4×3 mesh. All the work on the small cell took 56 min of wall time on 60 CPU cores. The perfect supercell's energy is −879.4062 eV, or −8.6216 eV per atom, against −293.1585/34 = −8.6223 from the small cell on that mesh. Defects are compared with the perfect supercell, and the second sampling shows how much of that difference cancels. The ions' moments start with 1 Cr up and 1 Cr down in the cell of 34 atoms, an order taken from the study of its magnetism. A Hubbard term is added, with U − J = 2.3 eV on the d shell of Cr (fitted so that the shell has HSE06's moment), in the crystal and in every phase that holds that element.

A defect's formation energy is

E_f = E_defect − E_perfect + E_corr − Σ n_i μ_i + q (E_v + E_F),

where n_i atoms of element i are added from a reservoir at the chemical potential μ_i, q is the defect's charge, E_v is the top of the valence band, E_F is the Fermi level above it, and E_corr removes what the charge owes to the cell's finite size. The sections that follow find each term.

### The band edges and the screening

These are the small cell's levels, in eV, at the k-points that hold the valence band's top and the conduction band's bottom.

```
 spin component 1
 k-point    14 :       0.2500    0.2500    0.3333
  band No.  band energies     occupation
    114       0.6160      1.00000
    115       0.8471      1.00000
    116       0.8840      1.00000
    117       1.0179      1.00000
    118       5.2919      0.00000
    119       5.3428      0.00000
    120       6.2346      0.00000

 spin component 2
 k-point     3 :       0.5000    0.0000    0.0000
  band No.  band energies     occupation
    115       0.8155      1.00000
    116       0.8985      1.00000
    117       1.0166      1.00000
    118       5.2703      0.00000
    119       5.3571      0.00000
    120       6.2236      0.00000
    121       6.2655      0.00000
```

In the small cell the valence band's top is at 1.018 eV and the conduction band's bottom at 5.270 eV, from the cell's mean electrostatic potential. That is a gap of 4.25 eV with the Hubbard term, against 3.28 eV with the fuller PAW datasets and cutoff of the crystal's own relaxation and no such term, where the spins were also parallel.

The edges aren't shifted to a hybrid functional's here, so E_v = 1.018 eV and the gap of 4.25 eV are those of r²SCAN+rVV10+U. The calculation of the optical properties, which has its error bar, gave this polymorph an HSE06 gap of 5.21 eV, 0.96 eV wider than the one used here. So a level's distance from an edge may be off by about that much, and the free carriers are probably overcounted.

A charged defect is screened by both the electrons and the relaxed ions, so its correction needs the static permittivity.

The tensor is the one that DFT gave for this polymorph's dielectric response, and its principal values are 6.2, 6.2 and 6.3.

| Static permittivity | x | y | z |
|---|---|---|---|
| x | 6.22 | 0.00 | 0.00 |
| y | 0.00 | 6.22 | 0.00 |
| z | 0.00 | 0.00 | 6.34 |

### The chemical potentials

The potentials must add up to the crystal's energy, and mustn't be so high that another phase would grow instead. From the competing phases that the structure search had relaxed in its learned potential, those that bound this region were picked, with the pure elements, and calculated with the supercells' settings. Each takes the form that that potential puts lowest at 0 K, or a nearly equal one, so molecular elements are solids or lone molecules with no thermal energy. A U suits ions and not metals, so the pure metals that have one, and their alloys, may be far too high, the more so if they ran without moments. That shifts their Δμ and every value against the pure elements, but cancels under any condition that those phases don't bound. A phase whose cell had already been relaxed in DFT, for the crystal's stability, keeps that cell, and only its atoms move.

VASP's last line for each phase is this, with the cell that it's for.

```
Cr2O4           1 F= -.62758487E+02 E0= -.62757269E+02  d E =-.243654E-02  mag=     4.0001
Cr4O6           1 F= -.11363706E+03 E0= -.11363706E+03  d E =-.646503E-70  mag=    12.0000
O24S6Cr4        1 F= -.30042824E+03 E0= -.30042824E+03  d E =-.403012E-33  mag=    12.0000
Ga4O6           1 F= -.99992751E+02 E0= -.99992751E+02  d E =-.271816E-30
S2O4            1 F= -.45179920E+02 E0= -.45179920E+02  d E =-.178966E-33
S4O12           1 F= -.11893709E+03 E0= -.11893709E+03  d E =-.259388E-40
O12Cr4Ga4       1 F= -.21370480E+03 E0= -.21370480E+03  d E =-.117957E-12  mag=    12.0000
Cr1             1 F= -.12004625E+02 E0= -.12003980E+02  d E =-.129089E-02
S32             1 F= -.25209725E+03 E0= -.25209725E+03  d E =-.267840E-29
Ga4             1 F= -.44131874E+02 E0= -.44129737E+02  d E =-.427402E-02
O2              1 F= -.11352063E+02 E0= -.11352063E+02  d E =-.307837E-23  mag=     2.0000
```

A phase's energy is its E0 over its atoms, and its formation energy is that less the pure elements' in the same proportions. For the crystal that is −8.6223 − (0.0588 × (−12.0040) + 0.0588 × (−11.0324) + 0.1765 × (−7.8780) + 0.7059 × (−5.6760)) = −1.870 eV per atom.

| Phase | Space group | Energy (eV/atom) | Formation energy (eV/atom) | In the learned potential | Source | Wall time |
|---|---|---|---|---|---|---|
| CrO₂ | P4_2/mnm | −10.4595 | −2.674 | −1.962 | DFT | 9 min on 16 CPU cores, with the cell's relaxation |
| Cr₂O₃ | R-3c | −11.3637 | −3.156 | −2.282 | DFT | 13 min on 16 CPU cores, with the cell's relaxation |
| Cr₂S₃O₁₂ | R-3 | −8.8361 | −2.027 | −1.741 | DFT | 28 min on 60 CPU cores, with the cell held |
| Ga₂O₃ | C2/m | −9.9993 | −2.181 | −2.241 | DFT | 3 min on 60 CPU cores, with the cell's relaxation |
| SO₂ | Aea2 | −7.5300 | −1.120 | −1.134 | DFT | 3 min on 16 CPU cores, with the cell's relaxation |
| SO₃ | P2_1/c | −7.4336 | −1.207 | −1.173 | DFT | 5 min on 60 CPU cores, with the cell's relaxation |
| CrGaO₃ | C2/c | −10.6852 | −2.672 | −2.263 | DFT | 7 min on 60 CPU cores, with the cell held |
| Cr | Im-3m | −12.0040 | 0.000 | 0.000 | DFT | 2 min on 16 CPU cores, with the cell's relaxation |
| S | Fddd | −7.8780 | 0.000 | 0.000 | DFT | 8 min on 60 CPU cores, with the cell's relaxation |
| Ga | Cmce | −11.0324 | 0.000 | 0.000 | DFT | 6 min on 16 CPU cores, with the cell's relaxation |
| O | a lone molecule | −5.6760 | 0.000 | 0.000 | DFT | 9 min on 16 CPU cores, with the cell held |
| CrGaS₃O₁₂ | R-3 | −8.6223 | −1.870 |  | DFT |  |

Writing Δμ for a potential less the pure element's, the crystal requires 0.0588 Δμ(Cr) + 0.0588 Δμ(Ga) + 0.1765 Δμ(S) + 0.7059 Δμ(O) = −1.870 eV. The region's corners are these, in eV.

| Δμ(Cr) | Δμ(Ga) | Δμ(S) | Δμ(O) | Phases that it touches |
|---|---|---|---|---|

Two conditions are followed in full, each the mean of the corners at one extreme.

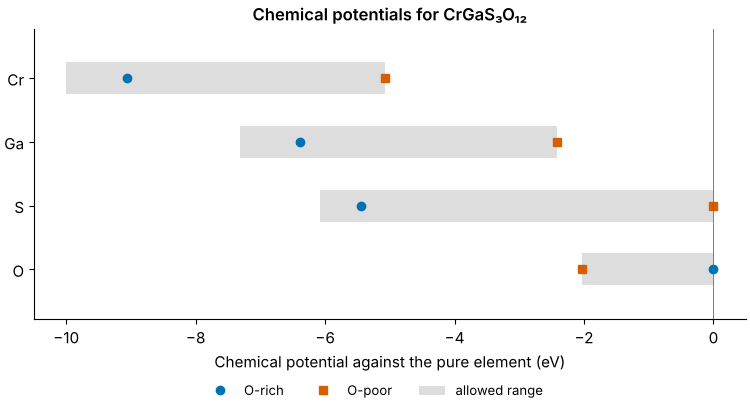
The range over which each element's chemical potential can vary, and its values under the two conditions that are used. The ranges aren't independent, since the potentials must add up to the crystal's own energy.

### Choosing each defect's site

The small cell has 7 distinct sites, and the widest corners of the atoms' Voronoi cells give 7 distinct voids. Its vectors are (−8.052, 0.000, 0.000), (4.026, −6.973, 0.000) and (4.026, 2.324, 7.316) Å.

| Site | Fractional coordinates | In the small cell | Nearest atom (Å) |
|---|---|---|---|
| Cr1 | 0.304 0.652 0.956 | 2 |  |
| Ga1 | 0.287 0.143 0.430 | 2 |  |
| S1 | 0.209 0.961 0.751 | 6 |  |
| O1 | 0.815 0.016 0.425 | 6 |  |
| O2 | 0.709 0.170 0.199 | 6 |  |
| O3 | 0.613 0.744 0.733 | 6 |  |
| O4 | 0.685 0.526 0.893 | 6 |  |
| void 1 | 0.000 0.500 0.500 | 1 | 2.73 |
| void 2 | 0.000 0.000 0.000 | 1 | 2.49 |
| void 3 | 0.037 0.626 0.476 | 6 | 2.47 |
| void 4 | 0.047 0.151 0.028 | 6 | 2.21 |
| void 5 | 0.533 0.054 0.335 | 6 | 2.12 |
| void 6 | 0.513 0.756 0.269 | 2 | 1.99 |
| void 7 | 0.394 0.078 0.115 | 6 | 1.98 |

Every vacancy, interstitial and antisite was first relaxed, shaken and neutral, in the potential PET-MAD, with the far atoms held, and the lowest site of each kind went on to DFT. Cations and anions were put on one another's sites only where their electronegativities are close. Such a potential knows no charge states, so a charged defect may prefer another site. The table gives the energy that it returned for each, in eV, with a star where the relaxation hadn't ended. The perfect supercell's was −719.112.

| Defect | Sites | Chosen |
|---|---|---|
| Cr vacancy | Cr1 −705.417 | Cr1 |
| Cr interstitial | void 1 −725.185*; void 2 −725.644; void 3 −725.005; void 4 −725.903; void 5 −725.506; void 6 −725.593; void 7 −726.543 | void 7 |
| Cr-on-Ga antisite | Ga1 −724.279 | Ga1 |
| Cr-on-S antisite | S1 −726.895 | S1 |
| Ga vacancy | Ga1 −711.264 | Ga1 |
| Ga interstitial | void 1 −721.751; void 2 −721.623; void 3 −721.757; void 4 −721.622; void 5 −721.745; void 6 −719.290*; void 7 −719.825 | void 3 |
| Ga-on-Cr antisite | Cr1 −714.091 | Cr1 |
| Ga-on-S antisite | S1 −718.401 | S1 |
| S vacancy | S1 −710.637 | S1 |
| S interstitial | void 1 −719.412; void 2 −719.102; void 3 −720.395; void 4 −719.085; void 5 −720.315; void 6 −719.127*; void 7 −719.793 | void 3 |
| S-on-Cr antisite | Cr1 −707.266 | Cr1 |
| S-on-Ga antisite | Ga1 −712.148 | Ga1 |
| O vacancy | O1 −710.683; O2 −710.416; O3 −710.737; O4 −710.417 | O3 |
| O interstitial | void 1 −720.488; void 2 −719.724; void 3 −720.676*; void 4 −720.987; void 5 −725.205; void 6 −723.538; void 7 −720.969 | void 5 |

Together these 41 relaxations took 2 min of wall time on 60 CPU cores.

### How a charged supercell is read

A charged supercell has a neutralising background, and its charge meets its own images. The correction is that of Kumagai and Oba: the energy of a point charge's lattice in the permittivity above is taken away, and so is q times the constant by which the potential at the far atoms differs from that point charge's. The scatter about that constant, to which strain, shifted layers and any carrier held far from the defect also add, goes into the error bar. One thing is added to their method. A host atom whose potential misses the far atoms' median by over 1.5 V, and five times their median miss, has usually changed its charge or its bonds. So it and its nearest neighbours aren't counted among the far atoms.

Each defect's orbitals are measured from the perfect supercell's highest filled level, 1.016 eV, after aligning the two cells' mean potentials. Those well inside its gap, which ends at 4.29 eV on this scale, are listed, with the last filled and first empty ones. That highest level isn't E_v, since the supercell's one k-point misses the true band edges. In the same functional those lie at 0.00 and 4.25 eV on this scale. Atoms are numbered as in each supercell.

An orbital spans 1/Σw² atoms, where w are its shares in the atoms' spheres. The perfect supercell's highest filled and lowest empty orbitals span 14.6 and 4.9. A carrier counts as gone to a band if its orbital spans over 40% as many atoms as that band's, and lies no more than 0.35 eV into the gap from it. If the orbital closely resembles the band's own, twice that depth is allowed. An orbital that spans at most 12 atoms, and is centred within 3.2 Å of the defect, always counts as the defect's own. So does one that is mostly on a single ion, or whose band's edge is itself a level of single ions.

### The defects, one by one

Each energy's error bar adds these in quadrature, in this order: its change with the second sampling of k, the charge times the scatter of the far atoms' potentials, and the energy that the optimiser still expected to gain, or that of the last three steps where a large force was left. The sum goes up to the next 0.01 eV, unless it's within 0.003 eV of the one below, and is never under 0.01 eV. In VASP's lines F is the free energy and E0 the energy without smearing, which is the one used, and the count of steps starts again whenever the program did. Each defect's first charges were guessed from its ions' nominal charges or valence electrons, and go up to three steps towards neutral or just past it. The cheaper defects at least got a further charge where the last was stable and wouldn't repel another carrier, or lost a carrier to a band, and some a second start where two charges had relaxed to different structures. Where a cation can lose or gain a lone pair, a charge two away from the nominal one was also started that way, though its carriers may have ended elsewhere, as its orbitals show. A transition level's error bar is found in the same way, from the difference of its two states' changes with k and from their other parts, over the change of charge.

The nominal charges, +3 for Cr, +3 for Ga, +6 for S and −2 for O, balance the formula and choose the charges and dopants that are tried. They needn't be the ions' real ones.

#### The Cr vacancy, on site Cr1

##### Charge +1

VASP printed this energy after each step of the relaxation, in eV, and then these last iterations.

```
   1 F= -.84990511E+03 E0= -.84990095E+03  d E =-.831270E-02  mag=     0.8592
   1 F= -.84755871E+03 E0= -.84755268E+03  d E =-.847559E+03  mag=     0.9582
   2 F= -.85287532E+03 E0= -.85287077E+03  d E =-.852875E+03  mag=     0.9980
   3 F= -.84718948E+03 E0= -.84718504E+03  d E =-.847189E+03  mag=     0.9875
   4 F= -.85393811E+03 E0= -.85393406E+03  d E =-.853938E+03  mag=     0.9973
   5 F= -.85275659E+03 E0= -.85275441E+03  d E =-.852757E+03  mag=     0.9924
   6 F= -.85439113E+03 E0= -.85438739E+03  d E =-.854391E+03  mag=     0.9998
   7 F= -.85387076E+03 E0= -.85386831E+03  d E =-.853871E+03  mag=     0.9995
   8 F= -.85453323E+03 E0= -.85453053E+03  d E =-.854533E+03  mag=     0.9987
   9 F= -.85450578E+03 E0= -.85450532E+03  d E =-.854506E+03  mag=     1.0000
  10 F= -.85460377E+03 E0= -.85460233E+03  d E =-.854604E+03  mag=     0.9991
  11 F= -.85461346E+03 E0= -.85461290E+03  d E =-.854613E+03  mag=     0.9995
  12 F= -.85459312E+03 E0= -.85459278E+03  d E =-.854593E+03  mag=     0.9983
  13 F= -.85465186E+03 E0= -.85465130E+03  d E =-.854652E+03  mag=     1.0005
  14 F= -.85461325E+03 E0= -.85461273E+03  d E =-.854613E+03  mag=     0.9999
  15 F= -.85466757E+03 E0= -.85466703E+03  d E =-.854668E+03  mag=     0.9997
  16 F= -.85464257E+03 E0= -.85464213E+03  d E =-.854643E+03  mag=     0.9995
  17 F= -.85467173E+03 E0= -.85467121E+03  d E =-.854672E+03  mag=     0.9998
  18 F= -.85466232E+03 E0= -.85466180E+03  d E =-.854662E+03  mag=     0.9999
  19 F= -.85467406E+03 E0= -.85467352E+03  d E =-.854674E+03  mag=     1.0000
  20 F= -.85465380E+03 E0= -.85465326E+03  d E =-.854654E+03  mag=     1.0000
  21 F= -.85467262E+03 E0= -.85467196E+03  d E =-.854673E+03  mag=     1.0001
  22 F= -.85467095E+03 E0= -.85467035E+03  d E =-.854671E+03  mag=     1.0000
  23 F= -.85467076E+03 E0= -.85467028E+03  d E =-.854671E+03  mag=     1.0000
  24 F= -.85466195E+03 E0= -.85466142E+03  d E =-.854662E+03  mag=     1.0002
   1 F= -.85466211E+03 E0= -.85466158E+03  d E =-.105888E-02  mag=     1.0000

       N       E                     dE             d eps       ncg     rms          rms(c)
DAV:   1    -0.854662159923E+03   -0.85466E+03   -0.42686E-04   800   0.110E-01    0.134E-01
DAV:   2    -0.854662087885E+03    0.72037E-04   -0.63360E-04   768   0.891E-02    0.140E-01
DAV:   3    -0.854662098318E+03   -0.10433E-04   -0.14825E-04   768   0.574E-02    0.605E-02
DAV:   4    -0.854662111684E+03   -0.13366E-04   -0.65371E-05   768   0.329E-02
   1 F= -.85466211E+03 E0= -.85466158E+03  d E =-.105888E-02  mag=     1.0000

  free  energy   TOTEN  =      -854.66211168 eV
  energy  without entropy=     -854.66105280  energy(sigma->0) =     -854.66158224
```

It started from the perfect crystal's positions, with the bonds round one or two ions bent to hold the extra charge, slightly shaken. In 26 steps F fell by 4.76 eV, E0 ended at −854.6616 eV, and the largest force ended at 0.300 eV/Å. The cell's moment is 1.00 μB, against 0.00 without the defect. The relaxation and the second sampling of k took 238 min of wall time on 16 CPU cores.

Its atoms are O 1 to 72, S 73 to 90, Cr 91 to 95 and Ga 96 to 101. These are the relaxed atoms nearest to the defect, and any others that moved far, with the moments that VASP found in their spheres.

| Atom | From the defect (Å) | Offset x, y, z (Å) | Moved (Å) | Moment (μB) |
|---|---|---|---|---|
| O64 | 1.90 | 1.44 −0.45 1.16 | 0.18 | 0.42 |
| O66 | 1.97 | −0.12 1.58 1.17 | 0.11 | 0.32 |
| O65 | 2.04 | −1.35 −0.98 1.17 | 0.09 | 0.17 |
| O46 | 2.04 | 0.14 −1.69 −1.14 | 0.11 | 0.04 |
| O24 | 2.07 | 1.37 0.94 −1.22 | 0.12 | 0.29 |
| O47 | 2.11 | −1.55 0.73 −1.23 | 0.15 | 0.22 |
| S89 | 3.13 | −1.13 1.97 2.15 | 0.07 | −0.02 |
| S78 | 3.17 | −1.18 −2.00 2.16 | 0.02 | −0.02 |
| S88 | 3.20 | 2.32 0.09 2.21 | 0.12 | −0.03 |
| S79 | 3.23 | 1.13 −2.63 −1.50 | 0.06 | −0.01 |
| S74 | 3.23 | 1.68 2.33 −1.48 | 0.02 | −0.02 |
| S81 | 3.26 | −2.89 0.29 −1.50 | 0.02 | −0.02 |
| O53 | 3.49 | −2.51 1.68 1.75 | 0.05 | 0.04 |
| O4 | 3.54 | −0.20 −3.07 1.75 | 0.05 | 0.06 |

VASP's levels round the last filled one were these, in eV.

```
 spin component 1
 k-point     1 :       0.2300   -0.2300    0.2920
  band No.  band energies     occupation
    339       0.5532      1.00000
    340       0.5704      1.00000
    341       0.6064      1.00000
    342       0.6411      1.00000
    343       0.6920      1.00000
    344       0.7477      1.00000
    345       4.0122      0.00000
    346       4.7443      0.00000
    347       4.7665      0.00000
    348       4.9560      0.00000
    349       5.0297      0.00000
    350       5.0468      0.00000
 spin component 2
 k-point     1 :       0.2300   -0.2300    0.2920
  band No.  band energies     occupation
    338       0.6621      1.00000
    339       0.6831      1.00000
    340       0.7057      1.00000
    341       0.7380      1.00000
    342       0.7710      1.00000
    343       0.9278      0.98520
    344       0.9893      0.01480
    345       1.0821      0.00000
    346       1.3226      0.00000
    347       1.3845      0.00000
    348       4.0459      0.00000
    349       4.3723      0.00000
```

The mean potential at the atoms differs from the perfect cell's so that +0.324 eV is added to each, and the perfect cell's highest filled level, 1.016 eV, is taken away. The shares are from VASP's projections on the atoms.

| Spin | Band | Level (eV) | Filling | Atoms spanned | Largest shares |
|---|---|---|---|---|---|
| up | 344 | 0.06 | 1.00 | 6.2 | Cr91 37%, O22 8%, O42 6% |
| up | 345 | 3.32 | 0.00 | 1.3 | Cr92 88%, O60 3% |
| up | 346 | 4.05 | 0.00 | 1.4 | Cr92 86%, Cr91 3% |
| up | 347 | 4.07 | 0.00 | 1.3 | Cr92 88% |
| down | 343 | 0.24 | 0.99 | 16.4 | O47 12%, O24 10%, Cr95 9% |
| down | 344 | 0.30 | 0.01 | 7.8 | O24 27%, O11 15%, O19 10% |
| down | 345 | 0.39 | 0.00 | 12.2 | O47 15%, O65 13%, O44 12% |
| down | 346 | 0.63 | 0.00 | 7.9 | Cr92 21%, O64 20%, O66 14% |
| down | 347 | 0.69 | 0.00 | 6.1 | Cr92 34%, O64 16%, O60 7% |
| down | 348 | 3.35 | 0.00 | 1.9 | Cr92 72%, O60 6%, O58 5% |
| down | 349 | 3.68 | 0.00 | 1.8 | Cr92 75%, O59 6%, O5 5% |

The orbital that holds the hole, or part of it, spans 7.8 atoms and lies near the valence band's edge, so the hole has gone to the band. From this start the defect doesn't localise that carrier, so this isn't counted as a charge state of its own. The carrier is taken as free, which leaves out any weaker binding.

##### Charge 0

VASP printed this energy after each step of the relaxation, in eV, and then these last iterations.

```
   1 F= -.85041054E+03 E0= -.85041054E+03  d E =-.544063E-51  mag=    -0.0007
   1 F= -.84830243E+03 E0= -.84830243E+03  d E =-.848302E+03  mag=    -0.0000
   2 F= -.85231338E+03 E0= -.85231338E+03  d E =-.852313E+03  mag=     0.0036
   3 F= -.85026970E+03 E0= -.85026426E+03  d E =-.850270E+03  mag=     0.0000
   4 F= -.85314520E+03 E0= -.85314520E+03  d E =-.853145E+03  mag=    -0.0005
   5 F= -.85224694E+03 E0= -.85224694E+03  d E =-.852247E+03  mag=    -0.0007
   6 F= -.85345580E+03 E0= -.85345580E+03  d E =-.853456E+03  mag=    -0.0001
   7 F= -.85312270E+03 E0= -.85312270E+03  d E =-.853123E+03  mag=    -0.0010
   8 F= -.85356693E+03 E0= -.85356693E+03  d E =-.853567E+03  mag=     0.0002
   9 F= -.85347776E+03 E0= -.85347776E+03  d E =-.853478E+03  mag=     0.0005
  10 F= -.85360733E+03 E0= -.85360733E+03  d E =-.853607E+03  mag=    -0.0008
  11 F= -.85353930E+03 E0= -.85353930E+03  d E =-.853539E+03  mag=    -0.0002
  12 F= -.85362017E+03 E0= -.85362017E+03  d E =-.853620E+03  mag=     0.0000
  13 F= -.85360047E+03 E0= -.85360047E+03  d E =-.853600E+03  mag=    -0.0003
  14 F= -.85361909E+03 E0= -.85361909E+03  d E =-.853619E+03  mag=     0.0001
  15 F= -.85357342E+03 E0= -.85357342E+03  d E =-.853573E+03  mag=     0.0004
  16 F= -.85361989E+03 E0= -.85361989E+03  d E =-.853620E+03  mag=     0.0001
  17 F= -.85360837E+03 E0= -.85360837E+03  d E =-.853608E+03  mag=    -0.0004
  18 F= -.85361675E+03 E0= -.85361675E+03  d E =-.853617E+03  mag=     0.0003
  19 F= -.85359716E+03 E0= -.85359716E+03  d E =-.853597E+03  mag=     0.0000
   1 F= -.85359724E+03 E0= -.85359724E+03  d E =-.734733E-14  mag=     0.0000
   1 F= -.85361994E+03 E0= -.85361994E+03  d E =-.368373E-12  mag=     0.0000

       N       E                     dE             d eps       ncg     rms          rms(c)
...
DAV:   8    -0.853619591424E+03    0.19547E-02   -0.32006E-02  2528   0.617E-01    0.623E-01
DAV:   9    -0.853619044607E+03    0.54682E-03   -0.91498E-03  1904   0.366E-01    0.450E-01
DAV:  10    -0.853619356481E+03   -0.31187E-03   -0.32881E-03  2016   0.312E-01    0.241E-01
DAV:  11    -0.853619581828E+03   -0.22535E-03   -0.25306E-03  1752   0.183E-01    0.185E-01
DAV:  12    -0.853619856062E+03   -0.27423E-03   -0.11176E-03  1224   0.114E-01    0.160E-01
DAV:  13    -0.853619941300E+03   -0.85238E-04   -0.23262E-04   816   0.801E-02
   1 F= -.85361994E+03 E0= -.85361994E+03  d E =-.368373E-12  mag=     0.0000

  free  energy   TOTEN  =      -853.61994130 eV
  energy  without entropy=     -853.61994130  energy(sigma->0) =     -853.61994130
```

It has 3 holes more than the nominal charges would give. It started from PET-MAD's structure, with the bonds round one or two ions bent to hold the extra charge, slightly shaken. In 22 steps F fell by 3.21 eV, E0 ended at −853.6199 eV, and the largest force ended at 0.240 eV/Å. The cell's moment is 0.00 μB, against 0.00 without the defect. The relaxation and the second sampling of k took 77 min of wall time on 16 CPU cores.

Its atoms are O 1 to 72, S 73 to 90, Cr 91 to 95 and Ga 96 to 101. These are the relaxed atoms nearest to the defect, and any others that moved far, with the moments that VASP found in their spheres.

| Atom | From the defect (Å) | Offset x, y, z (Å) | Moved (Å) | Moment (μB) |
|---|---|---|---|---|
| O66 | 2.01 | −0.20 1.64 1.14 | 0.05 | 0.12 |
| O64 | 2.01 | 1.49 −0.67 1.17 | 0.08 | 0.09 |
| O65 | 2.03 | −1.36 −0.99 1.14 | 0.08 | 0.12 |
| O46 | 2.09 | 0.11 −1.68 −1.23 | 0.15 | 0.03 |
| O24 | 2.11 | 1.42 0.99 −1.20 | 0.14 | 0.04 |
| O47 | 2.14 | −1.55 0.76 −1.27 | 0.19 | 0.04 |
| S88 | 3.15 | 2.32 −0.03 2.13 | 0.03 | −0.01 |
| S78 | 3.16 | −1.21 −1.98 2.15 | 0.05 | −0.02 |
| S89 | 3.16 | −1.12 2.03 2.15 | 0.04 | −0.01 |
| S79 | 3.24 | 1.12 −2.61 −1.54 | 0.08 | −0.01 |
| S81 | 3.26 | −2.87 0.31 −1.52 | 0.04 | −0.01 |
| S74 | 3.28 | 1.72 2.32 −1.56 | 0.08 | −0.01 |
| O54 | 3.50 | 2.74 1.37 1.69 | 0.11 | 0.12 |
| O4 | 3.53 | −0.21 −3.05 1.75 | 0.05 | 0.12 |

VASP's levels round the last filled one were these, in eV.

```
 spin component 1
 k-point     1 :       0.2300   -0.2300    0.2920
  band No.  band energies     occupation
    339       0.6655      1.00000
    340       0.6871      1.00000
    341       0.7208      1.00000
    342       0.7464      1.00000
    343       0.8064      1.00000
    344       0.8135      1.00000
    345       4.4465      0.00000
    346       4.4602      0.00000
    347       4.6172      0.00000
    348       4.8551      0.00000
    349       4.8673      0.00000
    350       4.9094      0.00000
 spin component 2
 k-point     1 :       0.2300   -0.2300    0.2920
  band No.  band energies     occupation
    339       0.7757      1.00000
    340       0.8246      1.00000
    341       0.8725      1.00000
    342       0.9087      1.00000
    343       0.9891      1.00000
    344       1.0278      1.00000
    345       1.2256      0.00000
    346       1.3315      0.00000
    347       1.3882      0.00000
    348       4.2226      0.00000
    349       4.2687      0.00000
    350       4.2795      0.00000
```

The mean potential at the atoms differs from the perfect cell's so that +0.298 eV is added to each, and the perfect cell's highest filled level, 1.016 eV, is taken away. The shares are from VASP's projections on the atoms.

| Spin | Band | Level (eV) | Filling | Atoms spanned | Largest shares |
|---|---|---|---|---|---|
| up | 344 | 0.10 | 1.00 | 12.5 | O64 17%, O66 12%, O63 10% |
| up | 345 | 3.73 | 0.00 | 2.5 | Cr92 53%, Cr93 35% |
| up | 346 | 3.74 | 0.00 | 2.5 | Cr93 53%, Cr92 35% |
| up | 347 | 3.90 | 0.00 | 1.3 | Cr95 86% |
| up | 348 | 4.14 | 0.00 | 2.8 | Cr91 58%, Cr94 9%, Cr93 7% |
| up | 349 | 4.15 | 0.00 | 3.4 | Cr91 51%, Cr94 13%, Cr92 9% |
| down | 340 | 0.11 | 1.00 | 14.6 | O65 14%, O47 12%, O66 11% |
| down | 341 | 0.15 | 1.00 | 14.9 | O24 13%, O64 13%, O19 9% |
| down | 342 | 0.19 | 1.00 | 15.1 | O46 16%, O45 11%, O65 10% |
| down | 343 | 0.27 | 1.00 | 12.1 | O64 18%, O24 11%, O63 10% |
| down | 344 | 0.31 | 1.00 | 13.9 | O65 12%, O66 11%, O47 11% |
| down | 345 | 0.51 | 0.00 | 9.4 | Cr95 25%, Cr92 14%, O53 7% |
| down | 346 | 0.61 | 0.00 | 9.7 | Cr92 24%, Cr95 13%, O65 9% |
| down | 347 | 0.67 | 0.00 | 6.3 | Cr93 35%, O54 12%, O64 9% |
| down | 348 | 3.51 | 0.00 | 2.7 | Cr92 60%, Cr93 10%, O60 4% |
| down | 349 | 3.55 | 0.00 | 2.7 | Cr95 59%, Cr93 14%, O34 4% |
| down | 350 | 3.56 | 0.00 | 3.5 | Cr93 50%, Cr92 13%, Cr95 11% |

E_defect − E_perfect = −853.6199 − (−879.4062) = 25.786 eV.

With the second sampling of k the same atoms gave this.

```
   1 F= -.85360732E+03 E0= -.85360732E+03  d E =-.632333E-10  mag=     0.0000
```

There the difference is −853.6073 − (−879.3909) = 25.784 eV. The error bar is √(0.003² + 0.006²), which is rounded to 0.01 eV.

Against the pure elements, with E_F = 0, E_f = 25.786 + (−12.004) = 13.78 ± 0.01 eV. It becomes 13.78 + (−9.06) = 4.73 eV when O-rich and 13.78 + (−5.08) = 8.71 eV when O-poor.

##### Charge −1

VASP printed this energy after each step of the relaxation, in eV, and then these last iterations.

```
   1 F= -.84903494E+03 E0= -.84903353E+03  d E =-.283091E-02  mag=    -1.0000
   1 F= -.84802841E+03 E0= -.84802766E+03  d E =-.848028E+03  mag=    -1.0000
   2 F= -.85114759E+03 E0= -.85114575E+03  d E =-.851148E+03  mag=    -1.0000
   3 F= -.84998887E+03 E0= -.84998690E+03  d E =-.849989E+03  mag=    -1.0000
   4 F= -.85194741E+03 E0= -.85194497E+03  d E =-.851947E+03  mag=    -1.0000
   5 F= -.85027295E+03 E0= -.85027295E+03  d E =-.850273E+03  mag=    -1.0000
   6 F= -.85234472E+03 E0= -.85234411E+03  d E =-.852345E+03  mag=    -1.0000
   7 F= -.85139868E+03 E0= -.85139867E+03  d E =-.851399E+03  mag=    -1.0000
   8 F= -.85246956E+03 E0= -.85246948E+03  d E =-.852470E+03  mag=    -1.0000
   9 F= -.85206822E+03 E0= -.85206822E+03  d E =-.852068E+03  mag=    -1.0000
  10 F= -.85251787E+03 E0= -.85251783E+03  d E =-.852518E+03  mag=    -1.0000
  11 F= -.85238810E+03 E0= -.85238809E+03  d E =-.852388E+03  mag=    -1.0000
  12 F= -.85251067E+03 E0= -.85251067E+03  d E =-.852511E+03  mag=    -1.0000
  13 F= -.85246059E+03 E0= -.85246059E+03  d E =-.852461E+03  mag=    -1.0000
  14 F= -.85253703E+03 E0= -.85253703E+03  d E =-.852537E+03  mag=    -1.0000
  15 F= -.85245461E+03 E0= -.85245460E+03  d E =-.852455E+03  mag=    -1.0000
  16 F= -.85254707E+03 E0= -.85254707E+03  d E =-.852547E+03  mag=    -1.0000
  17 F= -.85248150E+03 E0= -.85248149E+03  d E =-.852482E+03  mag=    -1.0000
  18 F= -.85254245E+03 E0= -.85254245E+03  d E =-.852542E+03  mag=    -1.0000
  19 F= -.85249693E+03 E0= -.85249692E+03  d E =-.852497E+03  mag=    -1.0000
  20 F= -.85254175E+03 E0= -.85254174E+03  d E =-.852542E+03  mag=    -1.0000
  21 F= -.85252157E+03 E0= -.85252156E+03  d E =-.852522E+03  mag=    -1.0000
  22 F= -.85253830E+03 E0= -.85253829E+03  d E =-.852538E+03  mag=    -1.0000
  23 F= -.85252857E+03 E0= -.85252855E+03  d E =-.852529E+03  mag=    -1.0000
   1 F= -.85252968E+03 E0= -.85252966E+03  d E =-.388641E-04  mag=    -1.0000
   1 F= -.85254980E+03 E0= -.85254979E+03  d E =-.229057E-04  mag=    -1.0000

       N       E                     dE             d eps       ncg     rms          rms(c)
DAV:   1    -0.852549820540E+03   -0.85255E+03   -0.25524E-03   856   0.103E-01    0.234E-01
DAV:   2    -0.852549824794E+03   -0.42544E-05   -0.29012E-04   768   0.951E-02    0.227E-01
DAV:   3    -0.852549803763E+03    0.21031E-04   -0.13347E-04   768   0.484E-02
   1 F= -.85254980E+03 E0= -.85254979E+03  d E =-.229057E-04  mag=    -1.0000

  free  energy   TOTEN  =      -852.54980376 eV
  energy  without entropy=     -852.54978086  energy(sigma->0) =     -852.54979231
```

It has 2 holes more than the nominal charges would give. It started from the perfect crystal's positions, with the bonds round one or two ions bent to hold the extra charge, slightly shaken. In 26 steps F fell by 3.51 eV, E0 ended at −852.5498 eV, and the largest force ended at 0.330 eV/Å. The cell's moment is −1.00 μB, against 0.00 without the defect. The relaxation and the second sampling of k took 194 min of wall time on 16 CPU cores.

Its atoms are O 1 to 72, S 73 to 90, Cr 91 to 95 and Ga 96 to 101. These are the relaxed atoms nearest to the defect, and any others that moved far, with the moments that VASP found in their spheres.

| Atom | From the defect (Å) | Offset x, y, z (Å) | Moved (Å) | Moment (μB) |
|---|---|---|---|---|
| O66 | 1.97 | −0.21 1.55 1.19 | 0.09 | 0.23 |
| O64 | 2.01 | 1.45 −0.70 1.21 | 0.13 | 0.19 |
| O65 | 2.04 | −1.37 −0.95 1.18 | 0.12 | 0.25 |
| O24 | 2.12 | 1.44 0.97 −1.21 | 0.17 | 0.03 |
| O46 | 2.12 | 0.10 −1.71 −1.25 | 0.19 | 0.03 |
| O47 | 2.14 | −1.55 0.78 −1.26 | 0.21 | 0.05 |
| S88 | 3.13 | 2.29 0.00 2.14 | 0.06 | −0.02 |
| S78 | 3.17 | −1.17 −1.99 2.18 | 0.04 | −0.02 |
| S89 | 3.17 | −1.16 1.97 2.20 | 0.07 | −0.02 |
| S79 | 3.25 | 1.14 −2.63 −1.53 | 0.06 | −0.01 |
| S81 | 3.26 | −2.87 0.33 −1.51 | 0.05 | −0.01 |
| S74 | 3.27 | 1.73 2.31 −1.55 | 0.08 | −0.01 |
| O54 | 3.45 | 2.69 1.35 1.69 | 0.12 | 0.07 |
| O4 | 3.52 | −0.21 −3.03 1.78 | 0.03 | 0.04 |

VASP's levels round the last filled one were these, in eV.

```
 spin component 1
 k-point     1 :       0.2300   -0.2300    0.2920
  band No.  band energies     occupation
    339       0.7041      1.00000
    340       0.7765      1.00000
    341       0.8430      1.00000
    342       0.8648      1.00000
    343       0.8885      1.00000
    344       0.9239      1.00000
    345       4.9269      0.00000
    346       4.9396      0.00000
    347       4.9540      0.00000
    348       4.9711      0.00000
    349       5.7023      0.00000
    350       5.7687      0.00000
 spin component 2
 k-point     1 :       0.2300   -0.2300    0.2920
  band No.  band energies     occupation
    340       0.9021      1.00000
    341       0.9495      1.00000
    342       0.9848      1.00000
    343       1.0431      1.00000
    344       1.0882      1.00000
    345       1.1266      0.99979
    346       1.2262      0.00021
    347       1.2731      0.00000
    348       4.9135      0.00000
    349       4.9714      0.00000
    350       4.9995      0.00000
    351       5.0278      0.00000
```

The mean potential at the atoms differs from the perfect cell's so that +0.225 eV is added to each, and the perfect cell's highest filled level, 1.016 eV, is taken away. The shares are from VASP's projections on the atoms.

| Spin | Band | Level (eV) | Filling | Atoms spanned | Largest shares |
|---|---|---|---|---|---|
| up | 344 | 0.13 | 1.00 | 4.8 | O46 38%, O45 19%, O60 15% |
| up | 345 | 4.14 | 0.00 | 3.1 | Cr91 45%, Cr94 34% |
| up | 346 | 4.15 | 0.00 | 3 | Cr91 49%, Cr94 29% |
| up | 347 | 4.16 | 0.00 | 3.2 | Cr91 41%, Cr94 39% |
| up | 348 | 4.18 | 0.00 | 2.7 | Cr94 56%, Cr91 23%, O18 3% |
| down | 340 | 0.11 | 1.00 | 21.9 | O65 9%, Cr95 9%, Cr92 7% |
| down | 341 | 0.16 | 1.00 | 10.3 | O24 19%, O47 17%, O11 9% |
| down | 342 | 0.19 | 1.00 | 9.1 | O46 24%, O24 14%, O60 10% |
| down | 343 | 0.25 | 1.00 | 9.3 | O47 23%, O44 14%, O34 12% |
| down | 344 | 0.30 | 1.00 | 9.3 | O24 22%, O19 15%, O11 12% |
| down | 345 | 0.34 | 1.00 | 7.3 | O46 27%, O45 17%, O60 16% |
| down | 346 | 0.44 | 0.00 | 13.4 | O64 18%, Cr93 11%, O63 10% |
| down | 347 | 0.48 | 0.00 | 8.6 | O65 20%, O66 20%, O38 12% |
| down | 348 | 4.12 | 0.00 | 1.9 | Cr93 71%, O12 4%, Cr95 4% |
| down | 349 | 4.18 | 0.00 | 3.3 | Cr95 52%, Cr93 15%, Cr92 11% |

VASP's potentials at the atoms were these, in eV.

```
       1 -77.1188       2 -77.1743       3 -77.1787       4 -77.1517       5 -77.0903
       6 -77.1327       7 -77.1159       8 -76.6265       9 -76.6029      10 -77.1438
      11 -76.8464      12 -77.1794      13 -77.1021      14 -77.1253      15 -77.1868
      16 -77.2425      17 -77.2270      18 -77.1842      19 -76.7954      20 -77.1976
      21 -77.1893      22 -77.0639      23 -77.0776      24 -75.6000      25 -77.2042
      26 -77.1937      27 -77.1655      28 -77.1712      29 -77.1317      30 -77.0739
      31 -76.6745      32 -77.1374      33 -77.1000      34 -76.8736      35 -77.1867
      36 -77.1201      37 -77.1497      38 -77.3948      39 -77.1029      40 -77.1731
      41 -77.1681      42 -77.1690      43 -77.2109      44 -76.9485      45 -76.7766
      46 -75.5771      47 -75.7275      48 -77.1750      49 -77.1523      50 -76.9767
      51 -76.9825      52 -77.0784      53 -77.0978      54 -77.2197      55 -77.0187
      56 -77.0294      57 -77.1307      58 -77.1352      59 -77.1716      60 -76.7512
      61 -77.2665      62 -77.1364      63 -77.1768      64 -76.4604      65 -76.6727
      66 -76.5355      67 -77.2461      68 -77.1671      69 -77.1882      70 -77.1770
      71 -77.1119      72 -77.1552      73 -96.9571      74 -96.1285      75 -96.9854
      76 -97.0418      77 -96.9963      78 -96.7127      79 -96.1218      80 -97.0231
      81 -96.2236      82 -97.0004      83 -97.0177      84 -97.0409      85 -97.0211
      86 -97.0284      87 -96.9581      88 -96.5978      89 -96.6243      90 -96.9946
      91-159.7647      92-159.7910      93-159.9580      94-159.7698      95-159.7759
      96 -72.4119      97 -72.4766      98 -72.4616      99 -72.4822     100 -72.4269
     101 -72.3278
```

The point-charge model gives +0.295 eV for the images. Beyond 4.33 Å the 74 far atoms' potentials differ from the model's by +0.250 V, with a scatter of 0.088 V. So E_corr = 0.295 − (−1)(0.250) = +0.545 eV.

E_defect − E_perfect = −852.5498 − (−879.4062) = 26.856 eV.

With the second sampling of k the same atoms gave this.

```
   1 F= -.85252913E+03 E0= -.85252902E+03  d E =-.218628E-03  mag=    -1.0000
```

There the difference is −852.5290 − (−879.3909) = 26.862 eV. The error bar is √(0.005² + 0.088² + 0.006²), which is rounded to 0.09 eV.

Against the pure elements, with E_F = 0, E_f = 26.856 + (0.545) + (−12.004) + (−1)(1.018) = 14.38 ± 0.09 eV. It becomes 14.38 + (−9.06) = 5.32 eV when O-rich and 14.38 + (−5.08) = 9.30 eV when O-poor.

##### Charge −2

VASP printed this energy after each step of the relaxation, in eV, and then these last iterations.

```
   1 F= -.84842882E+03 E0= -.84842881E+03  d E =-.263009E-04  mag=    -2.0016
   1 F= -.84845583E+03 E0= -.84845104E+03  d E =-.848456E+03  mag=    -1.9985
   2 F= -.84829640E+03 E0= -.84829253E+03  d E =-.848296E+03  mag=    -1.9996
   1 F= -.85051375E+03 E0= -.85050869E+03  d E =-.101338E-01  mag=    -1.9988
   1 F= -.84865252E+03 E0= -.84865101E+03  d E =-.301378E-02  mag=    -2.0028
   1 F= -.85100610E+03 E0= -.85100078E+03  d E =-.106467E-01  mag=    -2.0002
   1 F= -.85037813E+03 E0= -.85037301E+03  d E =-.102500E-01  mag=    -2.0002
   1 F= -.85111880E+03 E0= -.85111337E+03  d E =-.108621E-01  mag=    -1.9977
   1 F= -.85102235E+03 E0= -.85101705E+03  d E =-.106093E-01  mag=    -1.9999
   1 F= -.85121078E+03 E0= -.85120532E+03  d E =-.109124E-01  mag=    -2.0000
   1 F= -.85113556E+03 E0= -.85113053E+03  d E =-.100629E-01  mag=    -2.0000
   1 F= -.85124811E+03 E0= -.85124284E+03  d E =-.105335E-01  mag=    -1.9997
   1 F= -.85118534E+03 E0= -.85118028E+03  d E =-.101125E-01  mag=    -2.0000
   1 F= -.85126416E+03 E0= -.85125901E+03  d E =-.102871E-01  mag=    -2.0000
   1 F= -.85124355E+03 E0= -.85123857E+03  d E =-.995659E-02  mag=    -2.0000
   1 F= -.85126658E+03 E0= -.85126138E+03  d E =-.104163E-01  mag=    -2.0000
   1 F= -.85125891E+03 E0= -.85125368E+03  d E =-.104620E-01  mag=    -2.0000
   1 F= -.85126649E+03 E0= -.85126133E+03  d E =-.103192E-01  mag=    -2.0000
   1 F= -.85125016E+03 E0= -.85124503E+03  d E =-.102522E-01  mag=    -2.0000
   1 F= -.85126834E+03 E0= -.85126331E+03  d E =-.100571E-01  mag=    -2.0000
   1 F= -.85123449E+03 E0= -.85122951E+03  d E =-.995815E-02  mag=    -2.0000
   1 F= -.85126831E+03 E0= -.85126323E+03  d E =-.101576E-01  mag=    -2.0000

       N       E                     dE             d eps       ncg     rms          rms(c)
...
DAV:  14    -0.851268716370E+03    0.41107E-03   -0.10951E-02  2168   0.262E-01    0.476E-01
DAV:  15    -0.851269126705E+03   -0.41034E-03   -0.25484E-03  1528   0.145E-01    0.423E-01
DAV:  16    -0.851268602655E+03    0.52405E-03   -0.26602E-04   816   0.109E-01    0.442E-01
DAV:  17    -0.851267978787E+03    0.62387E-03   -0.46765E-03  1360   0.183E-01    0.233E-01
DAV:  18    -0.851268388873E+03   -0.41009E-03   -0.13776E-03  1256   0.131E-01    0.179E-01
DAV:  19    -0.851268305046E+03    0.83826E-04   -0.45809E-04   816   0.721E-02
   1 F= -.85126831E+03 E0= -.85126323E+03  d E =-.101576E-01  mag=    -2.0000

  free  energy   TOTEN  =      -851.26830505 eV
  energy  without entropy=     -851.25814749  energy(sigma->0) =     -851.26322627
```

It has 1 hole more than the nominal charges would give. It started from the perfect crystal's positions, with the bonds round one or two ions bent to hold the extra charge, slightly shaken. In 22 steps F fell by 2.84 eV, E0 ended at −851.2632 eV, and the largest force ended at 0.248 eV/Å. The cell's moment is −2.00 μB, against 0.00 without the defect. The relaxation and the second sampling of k took 132 min of wall time on 16 CPU cores.

Its atoms are O 1 to 72, S 73 to 90, Cr 91 to 95 and Ga 96 to 101. These are the relaxed atoms nearest to the defect, and any others that moved far, with the moments that VASP found in their spheres.

| Atom | From the defect (Å) | Offset x, y, z (Å) | Moved (Å) | Moment (μB) |
|---|---|---|---|---|
| O66 | 2.01 | −0.20 1.60 1.19 | 0.08 | 0.13 |
| O64 | 2.01 | 1.47 −0.69 1.20 | 0.11 | 0.10 |
| O65 | 2.05 | −1.39 −0.97 1.16 | 0.12 | 0.13 |
| O24 | 2.10 | 1.43 0.98 −1.19 | 0.15 | 0.01 |
| O46 | 2.14 | 0.09 −1.71 −1.28 | 0.21 | 0.00 |
| O47 | 2.15 | −1.55 0.77 −1.26 | 0.21 | 0.02 |
| S88 | 3.13 | 2.30 −0.01 2.13 | 0.05 | −0.01 |
| S78 | 3.16 | −1.19 −1.98 2.15 | 0.04 | −0.01 |
| S89 | 3.19 | −1.14 2.01 2.20 | 0.05 | −0.01 |
| S81 | 3.25 | −2.87 0.32 −1.49 | 0.03 | −0.01 |
| S79 | 3.26 | 1.12 −2.63 −1.56 | 0.09 | 0.00 |
| S74 | 3.27 | 1.73 2.31 −1.55 | 0.08 | −0.01 |
| O54 | 3.47 | 2.70 1.36 1.70 | 0.11 | 0.05 |
| O4 | 3.52 | −0.21 −3.03 1.79 | 0.02 | 0.02 |

VASP's levels round the last filled one were these, in eV.

```
 spin component 1
 k-point     1 :       0.2300   -0.2300    0.2920
  band No.  band energies     occupation
    339       0.9078      1.00000
    340       0.9614      1.00000
    341       0.9962      1.00000
    342       1.0270      1.00000
    343       1.0639      1.00000
    344       1.1066      1.00000
    345       4.8390      0.00000
    346       4.8621      0.00000
    347       4.8822      0.00000
    348       4.8971      0.00000
    349       5.9334      0.00000
    350       5.9453      0.00000
 spin component 2
 k-point     1 :       0.2300   -0.2300    0.2920
  band No.  band energies     occupation
    341       1.0553      1.00000
    342       1.1123      1.00000
    343       1.1440      1.00000
    344       1.1720      1.00000
    345       1.1907      1.00000
    346       1.3409      0.67673
    347       1.3539      0.32327
    348       5.0417      0.00000
    349       5.0675      0.00000
    350       5.1021      0.00000
    351       5.1124      0.00000
    352       5.1508      0.00000
```

The mean potential at the atoms differs from the perfect cell's so that +0.178 eV is added to each, and the perfect cell's highest filled level, 1.016 eV, is taken away. The shares are from VASP's projections on the atoms.

| Spin | Band | Level (eV) | Filling | Atoms spanned | Largest shares |
|---|---|---|---|---|---|
| up | 340 | 0.12 | 1.00 | 10.7 | O47 19%, O46 17%, O31 9% |
| up | 341 | 0.16 | 1.00 | 12.9 | O47 17%, O24 12%, O44 10% |
| up | 342 | 0.19 | 1.00 | 12 | O24 21%, O9 10%, O47 10% |
| up | 343 | 0.23 | 1.00 | 5.8 | O24 34%, O19 18%, O11 12% |
| up | 344 | 0.27 | 1.00 | 5.7 | O46 34%, O45 18%, O60 14% |
| up | 345 | 4.00 | 0.00 | 1.8 | Cr94 74%, Cr91 5%, O17 4% |
| up | 346 | 4.02 | 0.00 | 3.2 | Cr94 42%, Cr91 37% |
| up | 347 | 4.04 | 0.00 | 2.9 | Cr91 52%, Cr94 28%, O40 3% |
| up | 348 | 4.06 | 0.00 | 2.3 | Cr91 64%, Cr94 15%, O42 3% |
| down | 341 | 0.22 | 1.00 | 19.8 | O64 10%, O46 10%, O24 8% |
| down | 342 | 0.27 | 1.00 | 16.8 | O24 14%, O9 8%, O46 7% |
| down | 343 | 0.31 | 1.00 | 18.1 | O47 12%, O66 8%, O46 8% |
| down | 344 | 0.33 | 1.00 | 14.8 | O46 16%, O45 10%, O60 8% |
| down | 345 | 0.35 | 1.00 | 12.1 | O24 18%, O46 11%, O19 11% |
| down | 346 | 0.50 | 0.68 | 11.6 | O64 18%, O65 14%, O63 9% |
| down | 347 | 0.52 | 0.32 | 12 | O66 18%, O65 13%, O61 9% |

Some of these orbitals are only partly filled, so a further distortion or another spin state could lower the energy.

VASP's potentials at the atoms were these, in eV.

```
       1 -76.7851       2 -77.2531       3 -77.2699       4 -76.7669       5 -77.1843
       6 -77.1887       7 -77.1857       8 -76.6305       9 -76.4474      10 -77.1766
      11 -76.6363      12 -77.2137      13 -77.1746      14 -77.1880      15 -77.2398
      16 -77.2903      17 -77.3158      18 -77.2850      19 -76.6405      20 -77.2547
      21 -77.2066      22 -77.1314      23 -77.1652      24 -75.4081      25 -77.3555
      26 -77.2453      27 -77.2574      28 -77.2408      29 -77.1524      30 -77.0980
      31 -76.6447      32 -77.1781      33 -77.1781      34 -76.7129      35 -77.2215
      36 -77.1247      37 -77.2024      38 -76.9183      39 -77.1212      40 -77.2432
      41 -77.2444      42 -77.2509      43 -77.2308      44 -76.7682      45 -76.6632
      46 -75.4038      47 -75.5427      48 -77.2461      49 -77.1921      50 -76.7258
      51 -76.7645      52 -77.1233      53 -76.8183      54 -76.8421      55 -77.0040
      56 -76.9863      57 -77.1942      58 -77.1512      59 -77.1679      60 -76.6060
      61 -76.9623      62 -77.2447      63 -76.7786      64 -75.8788      65 -76.0150
      66 -75.9763      67 -77.2657      68 -77.1963      69 -77.2591      70 -77.2393
      71 -77.1995      72 -77.2131      73 -96.9814      74 -95.9953      75 -97.0631
      76 -97.1108      77 -97.0910      78 -96.3204      79 -96.0537      80 -97.0863
      81 -96.1297      82 -97.0507      83 -97.0940      84 -97.1508      85 -97.0902
      86 -97.0720      87 -96.9973      88 -96.2618      89 -96.3372      90 -97.0631
      91-159.8309      92-159.6180      93-159.6889      94-159.8628      95-159.6664
      96 -72.3958      97 -72.5849      98 -72.4301      99 -72.5616     100 -72.4193
     101 -72.2050
```

The point-charge model gives +1.180 eV for the images. Beyond 4.33 Å the 76 far atoms' potentials differ from the model's by +0.180 V, with a scatter of 0.095 V. So E_corr = 1.180 − (−2)(0.180) = +1.540 eV.

E_defect − E_perfect = −851.2632 − (−879.4062) = 28.143 eV.

With the second sampling of k the same atoms gave this.

```
   1 F= -.85125230E+03 E0= -.85124731E+03  d E =-.996686E-02  mag=    -1.9997
```

There the difference is −851.2473 − (−879.3909) = 28.144 eV. The error bar is √(0.001² + 0.189² + 0.006²), which is rounded to 0.19 eV.

Against the pure elements, with E_F = 0, E_f = 28.143 + (1.540) + (−12.004) + (−2)(1.018) = 15.64 ± 0.19 eV. It becomes 15.64 + (−9.06) = 6.59 eV when O-rich and 15.64 + (−5.08) = 10.57 eV when O-poor.

##### Charge −3

VASP printed this energy after each step of the relaxation, in eV, and then these last iterations.

```
   1 F= -.84714991E+03 E0= -.84714991E+03  d E =-.316706E-34  mag=    -3.0000
   1 F= -.84177578E+03 E0= -.84177578E+03  d E =-.841776E+03  mag=    -1.0056
   2 F= -.84746684E+03 E0= -.84746684E+03  d E =-.847467E+03  mag=    -1.0004
   3 F= -.84674438E+03 E0= -.84674438E+03  d E =-.846744E+03  mag=    -1.0008
   4 F= -.84812620E+03 E0= -.84812620E+03  d E =-.848126E+03  mag=    -0.9998
   5 F= -.84801828E+03 E0= -.84801828E+03  d E =-.848018E+03  mag=    -0.9971
   6 F= -.84841516E+03 E0= -.84841516E+03  d E =-.848415E+03  mag=    -1.0002
   7 F= -.84836267E+03 E0= -.84836267E+03  d E =-.848363E+03  mag=    -1.0000
   8 F= -.84852258E+03 E0= -.84852258E+03  d E =-.848523E+03  mag=    -1.0001
   9 F= -.84850129E+03 E0= -.84850129E+03  d E =-.848501E+03  mag=    -0.9999
  10 F= -.84857243E+03 E0= -.84857243E+03  d E =-.848572E+03  mag=    -1.0000
  11 F= -.84855715E+03 E0= -.84855715E+03  d E =-.848557E+03  mag=    -1.0000
  12 F= -.84856997E+03 E0= -.84856997E+03  d E =-.848570E+03  mag=    -1.0001
  13 F= -.84854861E+03 E0= -.84854861E+03  d E =-.848549E+03  mag=    -1.0000
  14 F= -.84857155E+03 E0= -.84857155E+03  d E =-.848572E+03  mag=    -1.0000
  15 F= -.84854495E+03 E0= -.84854495E+03  d E =-.848545E+03  mag=    -1.0000
  16 F= -.84859195E+03 E0= -.84859195E+03  d E =-.848592E+03  mag=    -1.0000
  17 F= -.84859773E+03 E0= -.84859773E+03  d E =-.848598E+03  mag=    -1.0000
  18 F= -.84858561E+03 E0= -.84858561E+03  d E =-.848586E+03  mag=    -1.0000
  19 F= -.84860399E+03 E0= -.84860399E+03  d E =-.848604E+03  mag=    -1.0000
  20 F= -.84860059E+03 E0= -.84860059E+03  d E =-.848601E+03  mag=    -1.0000
  21 F= -.84859176E+03 E0= -.84859176E+03  d E =-.848592E+03  mag=    -1.0000
  22 F= -.84859897E+03 E0= -.84859897E+03  d E =-.848599E+03  mag=    -1.0000
  23 F= -.84860539E+03 E0= -.84860539E+03  d E =-.848605E+03  mag=    -1.0000
  24 F= -.84856084E+03 E0= -.84856084E+03  d E =-.848561E+03  mag=    -1.0000
  25 F= -.84863023E+03 E0= -.84863023E+03  d E =-.848630E+03  mag=    -1.0000
  26 F= -.84865049E+03 E0= -.84865049E+03  d E =-.848650E+03  mag=    -1.0000
  27 F= -.84863506E+03 E0= -.84863506E+03  d E =-.848635E+03  mag=    -1.0000
  28 F= -.84865652E+03 E0= -.84865652E+03  d E =-.848657E+03  mag=    -1.0000
  29 F= -.84862608E+03 E0= -.84862608E+03  d E =-.848626E+03  mag=    -1.0000
  30 F= -.84866698E+03 E0= -.84866698E+03  d E =-.848667E+03  mag=    -1.0000
  31 F= -.84867006E+03 E0= -.84867006E+03  d E =-.848670E+03  mag=    -1.0000
  32 F= -.84866766E+03 E0= -.84866766E+03  d E =-.848668E+03  mag=    -1.0000
  33 F= -.84867003E+03 E0= -.84867003E+03  d E =-.848670E+03  mag=    -1.0000
  34 F= -.84865551E+03 E0= -.84865551E+03  d E =-.848656E+03  mag=    -1.0000
  35 F= -.84866727E+03 E0= -.84866727E+03  d E =-.848667E+03  mag=    -1.0000
  36 F= -.84860801E+03 E0= -.84860801E+03  d E =-.848608E+03  mag=    -1.0000
  37 F= -.84865809E+03 E0= -.84865809E+03  d E =-.848658E+03  mag=    -1.0000
   1 F= -.84865818E+03 E0= -.84865818E+03  d E =-.513202E-38  mag=    -1.0000
   1 F= -.84990189E+03 E0= -.84990189E+03  d E =-.479764E-18  mag=    -3.0000
   1 F= -.84969012E+03 E0= -.84969012E+03  d E =-.849690E+03  mag=    -3.0000
   2 F= -.84991379E+03 E0= -.84991379E+03  d E =-.849914E+03  mag=    -3.0000
   3 F= -.84989418E+03 E0= -.84989418E+03  d E =-.849894E+03  mag=    -3.0000
   4 F= -.84991078E+03 E0= -.84991078E+03  d E =-.849911E+03  mag=    -3.0000
   5 F= -.84987289E+03 E0= -.84987289E+03  d E =-.849873E+03  mag=    -3.0000
   6 F= -.84991026E+03 E0= -.84991026E+03  d E =-.849910E+03  mag=    -3.0000
   7 F= -.84991063E+03 E0= -.84991063E+03  d E =-.849911E+03  mag=    -3.0000
   8 F= -.84990374E+03 E0= -.84990374E+03  d E =-.849904E+03  mag=    -3.0000
   9 F= -.84990692E+03 E0= -.84990692E+03  d E =-.849907E+03  mag=    -3.0000
  10 F= -.84989640E+03 E0= -.84989640E+03  d E =-.849896E+03  mag=    -3.0000
  11 F= -.84990248E+03 E0= -.84990248E+03  d E =-.849902E+03  mag=    -3.0000
  12 F= -.84988117E+03 E0= -.84988117E+03  d E =-.849881E+03  mag=    -3.0000
   1 F= -.84990260E+03 E0= -.84990260E+03  d E =-.256506E-11  mag=    -3.0000

       N       E                     dE             d eps       ncg     rms          rms(c)
...
DAV:   8    -0.849912086103E+03    0.16317E-01   -0.59371E-02  2200   0.926E-01    0.474E-01
DAV:   9    -0.849909129861E+03    0.29562E-02   -0.19921E-02  2160   0.473E-01    0.359E-01
DAV:  10    -0.849906144606E+03    0.29853E-02   -0.77615E-03  2216   0.344E-01    0.249E-01
DAV:  11    -0.849903355613E+03    0.27890E-02   -0.40649E-03  1920   0.414E-01    0.132E-01
DAV:  12    -0.849902612627E+03    0.74299E-03   -0.43484E-03  2200   0.250E-01    0.103E-01
DAV:  13    -0.849902601096E+03    0.11530E-04   -0.17121E-03  1512   0.123E-01
   1 F= -.84990260E+03 E0= -.84990260E+03  d E =-.256506E-11  mag=    -3.0000

  free  energy   TOTEN  =      -849.90260110 eV
  energy  without entropy=     -849.90260110  energy(sigma->0) =     -849.90260110
```

At this charge every ion could keep its nominal one. It started from the perfect crystal's positions, slightly shaken. In 53 steps F fell by 2.75 eV, E0 ended at −849.9026 eV, and the largest force ended at 0.374 eV/Å. The cell's moment is −3.00 μB, against 0.00 without the defect. The last 14 of those steps, a run of their own, and the second sampling of k took 82 min of wall time on 16 CPU cores.

Its atoms are O 1 to 72, S 73 to 90, Cr 91 to 95 and Ga 96 to 101. These are the relaxed atoms nearest to the defect, and any others that moved far, with the moments that VASP found in their spheres.

| Atom | From the defect (Å) | Offset x, y, z (Å) | Moved (Å) | Moment (μB) |
|---|---|---|---|---|
| O66 | 2.01 | −0.35 1.59 1.18 | 0.17 | 0.00 |
| O64 | 2.01 | 1.43 −0.71 1.23 | 0.16 | 0.00 |
| O24 | 2.08 | 1.41 1.01 −1.15 | 0.12 | 0.00 |
| O46 | 2.14 | 0.06 −1.68 −1.32 | 0.25 | 0.00 |
| O65 | 2.29 | −1.60 −1.18 1.14 | 0.39 | 0.00 |
| O47 | 2.45 | −1.62 0.86 −1.62 | 0.55 | 0.00 |
| S88 | 3.11 | 2.30 0.00 2.10 | 0.07 | 0.00 |
| S79 | 3.24 | 1.09 −2.61 −1.57 | 0.13 | 0.00 |
| S89 | 3.25 | −1.16 2.05 2.25 | 0.10 | 0.00 |
| S78 | 3.26 | −1.26 −2.06 2.19 | 0.10 | 0.00 |
| S74 | 3.28 | 1.73 2.32 −1.54 | 0.07 | 0.00 |
| S81 | 3.30 | −2.92 0.33 −1.50 | 0.07 | 0.00 |
| O54 | 3.45 | 2.71 1.36 1.65 | 0.15 | −0.01 |
| O8 | 3.56 | 2.46 −2.02 −1.59 | 0.07 | 0.00 |
| O34 | 3.63 | −3.58 0.60 −0.18 | 0.38 | −0.01 |
| O53 | 3.80 | −2.62 1.80 2.08 | 0.31 | −0.01 |
| O38 | 4.61 | −2.46 −2.86 2.65 | 0.44 | 0.00 |
| O44 | 4.71 | −3.89 0.86 −2.51 | 0.78 | 0.00 |

VASP's levels round the last filled one were these, in eV.

```
 spin component 1
 k-point     1 :       0.2300   -0.2300    0.2920
  band No.  band energies     occupation
    339       1.0818      1.00000
    340       1.1704      1.00000
    341       1.2108      1.00000
    342       1.2436      1.00000
    343       1.3529      1.00000
    344       1.3652      1.00000
    345       4.7266      0.00000
    346       4.7615      0.00000
    347       4.8009      0.00000
    348       4.8369      0.00000
    349       6.0024      0.00000
    350       6.0201      0.00000
 spin component 2
 k-point     1 :       0.2300   -0.2300    0.2920
  band No.  band energies     occupation
    342       1.1970      1.00000
    343       1.2382      1.00000
    344       1.2771      1.00000
    345       1.3296      1.00000
    346       1.4091      1.00000
    347       1.4429      1.00000
    348       5.0585      0.00000
    349       5.0987      0.00000
    350       5.1605      0.00000
    351       5.1799      0.00000
    352       5.2231      0.00000
    353       5.2586      0.00000
```

The mean potential at the atoms differs from the perfect cell's so that +0.137 eV is added to each, and the perfect cell's highest filled level, 1.016 eV, is taken away. The shares are from VASP's projections on the atoms.

| Spin | Band | Level (eV) | Filling | Atoms spanned | Largest shares |
|---|---|---|---|---|---|
| up | 339 | 0.20 | 1.00 | 5.6 | O24 35%, O19 16%, O9 16% |
| up | 340 | 0.29 | 1.00 | 8.7 | O64 25%, O24 14%, O50 12% |
| up | 341 | 0.33 | 1.00 | 14.1 | O65 14%, O66 11%, O53 9% |
| up | 342 | 0.37 | 1.00 | 12.1 | O65 20%, O4 10%, O66 9% |
| up | 343 | 0.47 | 1.00 | 8.7 | O65 21%, O64 17%, O38 11% |
| up | 344 | 0.49 | 1.00 | 9.9 | O66 16%, O65 16%, O64 15% |
| up | 345 | 3.85 | 0.00 | 1.6 | Cr94 78%, O17 4%, O48 4% |
| up | 346 | 3.88 | 0.00 | 1.7 | Cr91 77%, O40 4%, O23 3% |
| up | 347 | 3.92 | 0.00 | 1.9 | Cr94 71%, Cr91 8%, O18 3% |
| up | 348 | 3.96 | 0.00 | 1.9 | Cr91 72%, Cr94 6%, O42 4% |
| down | 342 | 0.32 | 1.00 | 11.5 | O47 15%, O34 15%, O24 12% |
| down | 343 | 0.36 | 1.00 | 11.8 | O66 17%, O53 15%, O65 9% |
| down | 344 | 0.40 | 1.00 | 10.4 | O64 21%, O66 13%, O50 12% |
| down | 345 | 0.45 | 1.00 | 9 | O65 25%, O1 14%, O4 11% |
| down | 346 | 0.53 | 1.00 | 10.1 | O66 18%, O65 17%, O61 10% |
| down | 347 | 0.56 | 1.00 | 9.3 | O64 20%, O65 16%, O4 13% |
| down | 348 | 4.18 | 0.00 | 2.6 | Cr93 60%, Cr92 11%, Cr95 6% |

VASP's potentials at the atoms were these, in eV.

```
       1 -76.4269       2 -77.2647       3 -77.3289       4 -76.3643       5 -77.2517
       6 -77.2764       7 -77.3191       8 -76.6784       9 -76.3328      10 -77.3058
      11 -76.5415      12 -77.2613      13 -77.2323      14 -77.2380      15 -77.2505
      16 -77.3439      17 -77.4462      18 -77.4017      19 -76.5480      20 -77.3195
      21 -77.1423      22 -77.1352      23 -77.3552      24 -75.3546      25 -77.4815
      26 -77.3304      27 -77.3833      28 -77.3376      29 -77.2127      30 -77.1524
      31 -76.6033      32 -77.3374      33 -77.1867      34 -76.4505      35 -77.2227
      36 -77.0253      37 -77.1750      38 -76.4086      39 -77.1793      40 -77.3362
      41 -77.3849      42 -77.3394      43 -77.1111      44 -76.5835      45 -76.7134
      46 -75.4942      47 -75.4618      48 -77.2772      49 -77.2959      50 -76.3909
      51 -76.4880      52 -77.1659      53 -76.4286      54 -76.4966      55 -76.9324
      56 -76.8795      57 -77.3209      58 -77.1736      59 -77.2205      60 -76.6835
      61 -76.5372      62 -77.3359      63 -76.4289      64 -75.3011      65 -75.2873
      66 -75.3609      67 -77.3381      68 -77.1859      69 -77.3557      70 -77.3230
      71 -77.1918      72 -77.2309      73 -96.9263      74 -95.9333      75 -97.1966
      76 -97.1726      77 -97.1807      78 -95.9108      79 -96.1407      80 -97.0837
      81 -96.0277      82 -97.1263      83 -97.1639      84 -97.2677      85 -97.1971
      86 -97.1487      87 -96.9975      88 -95.9381      89 -95.9641      90 -97.1492
      91-159.9168      92-159.5237      93-159.5452      94-159.9516      95-159.5085
      96 -72.4096      97 -72.7470      98 -72.3020      99 -72.6869     100 -72.4268
     101 -72.0350
```

The point-charge model gives +2.656 eV for the images. Beyond 4.33 Å the 75 far atoms' potentials differ from the model's by +0.113 V, with a scatter of 0.152 V. So E_corr = 2.656 − (−3)(0.113) = +2.994 eV.

E_defect − E_perfect = −849.9026 − (−879.4062) = 29.504 eV.

With the second sampling of k the same atoms gave this.

```
   1 F= -.84988544E+03 E0= -.84988544E+03  d E =-.894753E-13  mag=    -3.0000
```

There the difference is −849.8854 − (−879.3909) = 29.505 eV. The error bar is √(0.002² + 0.456² + 0.017²), which is rounded to 0.46 eV.

Against the pure elements, with E_F = 0, E_f = 29.504 + (2.994) + (−12.004) + (−3)(1.018) = 17.44 ± 0.46 eV. It becomes 17.44 + (−9.06) = 8.38 eV when O-rich and 17.44 + (−5.08) = 12.36 eV when O-poor.

##### Its transition levels

Its lowest states cross where E_F = (14.38 − (13.78))/1 = 0.60 eV, from 0 to −1, E_F = (15.64 − (14.38))/1 = 1.26 eV, from −1 to −2 and E_F = (17.44 − (15.64))/1 = 1.80 eV, from −2 to −3.

#### The Cr interstitial, from void 7

##### Charge +2

VASP printed this energy after each step of the relaxation, in eV, and then these last iterations.

```
   1 F= -.89684119E+03 E0= -.89684119E+03  d E =-.191293E-33  mag=     4.0004
   1 F= -.89879020E+03 E0= -.89879020E+03  d E =-.898790E+03  mag=     4.0000
   2 F= -.89936437E+03 E0= -.89936437E+03  d E =-.899364E+03  mag=     3.9455
   3 F= -.89927869E+03 E0= -.89927869E+03  d E =-.899279E+03  mag=     3.9973
   4 F= -.89966651E+03 E0= -.89966651E+03  d E =-.899667E+03  mag=     4.0023
   5 F= -.89997814E+03 E0= -.89997814E+03  d E =-.899978E+03  mag=     4.0003
   6 F= -.89981104E+03 E0= -.89981104E+03  d E =-.899811E+03  mag=     4.0001
   7 F= -.90027131E+03 E0= -.90027131E+03  d E =-.900271E+03  mag=     3.9999
   8 F= -.90020336E+03 E0= -.90020336E+03  d E =-.900203E+03  mag=     4.0000
   9 F= -.90045096E+03 E0= -.90045096E+03  d E =-.900451E+03  mag=     4.0001
  10 F= -.90065362E+03 E0= -.90065362E+03  d E =-.900654E+03  mag=     3.9998
  11 F= -.90031507E+03 E0= -.90031507E+03  d E =-.900315E+03  mag=     4.0000
  12 F= -.90071016E+03 E0= -.90071016E+03  d E =-.900710E+03  mag=     4.0001
  13 F= -.90067439E+03 E0= -.90067439E+03  d E =-.900674E+03  mag=     4.0000
  14 F= -.90076045E+03 E0= -.90076045E+03  d E =-.900760E+03  mag=     4.0000
  15 F= -.90080980E+03 E0= -.90080980E+03  d E =-.900810E+03  mag=     4.0000
  16 F= -.90081775E+03 E0= -.90081775E+03  d E =-.900818E+03  mag=     4.0000
  17 F= -.90088081E+03 E0= -.90088081E+03  d E =-.900881E+03  mag=     4.0000
  18 F= -.90086462E+03 E0= -.90086462E+03  d E =-.900865E+03  mag=     3.9999
  19 F= -.90095738E+03 E0= -.90095738E+03  d E =-.900957E+03  mag=     3.9999
  20 F= -.90076847E+03 E0= -.90076847E+03  d E =-.900768E+03  mag=     4.0000
  21 F= -.90093184E+03 E0= -.90093184E+03  d E =-.900932E+03  mag=     4.0000
  22 F= -.90099590E+03 E0= -.90099590E+03  d E =-.900996E+03  mag=     4.0000
  23 F= -.90104364E+03 E0= -.90104364E+03  d E =-.901044E+03  mag=     4.0000
  24 F= -.90103303E+03 E0= -.90103303E+03  d E =-.901033E+03  mag=     4.0000
  25 F= -.90103113E+03 E0= -.90103113E+03  d E =-.901031E+03  mag=     4.0000
  26 F= -.90102177E+03 E0= -.90102177E+03  d E =-.901022E+03  mag=     4.0000
  27 F= -.90102313E+03 E0= -.90102313E+03  d E =-.901023E+03  mag=     4.0000
  28 F= -.90099680E+03 E0= -.90099680E+03  d E =-.900997E+03  mag=     4.0000
  29 F= -.90106782E+03 E0= -.90106782E+03  d E =-.901068E+03  mag=     4.0000
  30 F= -.90101120E+03 E0= -.90101120E+03  d E =-.901011E+03  mag=     4.0000
  31 F= -.90107827E+03 E0= -.90107827E+03  d E =-.901078E+03  mag=     4.0000
  32 F= -.90105987E+03 E0= -.90105987E+03  d E =-.901060E+03  mag=     4.0000
  33 F= -.90107811E+03 E0= -.90107811E+03  d E =-.901078E+03  mag=     4.0000
  34 F= -.90104147E+03 E0= -.90104147E+03  d E =-.901041E+03  mag=     4.0000
  35 F= -.90108515E+03 E0= -.90108515E+03  d E =-.901085E+03  mag=     4.0000
  36 F= -.90107291E+03 E0= -.90107291E+03  d E =-.901073E+03  mag=     4.0000
  37 F= -.90108271E+03 E0= -.90108271E+03  d E =-.901083E+03  mag=     4.0000
  38 F= -.90106210E+03 E0= -.90106210E+03  d E =-.901062E+03  mag=     4.0000
  39 F= -.90108231E+03 E0= -.90108231E+03  d E =-.901082E+03  mag=     4.0000
  40 F= -.90107851E+03 E0= -.90107851E+03  d E =-.901079E+03  mag=     4.0000
  41 F= -.90108183E+03 E0= -.90108183E+03  d E =-.901082E+03  mag=     4.0000
  42 F= -.90107299E+03 E0= -.90107299E+03  d E =-.901073E+03  mag=     4.0000
   1 F= -.90107313E+03 E0= -.90107313E+03  d E =-.713725E-93  mag=     4.0000

       N       E                     dE             d eps       ncg     rms          rms(c)
DAV:   1    -0.901073104310E+03   -0.90107E+03   -0.38464E-04   880   0.129E-01    0.445E-02
DAV:   2    -0.901073122860E+03   -0.18550E-04   -0.28225E-04   816   0.772E-02    0.487E-02
DAV:   3    -0.901073129055E+03   -0.61950E-05   -0.10107E-04   816   0.593E-02    0.302E-02
DAV:   4    -0.901073133415E+03   -0.43597E-05   -0.55787E-05   800   0.385E-02
   1 F= -.90107313E+03 E0= -.90107313E+03  d E =-.713725E-93  mag=     4.0000

  free  energy   TOTEN  =      -901.07313341 eV
  energy  without entropy=     -901.07313341  energy(sigma->0) =     -901.07313341
```

It has 1 electron more than the nominal charges would give. It started from PET-MAD's structure, with the bonds round one or two ions bent to hold the extra charge, slightly shaken. In 44 steps F fell by 4.23 eV, E0 ended at −901.0731 eV, and the largest force ended at 0.218 eV/Å. The cell's moment is 4.00 μB, against 0.00 without the defect. The relaxation and the second sampling of k took 205 min of wall time on 16 CPU cores.

Its atoms are O 1 to 72, S 73 to 90, Cr 91 to 97 and Ga 98 to 103. These are the relaxed atoms nearest to the defect, and any others that moved far, with the moments that VASP found in their spheres.

| Atom | From the defect (Å) | Offset x, y, z (Å) | Moved (Å) | Moment (μB) |
|---|---|---|---|---|
| Cr97 (the defect's) | 0.00 | 0.00 0.00 0.00 |  | 3.51 |
| O37 | 2.05 | −0.16 −0.94 1.82 | 0.06 | −0.01 |
| O32 | 2.13 | −0.66 0.57 −1.95 | 0.13 | 0.00 |
| O12 | 2.24 | −1.87 −0.98 −0.75 | 0.20 | 0.01 |
| O15 | 2.30 | 0.26 1.54 1.69 | 0.23 | 0.00 |
| O57 | 2.57 | 1.26 −1.17 −1.91 | 0.16 | 0.01 |
| O16 | 2.65 | −1.74 1.91 0.58 | 0.10 | 0.01 |
| S85 | 2.81 | −2.05 −0.04 −1.92 | 0.03 | 0.00 |
| O38 | 2.93 | 2.29 −0.04 1.83 | 0.04 | 0.00 |
| O42 | 2.96 | 0.56 −2.82 0.69 | 0.05 | 0.00 |
| O31 | 3.02 | 1.80 1.38 −2.00 | 0.07 | 0.01 |
| S83 | 3.03 | −0.37 −2.44 1.76 | 0.07 | 0.00 |
| S76 | 3.13 | −0.90 2.49 1.67 | 0.07 | 0.00 |
| Ga100 | 3.29 | 0.89 0.25 3.16 | 0.15 | 0.00 |

These pairs are much closer than any of their kind in the perfect crystal: Ga–Cr at 3.29 Å.

VASP's levels round the last filled one were these, in eV.

```
 spin component 1
 k-point     1 :       0.2300   -0.2300    0.2920
  band No.  band energies     occupation
    354       1.2322      1.00000
    355       1.2418      1.00000
    356       1.2697      1.00000
    357       1.3783      1.00000
    358       1.6895      1.00000
    359       1.7781      1.00000
    360       4.7027      0.00000
    361       5.4588      0.00000
    362       5.5011      0.00000
    363       5.5522      0.00000
    364       5.5634      0.00000
    365       5.6440      0.00000
 spin component 2
 k-point     1 :       0.2300   -0.2300    0.2920
  band No.  band energies     occupation
    350       1.1154      1.00000
    351       1.1852      1.00000
    352       1.2172      1.00000
    353       1.2787      1.00000
    354       1.2946      1.00000
    355       1.3682      1.00000
    356       5.2823      0.00000
    357       5.4217      0.00000
    358       5.5046      0.00000
    359       5.5936      0.00000
    360       5.6800      0.00000
    361       5.7525      0.00000
```

The mean potential at the atoms differs from the perfect cell's so that −0.176 eV is added to each, and the perfect cell's highest filled level, 1.016 eV, is taken away. The shares are from VASP's projections on the atoms.

| Spin | Band | Level (eV) | Filling | Atoms spanned | Largest shares |
|---|---|---|---|---|---|
| up | 357 | 0.19 | 1.00 | 5.4 | Cr93 38%, O46 12%, O66 11% |
| up | 358 | 0.50 | 1.00 | 1.4 | Cr97 83%, O15 5%, O16 3% |
| up | 359 | 0.59 | 1.00 | 1.4 | Cr97 86%, O12 4%, O57 3% |
| up | 360 | 3.51 | 0.00 | 1.3 | Cr97 87% |
| down | 354 | 0.10 | 1.00 | 8.8 | Cr96 27%, O53 15%, O66 9% |
| down | 355 | 0.18 | 1.00 | 4.8 | Cr92 42%, O60 12%, O30 7% |
| down | 356 | 4.09 | 0.00 | 1.6 | Cr94 79%, O54 4%, O12 4% |

VASP's potentials at the atoms were these, in eV.

```
       1 -76.5248       2 -76.9171       3 -76.5355       4 -76.4239       5 -76.4242
       6 -76.8340       7 -76.4388       8 -76.3124       9 -76.3298      10 -76.4859
      11 -76.4963      12 -77.6172      13 -76.4481      14 -76.5033      15 -77.1724
      16 -77.1072      17 -76.4040      18 -76.5615      19 -76.4853      20 -76.5349
      21 -76.7924      22 -76.5421      23 -76.4245      24 -76.3527      25 -76.4591
      26 -76.6744      27 -77.3773      28 -76.4206      29 -77.1538      30 -76.4096
      31 -76.7926      32 -77.5806      33 -76.4873      34 -76.7355      35 -76.4986
      36 -76.5712      37 -77.6785      38 -76.7003      39 -76.4249      40 -76.5443
      41 -76.6039      42 -77.2292      43 -76.6710      44 -76.8466      45 -76.3903
      46 -76.2872      47 -76.6102      48 -76.5144      49 -76.7433      50 -76.4546
      51 -76.3249      52 -76.5205      53 -76.2572      54 -76.4924      55 -76.3295
      56 -76.4881      57 -76.9983      58 -76.3788      59 -76.6531      60 -76.3433
      61 -76.2901      62 -76.3165      63 -76.4439      64 -76.4379      65 -76.5514
      66 -76.2891      67 -76.6453      68 -76.5029      69 -77.3287      70 -77.1677
      71 -76.3725      72 -76.6605      73 -96.4033      74 -96.2445      75 -96.3046
      76 -96.8019      77 -96.3045      78 -96.3711      79 -96.1622      80 -96.3724
      81 -96.5643      82 -96.3247      83 -97.1356      84 -96.2341      85 -97.1693
      86 -96.5484      87 -96.2112      88 -96.2824      89 -96.1232      90 -96.4212
      91-159.1922      92-159.0039      93-159.0292      94-159.3202      95-159.1969
      96-159.1579      97-157.3201      98 -71.8699      99 -71.7925     100 -72.2220
     101 -72.3178     102 -71.7289     103 -71.6832
```

The point-charge model gives +1.180 eV for the images. Beyond 4.33 Å the 70 far atoms' potentials differ from the model's by −0.135 V, with a scatter of 0.076 V. So E_corr = 1.180 − (+2)(−0.135) = +1.450 eV.

E_defect − E_perfect = −901.0731 − (−879.4062) = −21.667 eV.

With the second sampling of k the same atoms gave this.

```
   1 F= -.90105031E+03 E0= -.90105031E+03  d E =-.189656E-29  mag=     4.0000
```

There the difference is −901.0503 − (−879.3909) = −21.659 eV. The error bar is √(0.008² + 0.151² + 0.018²), which is rounded to 0.15 eV.

Against the pure elements, with E_F = 0, E_f = −21.667 + (1.450) − (−12.004) + (+2)(1.018) = −6.18 ± 0.15 eV. It becomes −6.18 − (−9.06) = 2.88 eV when O-rich and −6.18 − (−5.08) = −1.10 eV when O-poor.

##### Charge +1

VASP printed this energy after each step of the relaxation, in eV, and then these last iterations.

```
   1 F= -.89155573E+03 E0= -.89155573E+03  d E =-.119263E-23  mag=     2.9998
   1 F= -.89420896E+03 E0= -.89420896E+03  d E =-.894209E+03  mag=     2.9997
   2 F= -.89473437E+03 E0= -.89473437E+03  d E =-.894734E+03  mag=     2.9993
   3 F= -.89492430E+03 E0= -.89492430E+03  d E =-.894924E+03  mag=     3.0020
   4 F= -.89511866E+03 E0= -.89511866E+03  d E =-.895119E+03  mag=     2.9990
   5 F= -.89439898E+03 E0= -.89439898E+03  d E =-.894399E+03  mag=     3.0007
   6 F= -.89551877E+03 E0= -.89551877E+03  d E =-.895519E+03  mag=     3.0002
   7 F= -.89531141E+03 E0= -.89531141E+03  d E =-.895311E+03  mag=     3.0002
   8 F= -.89567561E+03 E0= -.89567561E+03  d E =-.895676E+03  mag=     2.9996
   9 F= -.89577581E+03 E0= -.89577581E+03  d E =-.895776E+03  mag=     2.9998
  10 F= -.89566366E+03 E0= -.89566366E+03  d E =-.895664E+03  mag=     2.9997
  11 F= -.89583599E+03 E0= -.89583599E+03  d E =-.895836E+03  mag=     2.9999
  12 F= -.89588038E+03 E0= -.89588038E+03  d E =-.895880E+03  mag=     3.0002
  13 F= -.89587025E+03 E0= -.89587025E+03  d E =-.895870E+03  mag=     3.0002
  14 F= -.89594257E+03 E0= -.89594257E+03  d E =-.895943E+03  mag=     2.9998
  15 F= -.89590972E+03 E0= -.89590972E+03  d E =-.895910E+03  mag=     3.0003
  16 F= -.89599809E+03 E0= -.89599809E+03  d E =-.895998E+03  mag=     3.0001
  17 F= -.89607161E+03 E0= -.89607161E+03  d E =-.896072E+03  mag=     3.0001
  18 F= -.89612923E+03 E0= -.89612923E+03  d E =-.896129E+03  mag=     2.9999
  19 F= -.89609786E+03 E0= -.89609786E+03  d E =-.896098E+03  mag=     2.9996
  20 F= -.89616407E+03 E0= -.89616407E+03  d E =-.896164E+03  mag=     2.9999
  21 F= -.89611797E+03 E0= -.89611797E+03  d E =-.896118E+03  mag=     2.9999
  22 F= -.89617570E+03 E0= -.89617570E+03  d E =-.896176E+03  mag=     2.9999
  23 F= -.89618992E+03 E0= -.89618992E+03  d E =-.896190E+03  mag=     3.0000
  24 F= -.89617930E+03 E0= -.89617930E+03  d E =-.896179E+03  mag=     3.0000
  25 F= -.89618917E+03 E0= -.89618917E+03  d E =-.896189E+03  mag=     3.0000
  26 F= -.89615837E+03 E0= -.89615837E+03  d E =-.896158E+03  mag=     3.0000
  27 F= -.89620141E+03 E0= -.89620141E+03  d E =-.896201E+03  mag=     2.9998
  28 F= -.89620221E+03 E0= -.89620221E+03  d E =-.896202E+03  mag=     3.0000
  29 F= -.89619986E+03 E0= -.89619986E+03  d E =-.896200E+03  mag=     2.9999
  30 F= -.89620270E+03 E0= -.89620270E+03  d E =-.896203E+03  mag=     2.9999
  31 F= -.89619291E+03 E0= -.89619291E+03  d E =-.896193E+03  mag=     3.0000
  32 F= -.89620225E+03 E0= -.89620225E+03  d E =-.896202E+03  mag=     3.0000
  33 F= -.89618608E+03 E0= -.89618608E+03  d E =-.896186E+03  mag=     3.0000
  34 F= -.89620325E+03 E0= -.89620325E+03  d E =-.896203E+03  mag=     3.0001
   1 F= -.89620325E+03 E0= -.89620325E+03  d E =-.198442E-10  mag=     3.0000

       N       E                     dE             d eps       ncg     rms          rms(c)
DAV:   1    -0.896203242821E+03   -0.89620E+03   -0.24629E-04   816   0.923E-02    0.383E-02
DAV:   2    -0.896203247455E+03   -0.46341E-05   -0.17126E-04   816   0.634E-02    0.265E-02
DAV:   3    -0.896203252736E+03   -0.52803E-05   -0.58811E-05   756   0.456E-02    0.228E-02
DAV:   4    -0.896203253438E+03   -0.70254E-06   -0.29209E-05   756   0.309E-02
   1 F= -.89620325E+03 E0= -.89620325E+03  d E =-.198442E-10  mag=     3.0000

  free  energy   TOTEN  =      -896.20325344 eV
  energy  without entropy=     -896.20325344  energy(sigma->0) =     -896.20325344
```

It has 2 electrons more than the nominal charges would give. It started from PET-MAD's structure, with the bonds round one or two ions bent to hold the extra charge, slightly shaken. In 36 steps F fell by 4.65 eV, E0 ended at −896.2033 eV, and the largest force ended at 0.152 eV/Å. The cell's moment is 3.00 μB, against 0.00 without the defect. The relaxation and the second sampling of k took 126 min of wall time on 16 CPU cores.

Its atoms are O 1 to 72, S 73 to 90, Cr 91 to 97 and Ga 98 to 103. These are the relaxed atoms nearest to the defect, and any others that moved far, with the moments that VASP found in their spheres.

| Atom | From the defect (Å) | Offset x, y, z (Å) | Moved (Å) | Moment (μB) |
|---|---|---|---|---|
| Cr97 (the defect's) | 0.00 | 0.00 0.00 0.00 |  | 3.50 |
| O37 | 2.07 | −0.20 −0.97 1.81 | 0.11 | −0.01 |
| O12 | 2.08 | −1.70 −0.95 −0.72 | 0.38 | −0.02 |
| O32 | 2.23 | −0.64 0.59 −2.05 | 0.20 | −0.01 |
| O15 | 2.33 | 0.28 1.52 1.75 | 0.18 | 0.00 |
| O16 | 2.58 | −1.68 1.87 0.56 | 0.19 | 0.01 |
| O57 | 2.63 | 1.27 −1.25 −1.94 | 0.10 | 0.01 |
| S85 | 2.76 | −1.99 −0.09 −1.91 | 0.11 | 0.00 |
| O38 | 2.89 | 2.22 −0.17 1.84 | 0.10 | 0.00 |
| O42 | 2.93 | 0.50 −2.83 0.60 | 0.17 | 0.00 |
| O31 | 2.99 | 1.82 1.32 −1.98 | 0.05 | 0.01 |
| S83 | 3.06 | −0.35 −2.48 1.75 | 0.03 | 0.00 |
| S76 | 3.11 | −0.91 2.44 1.70 | 0.07 | 0.00 |
| Ga100 | 3.30 | 0.84 0.17 3.18 | 0.11 | 0.00 |
| Cr94 | 3.99 | −3.29 −2.23 0.37 | 0.11 | −3.47 |
| O50 | 7.05 | −5.71 −0.08 −4.14 | 0.31 | 0.00 |

These pairs are much closer than any of their kind in the perfect crystal: Ga–Cr at 3.30 Å.

VASP's levels round the last filled one were these, in eV.

```
 spin component 1
 k-point     1 :       0.2300   -0.2300    0.2920
  band No.  band energies     occupation
    354       1.3020      1.00000
    355       1.3339      1.00000
    356       1.3854      1.00000
    357       1.4897      1.00000
    358       1.8484      1.00000
    359       2.1000      1.00000
    360       4.9482      0.00000
    361       5.4651      0.00000
    362       5.5050      0.00000
    363       5.5610      0.00000
    364       5.5704      0.00000
    365       5.7626      0.00000
 spin component 2
 k-point     1 :       0.2300   -0.2300    0.2920
  band No.  band energies     occupation
    351       1.2248      1.00000
    352       1.2837      1.00000
    353       2.7033      1.00000
    354       3.3109      1.00000
    355       3.5044      1.00000
    356       4.7686      1.00000
    357       5.3928      0.00000
    358       5.4453      0.00000
    359       5.6052      0.00000
    360       5.6629      0.00000
    361       6.3727      0.00000
    362       6.4011      0.00000
```

The mean potential at the atoms differs from the perfect cell's so that −0.242 eV is added to each, and the perfect cell's highest filled level, 1.016 eV, is taken away. The shares are from VASP's projections on the atoms.

| Spin | Band | Level (eV) | Filling | Atoms spanned | Largest shares |
|---|---|---|---|---|---|
| up | 356 | 0.13 | 1.00 | 8.3 | Cr93 30%, O64 10%, O24 7% |
| up | 357 | 0.23 | 1.00 | 5.4 | Cr93 38%, O24 13%, O64 11% |
| up | 358 | 0.59 | 1.00 | 1.4 | Cr97 83%, O12 5%, O15 5% |
| up | 359 | 0.84 | 1.00 | 1.3 | Cr97 86%, O12 3%, O16 3% |
| up | 360 | 3.69 | 0.00 | 1.3 | Cr97 87%, O12 3% |
| down | 353 | 1.44 | 1.00 | 1.3 | Cr94 86%, O10 3%, O11 3% |
| down | 354 | 2.05 | 1.00 | 1.2 | Cr94 90%, O11 4% |
| down | 355 | 2.25 | 1.00 | 1.2 | Cr94 91%, O10 3% |
| down | 356 | 3.51 | 1.00 | 1.4 | Cr94 85%, O54 4%, O12 3% |
| down | 357 | 4.13 | 0.00 | 1.6 | Cr96 79%, O36 4%, O6 3% |
| down | 358 | 4.19 | 0.00 | 1.6 | Cr96 79%, O35 4%, O53 4% |

VASP's potentials at the atoms were these, in eV.

```
       1 -76.6172       2 -76.9644       3 -76.5421       4 -76.5756       5 -76.4918
       6 -76.9611       7 -76.3340       8 -76.4349       9 -76.1621      10 -76.0537
      11 -75.9441      12 -77.0262      13 -76.4517      14 -76.4706      15 -77.2359
      16 -77.1256      17 -76.3484      18 -76.5485      19 -76.2298      20 -76.3508
      21 -76.9251      22 -76.7121      23 -76.3162      24 -76.1470      25 -76.3732
      26 -76.7948      27 -77.2467      28 -76.0108      29 -76.7697      30 -76.5597
      31 -76.8547      32 -77.3543      33 -76.5580      34 -76.8404      35 -76.6479
      36 -76.7823      37 -77.5458      38 -76.8055      39 -76.5285      40 -76.6352
      41 -76.5937      42 -77.1318      43 -76.8047      44 -76.9482      45 -76.4723
      46 -76.3759      47 -76.6496      48 -76.5604      49 -76.7681      50 -76.2779
      51 -76.4014      52 -76.5591      53 -76.3863      54 -75.6451      55 -76.4073
      56 -76.7168      57 -76.9861      58 -76.4767      59 -76.7326      60 -76.4547
      61 -76.3860      62 -76.2607      63 -76.1996      64 -76.1695      65 -76.6000
      66 -76.3392      67 -76.7043      68 -76.5094      69 -77.1030      70 -76.9751
      71 -76.4718      72 -76.7123      73 -96.5987      74 -95.9620      75 -96.0823
      76 -96.8747      77 -96.3335      78 -96.4722      79 -96.2706      80 -96.4786
      81 -96.6567      82 -96.4480      83 -96.9284      84 -96.0656      85 -96.8754
      86 -96.6098      87 -96.3009      88 -95.8406      89 -96.2204      90 -96.4395
      91-159.2045      92-159.0949      93-158.9329      94-155.0961      95-159.1893
      96-159.2879      97-157.1081      98 -71.7671      99 -71.7946     100 -72.3617
     101 -72.2784     102 -71.8279     103 -71.6880
```

Cr94, 4.0 Å away, lies 4.1 V from the far atoms' median, and its moment has gone from −2.69 to −3.47 μB, so it holds a carrier. So the alignment leaves out O10, O11 and O54.

The point-charge model gives +0.295 eV for the images. Beyond 4.33 Å the 67 remaining far atoms' potentials differ from the model's by −0.215 V, with a scatter of 0.165 V. So E_corr = 0.295 − (+1)(−0.215) = +0.510 eV.

E_defect − E_perfect = −896.2033 − (−879.4062) = −16.797 eV.

With the second sampling of k the same atoms gave this.

```
   1 F= -.89618056E+03 E0= -.89618056E+03  d E =-.225705E-92  mag=     3.0000
```

There the difference is −896.1806 − (−879.3909) = −16.790 eV. The error bar is √(0.007² + 0.165² + 0.006²), which is rounded to 0.17 eV.

Against the pure elements, with E_F = 0, E_f = −16.797 + (0.510) − (−12.004) + (+1)(1.018) = −3.26 ± 0.17 eV. It becomes −3.26 − (−9.06) = 5.79 eV when O-rich and −3.26 − (−5.08) = 1.81 eV when O-poor.

##### Its transition levels

Its lowest states cross where E_F = (−3.26 − (−6.18))/1 = 2.91 eV, from +2 to +1. This leaves out charge +3, for which no run reached a usable energy, and which could add a level or replace one.

#### The Cr-on-Ga antisite, on site Ga1

##### Charge +1

VASP printed this energy after each step of the relaxation, in eV, and then these last iterations.

```
   1 F= -.88288645E+03 E0= -.88288645E+03  d E =-.268085E-19  mag=     2.0000
   1 F= -.88060273E+03 E0= -.88060273E+03  d E =-.880603E+03  mag=     2.0000
   2 F= -.88363252E+03 E0= -.88363178E+03  d E =-.883633E+03  mag=     2.0256
   3 F= -.88164520E+03 E0= -.88163967E+03  d E =-.881645E+03  mag=     2.0565
   4 F= -.88379353E+03 E0= -.88379299E+03  d E =-.883794E+03  mag=     2.0002
   5 F= -.88368220E+03 E0= -.88367935E+03  d E =-.883682E+03  mag=     2.0020
   6 F= -.88403596E+03 E0= -.88403238E+03  d E =-.884036E+03  mag=     2.0069
   7 F= -.88375256E+03 E0= -.88374686E+03  d E =-.883753E+03  mag=     1.9993
   8 F= -.88410586E+03 E0= -.88410050E+03  d E =-.884106E+03  mag=     2.0011
   9 F= -.88404362E+03 E0= -.88403800E+03  d E =-.884044E+03  mag=     2.0007
  10 F= -.88413167E+03 E0= -.88412603E+03  d E =-.884132E+03  mag=     1.9997
  11 F= -.88409010E+03 E0= -.88408446E+03  d E =-.884090E+03  mag=     1.9996
  12 F= -.88413910E+03 E0= -.88413346E+03  d E =-.884139E+03  mag=     1.9998
  13 F= -.88413787E+03 E0= -.88413222E+03  d E =-.884138E+03  mag=     1.9989
  14 F= -.88412656E+03 E0= -.88412091E+03  d E =-.884127E+03  mag=     2.0003
  15 F= -.88412902E+03 E0= -.88412337E+03  d E =-.884129E+03  mag=     2.0009
  16 F= -.88411752E+03 E0= -.88411188E+03  d E =-.884118E+03  mag=     2.0001
  17 F= -.88412279E+03 E0= -.88411714E+03  d E =-.884123E+03  mag=     1.9997
  18 F= -.88410186E+03 E0= -.88409627E+03  d E =-.884102E+03  mag=     2.0001
  19 F= -.88414900E+03 E0= -.88414334E+03  d E =-.884149E+03  mag=     2.0005
  20 F= -.88410779E+03 E0= -.88410214E+03  d E =-.884108E+03  mag=     2.0001
  21 F= -.88415253E+03 E0= -.88414689E+03  d E =-.884153E+03  mag=     2.0001
  22 F= -.88414237E+03 E0= -.88413673E+03  d E =-.884142E+03  mag=     2.0002
  23 F= -.88415129E+03 E0= -.88414564E+03  d E =-.884151E+03  mag=     1.9999
  24 F= -.88413127E+03 E0= -.88412563E+03  d E =-.884131E+03  mag=     1.9999
  25 F= -.88415432E+03 E0= -.88414867E+03  d E =-.884154E+03  mag=     1.9999
  26 F= -.88414389E+03 E0= -.88413825E+03  d E =-.884144E+03  mag=     1.9997
   1 F= -.88414382E+03 E0= -.88413818E+03  d E =-.112871E-01  mag=     2.0000

       N       E                     dE             d eps       ncg     rms          rms(c)
...
DAV:   2    -0.884152949084E+03   -0.53649E-02   -0.89277E-02  2104   0.118E+00    0.602E+00
DAV:   3    -0.884127949807E+03    0.24999E-01   -0.19595E-02  2164   0.786E-01    0.182E+00
DAV:   4    -0.884142063281E+03   -0.14113E-01   -0.55452E-03  1752   0.246E-01    0.866E-01
DAV:   5    -0.884143365866E+03   -0.13026E-02   -0.98833E-04  1024   0.133E-01    0.366E-01
DAV:   6    -0.884143739865E+03   -0.37400E-03   -0.62862E-04  1048   0.936E-02    0.162E-01
DAV:   7    -0.884143824199E+03   -0.84334E-04   -0.24262E-04   856   0.862E-02
   1 F= -.88414382E+03 E0= -.88413818E+03  d E =-.112871E-01  mag=     2.0000

  free  energy   TOTEN  =      -884.14382420 eV
  energy  without entropy=     -884.13253711  energy(sigma->0) =     -884.13818065
```

It started from the perfect crystal's positions, with the bonds round one or two ions bent to hold the extra charge, slightly shaken. In 28 steps F fell by 1.26 eV, E0 ended at −884.1382 eV, and the largest force ended at 0.408 eV/Å. The cell's moment is 2.00 μB, against 0.00 without the defect. The relaxation and the second sampling of k took 100 min of wall time on 16 CPU cores.

Its atoms are O 1 to 72, S 73 to 90, Cr 91 to 97 and Ga 98 to 102. These are the relaxed atoms nearest to the defect, and any others that moved far, with the moments that VASP found in their spheres.

| Atom | From the defect (Å) | Offset x, y, z (Å) | Moved (Å) | Moment (μB) |
|---|---|---|---|---|
| Cr95 (the defect's) | 0.00 | 0.00 0.00 0.00 | 0.01 | 2.65 |
| O43 | 1.96 | −1.63 −0.05 1.08 | 0.02 | −0.01 |
| O21 | 1.96 | 0.77 1.44 1.08 | 0.02 | −0.01 |
| O37 | 1.96 | −0.99 −1.18 −1.21 | 0.03 | −0.01 |
| O15 | 1.96 | −0.52 1.46 −1.21 | 0.03 | −0.01 |
| O38 | 1.96 | 1.52 −0.27 −1.21 | 0.03 | −0.01 |
| O44 | 1.96 | 0.86 −1.39 1.08 | 0.02 | 0.00 |
| S76 | 3.16 | −1.71 2.31 −1.33 | 0.02 | 0.01 |
| S83 | 3.17 | −1.15 −2.63 −1.33 | 0.02 | 0.01 |
| S78 | 3.17 | 2.86 0.31 −1.33 | 0.02 | 0.01 |
| S80 | 3.32 | −2.34 0.03 2.35 | 0.02 | 0.00 |
| S73 | 3.33 | 1.21 2.01 2.36 | 0.03 | 0.00 |
| S81 | 3.33 | 1.16 −2.05 2.35 | 0.02 | 0.00 |
| O1 | 3.38 | 3.27 0.89 −0.05 | 0.01 | 0.00 |

VASP's levels round the last filled one were these, in eV.

```
 spin component 1
 k-point     1 :       0.2300   -0.2300    0.2920
  band No.  band energies     occupation
    347       0.8677      1.00000
    348       0.8827      1.00000
    349       0.9168      1.00000
    350       0.9319      1.00000
    351       1.0936      0.99948
    352       1.1391      0.52564
    353       1.1409      0.47488
    354       4.9291      0.00000
    355       4.9408      0.00000
    356       5.0680      0.00000
    357       5.0878      0.00000
    358       5.1258      0.00000
 spin component 2
 k-point     1 :       0.2300   -0.2300    0.2920
  band No.  band energies     occupation
    345       0.8974      1.00000
    346       0.9087      1.00000
    347       0.9250      1.00000
    348       0.9952      1.00000
    349       1.0281      1.00000
    350       1.0417      1.00000
    351       5.3054      0.00000
    352       5.3083      0.00000
    353       5.3381      0.00000
    354       5.3508      0.00000
    355       5.3642      0.00000
    356       5.3712      0.00000
```

The mean potential at the atoms differs from the perfect cell's so that +0.017 eV is added to each, and the perfect cell's highest filled level, 1.016 eV, is taken away. The shares are from VASP's projections on the atoms.

| Spin | Band | Level (eV) | Filling | Atoms spanned | Largest shares |
|---|---|---|---|---|---|
| up | 352 | 0.14 | 0.53 | 12.1 | Cr93 23%, Cr96 13%, Cr91 6% |
| up | 353 | 0.14 | 0.47 | 12.6 | Cr91 21%, Cr96 14%, Cr93 7% |
| up | 354 | 3.93 | 0.00 | 4.1 | Cr95 39%, Cr93 29%, Cr96 7% |
| up | 355 | 3.94 | 0.00 | 4.1 | Cr95 41%, Cr91 24%, Cr96 12% |
| up | 356 | 4.07 | 0.00 | 2.9 | Cr93 57%, Cr96 13%, Cr91 8% |
| up | 357 | 4.09 | 0.00 | 4.7 | Cr93 33%, Cr96 26%, Cr91 18% |
| up | 358 | 4.13 | 0.00 | 2.5 | Cr91 61%, Cr96 12%, Cr93 5% |
| down | 350 | 0.04 | 1.00 | 7.6 | Cr97 34%, O52 6%, Cr92 5% |
| down | 351 | 4.31 | 0.00 | 4.6 | Cr97 37%, Cr92 22%, Cr94 18% |

The orbital that holds the hole, or part of it, spans 12.1 atoms and lies near the valence band's edge, so the hole has gone to the band. From this start the defect doesn't localise that carrier, so this isn't counted as a charge state of its own. The carrier is taken as free, which leaves out any weaker binding.

##### Charge 0

VASP printed this energy after each step of the relaxation, in eV, and then these last iterations.

```
   1 F= -.88271361E+03 E0= -.88271361E+03  d E =-.106572E-32  mag=     3.0000
   1 F= -.88096889E+03 E0= -.88096889E+03  d E =-.880969E+03  mag=     3.0000
   2 F= -.88289890E+03 E0= -.88289890E+03  d E =-.882899E+03  mag=     3.0000
   3 F= -.88267626E+03 E0= -.88267626E+03  d E =-.882676E+03  mag=     3.0000
   4 F= -.88299067E+03 E0= -.88299067E+03  d E =-.882991E+03  mag=     3.0000
   5 F= -.88287754E+03 E0= -.88287754E+03  d E =-.882878E+03  mag=     3.0000
   6 F= -.88300449E+03 E0= -.88300449E+03  d E =-.883004E+03  mag=     3.0000
   7 F= -.88298713E+03 E0= -.88298713E+03  d E =-.882987E+03  mag=     3.0000
   8 F= -.88300373E+03 E0= -.88300373E+03  d E =-.883004E+03  mag=     3.0000
   9 F= -.88296103E+03 E0= -.88296103E+03  d E =-.882961E+03  mag=     3.0000
  10 F= -.88302698E+03 E0= -.88302698E+03  d E =-.883027E+03  mag=     3.0000
  11 F= -.88298434E+03 E0= -.88298434E+03  d E =-.882984E+03  mag=     3.0000
  12 F= -.88303040E+03 E0= -.88303040E+03  d E =-.883030E+03  mag=     3.0000
  13 F= -.88301948E+03 E0= -.88301948E+03  d E =-.883019E+03  mag=     3.0000
  14 F= -.88302976E+03 E0= -.88302976E+03  d E =-.883030E+03  mag=     3.0000
  15 F= -.88301316E+03 E0= -.88301316E+03  d E =-.883013E+03  mag=     3.0000
  16 F= -.88302493E+03 E0= -.88302493E+03  d E =-.883025E+03  mag=     3.0000
  17 F= -.88298905E+03 E0= -.88298905E+03  d E =-.882989E+03  mag=     3.0000
   1 F= -.88302513E+03 E0= -.88302513E+03  d E =-.624459E-74  mag=     3.0000

       N       E                     dE             d eps       ncg     rms          rms(c)
...
DAV:   8    -0.883027046521E+03    0.95986E-02   -0.29017E-02  2096   0.586E-01    0.589E-01
DAV:   9    -0.883026198586E+03    0.84793E-03   -0.10253E-02  2432   0.358E-01    0.434E-01
DAV:  10    -0.883025691352E+03    0.50723E-03   -0.29719E-03  1968   0.178E-01    0.320E-01
DAV:  11    -0.883025277326E+03    0.41403E-03   -0.68792E-04  1064   0.177E-01    0.157E-01
DAV:  12    -0.883025093466E+03    0.18386E-03   -0.25273E-03  1752   0.199E-01    0.922E-02
DAV:  13    -0.883025132585E+03   -0.39119E-04   -0.92545E-04  1184   0.128E-01
   1 F= -.88302513E+03 E0= -.88302513E+03  d E =-.624459E-74  mag=     3.0000

  free  energy   TOTEN  =      -883.02513258 eV
  energy  without entropy=     -883.02513258  energy(sigma->0) =     -883.02513258
```

At this charge every ion could keep its nominal one. It started from PET-MAD's structure, slightly shaken. In 19 steps F fell by 0.31 eV, E0 ended at −883.0251 eV, and the largest force ended at 0.245 eV/Å. The cell's moment is 3.00 μB, against 0.00 without the defect. The relaxation and the second sampling of k took 54 min of wall time on 16 CPU cores.

Its atoms are O 1 to 72, S 73 to 90, Cr 91 to 97 and Ga 98 to 102. These are the relaxed atoms nearest to the defect, and any others that moved far, with the moments that VASP found in their spheres.

| Atom | From the defect (Å) | Offset x, y, z (Å) | Moved (Å) | Moment (μB) |
|---|---|---|---|---|
| Cr95 (the defect's) | 0.00 | 0.00 0.00 0.00 | 0.01 | 2.68 |
| O44 | 1.96 | 0.83 −1.40 1.08 | 0.04 | 0.01 |
| O37 | 1.96 | −1.01 −1.18 −1.19 | 0.02 | 0.00 |
| O43 | 1.96 | −1.64 −0.01 1.08 | 0.04 | 0.01 |
| O15 | 1.96 | −0.52 1.47 −1.19 | 0.01 | 0.00 |
| O21 | 1.96 | 0.81 1.42 1.08 | 0.05 | 0.01 |
| O38 | 1.96 | 1.53 −0.29 −1.19 | 0.02 | 0.00 |
| S83 | 3.16 | −1.16 −2.63 −1.33 | 0.02 | 0.00 |
| S78 | 3.17 | 2.86 0.32 −1.33 | 0.01 | 0.00 |
| S76 | 3.17 | −1.70 2.32 −1.33 | 0.01 | 0.00 |
| S80 | 3.32 | −2.34 0.04 2.35 | 0.02 | 0.00 |
| S81 | 3.32 | 1.15 −2.04 2.36 | 0.02 | 0.00 |
| S73 | 3.33 | 1.20 2.02 2.36 | 0.02 | 0.00 |
| O27 | 3.40 | −0.86 −3.28 −0.06 | 0.03 | 0.01 |

VASP's levels round the last filled one were these, in eV.

```
 spin component 1
 k-point     1 :       0.2300   -0.2300    0.2920
  band No.  band energies     occupation
    348       0.9493      1.00000
    349       0.9831      1.00000
    350       0.9993      1.00000
    351       1.0472      1.00000
    352       1.0912      1.00000
    353       1.1011      1.00000
    354       5.1451      0.00000
    355       5.1524      0.00000
    356       5.3633      0.00000
    357       5.3842      0.00000
    358       5.3968      0.00000
    359       5.4129      0.00000
 spin component 2
 k-point     1 :       0.2300   -0.2300    0.2920
  band No.  band energies     occupation
    345       0.9351      1.00000
    346       0.9547      1.00000
    347       0.9720      1.00000
    348       1.0199      1.00000
    349       1.0574      1.00000
    350       1.0841      1.00000
    351       5.3452      0.00000
    352       5.3559      0.00000
    353       5.3832      0.00000
    354       5.3970      0.00000
    355       5.4300      0.00000
    356       5.4349      0.00000
```

The mean potential at the atoms differs from the perfect cell's so that −0.041 eV is added to each, and the perfect cell's highest filled level, 1.016 eV, is taken away. The shares are from VASP's projections on the atoms.

| Spin | Band | Level (eV) | Filling | Atoms spanned | Largest shares |
|---|---|---|---|---|---|
| up | 353 | 0.04 | 1.00 | 11.5 | Cr91 25%, Cr95 8%, O22 6% |
| up | 354 | 4.09 | 0.00 | 2.9 | Cr95 56%, Cr96 12%, Cr93 11% |
| up | 355 | 4.10 | 0.00 | 2.7 | Cr95 58%, Cr91 13%, Cr93 5% |
| down | 350 | 0.03 | 1.00 | 6.4 | Cr97 38%, O52 5%, O53 5% |
| down | 351 | 4.29 | 0.00 | 2.6 | Cr94 60%, Cr92 12%, Cr97 5% |

E_defect − E_perfect = −883.0251 − (−879.4062) = −3.619 eV.

With the second sampling of k the same atoms gave this.

```
   1 F= -.88301212E+03 E0= -.88301212E+03  d E =-.374856E-70  mag=     3.0000
```

There the difference is −883.0121 − (−879.3909) = −3.621 eV. The error bar is √(0.002² + 0.011²), which is rounded to 0.01 eV.

Against the pure elements, with E_F = 0, E_f = −3.619 − (−12.004) + (−11.032) = −2.65 ± 0.01 eV. It becomes −2.65 − (−9.06) + (−6.38) = 0.03 eV when O-rich and −2.65 − (−5.08) + (−2.41) = 0.02 eV when O-poor.

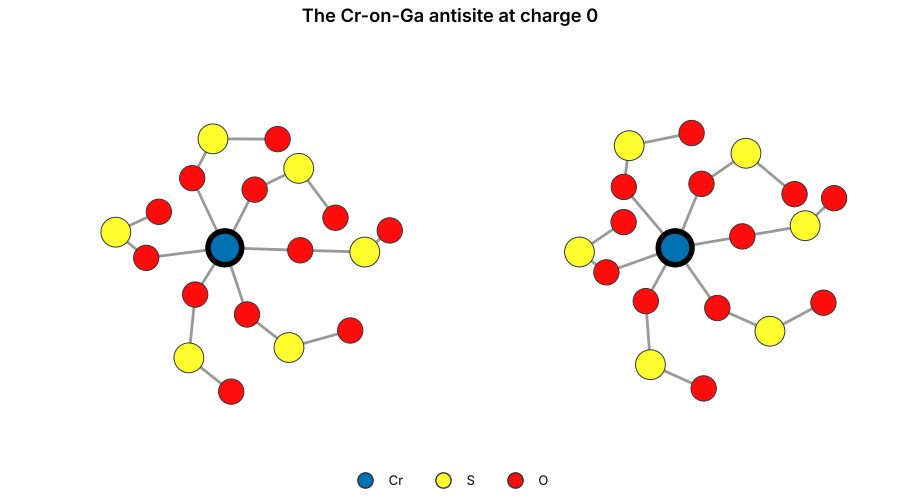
The relaxed atoms within 3.8 Å of the Cr-on-Ga antisite at charge 0, in two views. The defect's own atom has a thick black ring. No atom here has moved over 0.1 Å.

##### Charge −1

VASP printed this energy after each step of the relaxation, in eV, and then these last iterations.

```
   1 F= -.87652023E+03 E0= -.87652023E+03  d E =-.293620E-21  mag=     4.0002
   1 F= -.87621200E+03 E0= -.87621200E+03  d E =-.876212E+03  mag=     3.9717
   2 F= -.87747731E+03 E0= -.87747731E+03  d E =-.877477E+03  mag=     3.9478
   3 F= -.87662680E+03 E0= -.87662680E+03  d E =-.876627E+03  mag=     3.9579
   4 F= -.87784272E+03 E0= -.87784272E+03  d E =-.877843E+03  mag=     3.9830
   5 F= -.87737816E+03 E0= -.87737816E+03  d E =-.877378E+03  mag=     3.9859
   6 F= -.87806684E+03 E0= -.87806684E+03  d E =-.878067E+03  mag=     4.0005
   7 F= -.87791208E+03 E0= -.87791208E+03  d E =-.877912E+03  mag=     3.9993
   8 F= -.87814903E+03 E0= -.87814903E+03  d E =-.878149E+03  mag=     3.9997
   9 F= -.87807414E+03 E0= -.87807414E+03  d E =-.878074E+03  mag=     4.0004
  10 F= -.87817491E+03 E0= -.87817491E+03  d E =-.878175E+03  mag=     4.0002
  11 F= -.87814707E+03 E0= -.87814707E+03  d E =-.878147E+03  mag=     3.9997
  12 F= -.87817570E+03 E0= -.87817570E+03  d E =-.878176E+03  mag=     4.0002
  13 F= -.87817699E+03 E0= -.87817699E+03  d E =-.878177E+03  mag=     3.9988
  14 F= -.87817108E+03 E0= -.87817108E+03  d E =-.878171E+03  mag=     4.0000
  15 F= -.87817241E+03 E0= -.87817241E+03  d E =-.878172E+03  mag=     4.0002
  16 F= -.87816600E+03 E0= -.87816600E+03  d E =-.878166E+03  mag=     4.0000
  17 F= -.87816834E+03 E0= -.87816834E+03  d E =-.878168E+03  mag=     4.0000
   1 F= -.87816860E+03 E0= -.87816860E+03  d E =-.660265E-51  mag=     4.0000

       N       E                     dE             d eps       ncg     rms          rms(c)
DAV:   1    -0.878168582491E+03   -0.87817E+03   -0.63330E-04  1056   0.171E-01    0.511E-02
DAV:   2    -0.878168613845E+03   -0.31354E-04   -0.39985E-04   848   0.822E-02    0.419E-02
DAV:   3    -0.878168605986E+03    0.78595E-05   -0.11951E-04   792   0.708E-02    0.365E-02
DAV:   4    -0.878168598920E+03    0.70658E-05   -0.47369E-05   784   0.404E-02
   1 F= -.87816860E+03 E0= -.87816860E+03  d E =-.660265E-51  mag=     4.0000

  free  energy   TOTEN  =      -878.16859892 eV
  energy  without entropy=     -878.16859892  energy(sigma->0) =     -878.16859892
```

It has 1 electron more than the nominal charges would give. It started from the perfect crystal's positions, with the bonds round one or two ions bent to hold the extra charge, slightly shaken. In 19 steps F fell by 1.65 eV, E0 ended at −878.1686 eV, and the largest force ended at 0.451 eV/Å. The cell's moment is 4.00 μB, against 0.00 without the defect. The relaxation and the second sampling of k took 99 min of wall time on 16 CPU cores.

Its atoms are O 1 to 72, S 73 to 90, Cr 91 to 97 and Ga 98 to 102. These are the relaxed atoms nearest to the defect, and any others that moved far, with the moments that VASP found in their spheres.

| Atom | From the defect (Å) | Offset x, y, z (Å) | Moved (Å) | Moment (μB) |
|---|---|---|---|---|
| Cr95 (the defect's) | 0.00 | 0.00 0.00 0.00 | 0.11 | 3.45 |
| O15 | 2.00 | −0.53 1.52 −1.19 | 0.13 | −0.01 |
| O44 | 2.02 | 0.84 −1.43 1.14 | 0.05 | −0.01 |
| O21 | 2.08 | 0.76 1.53 1.19 | 0.13 | 0.00 |
| O37 | 2.11 | −1.27 −1.22 −1.17 | 0.21 | 0.00 |
| O38 | 2.11 | 1.61 −0.48 −1.29 | 0.28 | 0.00 |
| O43 | 2.15 | −1.78 −0.09 1.21 | 0.11 | 0.00 |
| S78 | 3.15 | 2.86 0.22 −1.30 | 0.11 | 0.01 |
| S76 | 3.16 | −1.74 2.32 −1.26 | 0.05 | 0.01 |
| S83 | 3.20 | −1.29 −2.65 −1.25 | 0.08 | 0.01 |
| O1 | 3.28 | 3.19 0.77 0.03 | 0.09 | 0.01 |
| S81 | 3.36 | 1.09 −2.05 2.42 | 0.02 | 0.00 |
| O2 | 3.38 | −2.42 2.37 0.04 | 0.05 | 0.00 |
| S73 | 3.41 | 1.15 2.05 2.46 | 0.08 | 0.01 |

VASP's levels round the last filled one were these, in eV.

```
 spin component 1
 k-point     1 :       0.2300   -0.2300    0.2920
  band No.  band energies     occupation
    349       1.2109      1.00000
    350       1.2379      1.00000
    351       2.7496      1.00000
    352       2.8575      1.00000
    353       3.5647      1.00000
    354       4.7692      1.00000
    355       5.3608      0.00000
    356       5.4091      0.00000
    357       5.4632      0.00000
    358       5.4950      0.00000
    359       5.5742      0.00000
    360       5.5999      0.00000
 spin component 2
 k-point     1 :       0.2300   -0.2300    0.2920
  band No.  band energies     occupation
    345       0.9395      1.00000
    346       0.9954      1.00000
    347       1.0445      1.00000
    348       1.0648      1.00000
    349       1.1118      1.00000
    350       1.1933      1.00000
    351       5.2711      0.00000
    352       5.3159      0.00000
    353       5.3476      0.00000
    354       5.4088      0.00000
    355       5.4420      0.00000
    356       5.4668      0.00000
```

The mean potential at the atoms differs from the perfect cell's so that −0.072 eV is added to each, and the perfect cell's highest filled level, 1.016 eV, is taken away. The shares are from VASP's projections on the atoms.

| Spin | Band | Level (eV) | Filling | Atoms spanned | Largest shares |
|---|---|---|---|---|---|
| up | 349 | 0.12 | 1.00 | 10.2 | Cr91 20%, Cr96 18%, O22 8% |
| up | 350 | 0.15 | 1.00 | 10.4 | Cr96 20%, Cr91 16%, O48 10% |
| up | 351 | 1.66 | 1.00 | 1.3 | Cr95 86%, O15 3%, O44 3% |
| up | 352 | 1.77 | 1.00 | 1.3 | Cr95 88% |
| up | 353 | 2.48 | 1.00 | 1.2 | Cr95 92% |
| up | 354 | 3.68 | 1.00 | 1.5 | Cr95 82%, O38 3%, O37 3% |
| up | 355 | 4.27 | 0.00 | 1.9 | Cr93 71%, Cr91 7%, O66 4% |
| down | 350 | 0.11 | 1.00 | 6 | Cr97 30%, O35 20%, O43 17% |
| down | 351 | 4.18 | 0.00 | 1.7 | Cr92 77%, O60 3%, O59 3% |

VASP's potentials at the atoms were these, in eV.

```
       1 -76.6270       2 -76.6549       3 -76.8540       4 -76.5817       5 -76.8460
       6 -76.6041       7 -76.8782       8 -76.7688       9 -76.8003      10 -76.8830
      11 -76.8572      12 -76.8542      13 -76.8659      14 -76.8226      15 -76.3470
      16 -76.5794      17 -76.7676      18 -76.8024      19 -76.9389      20 -76.9298
      21 -76.1426      22 -76.5563      23 -76.8203      24 -76.8149      25 -76.8618
      26 -76.9209      27 -76.6453      28 -76.7907      29 -76.5257      30 -76.8073
      31 -76.6264      32 -76.7924      33 -76.5072      34 -76.6483      35 -76.5245
      36 -76.5909      37 -76.0574      38 -76.0790      39 -76.8374      40 -76.8355
      41 -76.8229      42 -76.5748      43 -75.9231      44 -76.4123      45 -76.8852
      46 -76.8360      47 -76.6157      48 -76.4672      49 -76.9099      50 -76.8927
      51 -76.9042      52 -76.8146      53 -76.7815      54 -76.8115      55 -76.7043
      56 -76.5247      57 -76.7504      58 -76.7973      59 -76.8488      60 -76.8874
      61 -76.8049      62 -76.8262      63 -76.8210      64 -76.8824      65 -76.6792
      66 -76.8485      67 -76.9211      68 -76.8835      69 -76.9116      70 -76.7600
      71 -76.7005      72 -76.7541      73 -96.2474      74 -96.7091      75 -96.7309
      76 -96.3846      77 -96.6943      78 -96.2905      79 -96.7002      80 -96.1459
      81 -96.4176      82 -96.7082      83 -96.2571      84 -96.6736      85 -96.6820
      86 -96.6751      87 -96.6289      88 -96.7065      89 -96.7005      90 -96.6984
      91-159.1931      92-159.4032      93-159.3076      94-159.3454      95-155.2563
      96-159.1566      97-159.2540      98 -72.2401      99 -72.1845     100 -72.1885
     101 -72.2335     102 -72.1846
```

The point-charge model gives +0.295 eV for the images. Beyond 4.33 Å the 75 far atoms' potentials differ from the model's by −0.077 V, with a scatter of 0.074 V. So E_corr = 0.295 − (−1)(−0.077) = +0.218 eV.

E_defect − E_perfect = −878.1686 − (−879.4062) = 1.238 eV.

With the second sampling of k the same atoms gave this.

```
   1 F= -.87814831E+03 E0= -.87814831E+03  d E =-.120240E-20  mag=     4.0000
```

There the difference is −878.1483 − (−879.3909) = 1.243 eV. The error bar is √(0.005² + 0.074² + 0.014²), which is rounded to 0.08 eV.

Against the pure elements, with E_F = 0, E_f = 1.238 + (0.218) − (−12.004) + (−11.032) + (−1)(1.018) = 1.41 ± 0.08 eV. It becomes 1.41 − (−9.06) + (−6.38) = 4.08 eV when O-rich and 1.41 − (−5.08) + (−2.41) = 4.07 eV when O-poor.

##### Its transition levels

Its lowest states cross where E_F = (1.41 − (−2.65))/1 = 4.06 eV, from 0 to −1.

#### The Cr-on-S antisite, on site S1

##### Charge +1

VASP printed this energy after each step of the relaxation, in eV, and then these last iterations.

```
   1 F= -.87416430E+03 E0= -.87415809E+03  d E =-.124031E-01  mag=    -0.4393
   1 F= -.88522278E+03 E0= -.88521614E+03  d E =-.885223E+03  mag=    -0.3297
   2 F= -.87977181E+03 E0= -.87977177E+03  d E =-.879772E+03  mag=     0.3529
   1 F= -.88550160E+03 E0= -.88549636E+03  d E =-.104646E-01  mag=    -0.6071
   1 F= -.88514640E+03 E0= -.88514640E+03  d E =-.636172E-11  mag=    -1.0001
   1 F= -.88566834E+03 E0= -.88566834E+03  d E =-.333817E-05  mag=    -1.0001
   1 F= -.88553780E+03 E0= -.88553780E+03  d E =-.863176E-30  mag=    -0.9998
   1 F= -.88572061E+03 E0= -.88572061E+03  d E =-.509259E-12  mag=    -0.9997
   1 F= -.88560168E+03 E0= -.88560168E+03  d E =-.236951E-14  mag=    -1.0000
   1 F= -.88577314E+03 E0= -.88577314E+03  d E =-.190623E-16  mag=    -1.0000
   1 F= -.88571705E+03 E0= -.88571705E+03  d E =-.137718E-11  mag=    -0.9973
   1 F= -.88579148E+03 E0= -.88579148E+03  d E =-.618305E-14  mag=    -1.0000
   1 F= -.88576183E+03 E0= -.88576183E+03  d E =-.417814E-15  mag=    -0.9963
   1 F= -.88579204E+03 E0= -.88579204E+03  d E =-.149895E-13  mag=    -0.9979
   1 F= -.88578786E+03 E0= -.88578786E+03  d E =-.861808E-31  mag=    -1.0000
   1 F= -.88578295E+03 E0= -.88578295E+03  d E =-.357043E-25  mag=    -1.0000
   1 F= -.88578402E+03 E0= -.88578402E+03  d E =-.483354E-12  mag=    -1.0000
   1 F= -.88577332E+03 E0= -.88577332E+03  d E =-.271297E-36  mag=    -1.0000
   1 F= -.88577761E+03 E0= -.88577761E+03  d E =-.323717E-21  mag=    -1.0000
   1 F= -.88577771E+03 E0= -.88577771E+03  d E =-.824253E-34  mag=    -1.0015
   1 F= -.88522740E+03 E0= -.88522740E+03  d E =-.885227E+03  mag=    -1.0000
   2 F= -.88577877E+03 E0= -.88577877E+03  d E =-.885779E+03  mag=    -1.0000
   3 F= -.88577343E+03 E0= -.88577343E+03  d E =-.885773E+03  mag=    -1.0000
   4 F= -.88577756E+03 E0= -.88577756E+03  d E =-.885778E+03  mag=    -1.0000
   5 F= -.88576530E+03 E0= -.88576530E+03  d E =-.885765E+03  mag=    -1.0000
   6 F= -.88577196E+03 E0= -.88577196E+03  d E =-.885772E+03  mag=    -1.0000
   7 F= -.88575613E+03 E0= -.88575613E+03  d E =-.885756E+03  mag=    -1.0000
   8 F= -.88577455E+03 E0= -.88577455E+03  d E =-.885775E+03  mag=    -1.0000
   9 F= -.88573791E+03 E0= -.88573791E+03  d E =-.885738E+03  mag=    -1.0000
  10 F= -.88579825E+03 E0= -.88579825E+03  d E =-.885798E+03  mag=    -1.0000
  11 F= -.88575933E+03 E0= -.88575933E+03  d E =-.885759E+03  mag=    -1.0000
  12 F= -.88579805E+03 E0= -.88579805E+03  d E =-.885798E+03  mag=    -1.0000
  13 F= -.88579298E+03 E0= -.88579298E+03  d E =-.885793E+03  mag=    -1.0000
  14 F= -.88579582E+03 E0= -.88579582E+03  d E =-.885796E+03  mag=    -1.0000
  15 F= -.88578489E+03 E0= -.88578489E+03  d E =-.885785E+03  mag=    -1.0000
  16 F= -.88579513E+03 E0= -.88579513E+03  d E =-.885795E+03  mag=    -1.0000
  17 F= -.88577577E+03 E0= -.88577577E+03  d E =-.885776E+03  mag=    -1.0000
   1 F= -.88577598E+03 E0= -.88577598E+03  d E =-.152809E-29  mag=    -1.0000
   1 F= -.88579854E+03 E0= -.88579854E+03  d E =-.729560E-28  mag=    -1.0000

       N       E                     dE             d eps       ncg     rms          rms(c)
...
DAV:   9    -0.885803532549E+03    0.12640E-01   -0.37447E-02  2592   0.848E-01    0.432E-01
DAV:  10    -0.885801638930E+03    0.18936E-02   -0.12898E-02  2224   0.408E-01    0.301E-01
DAV:  11    -0.885799577897E+03    0.20610E-02   -0.42714E-03  2128   0.360E-01    0.187E-01
DAV:  12    -0.885798457613E+03    0.11203E-02   -0.31671E-03  2064   0.312E-01    0.131E-01
DAV:  13    -0.885798560810E+03   -0.10320E-03   -0.31586E-03  1816   0.160E-01    0.135E-01
DAV:  14    -0.885798536302E+03    0.24507E-04   -0.27068E-04   872   0.797E-02
   1 F= -.88579854E+03 E0= -.88579854E+03  d E =-.729560E-28  mag=    -1.0000

  free  energy   TOTEN  =      -885.79853630 eV
  energy  without entropy=     -885.79853630  energy(sigma->0) =     -885.79853630
```

It has 4 holes more than the nominal charges would give. It started from the perfect crystal's positions, with the bonds round one or two ions bent to hold the extra charge, slightly shaken. In 39 steps F fell by 11.63 eV, E0 ended at −885.7985 eV, and the largest force ended at 0.343 eV/Å. The cell's moment is −1.00 μB, against 0.00 without the defect. The last 20 of those steps, a run of their own, and the second sampling of k took 65 min of wall time on 16 CPU cores.

Its atoms are O 1 to 72, S 73 to 89, Cr 90 to 96 and Ga 97 to 102. These are the relaxed atoms nearest to the defect, and any others that moved far, with the moments that VASP found in their spheres.

| Atom | From the defect (Å) | Offset x, y, z (Å) | Moved (Å) | Moment (μB) |
|---|---|---|---|---|
| Cr92 (the defect's) | 0.00 | 0.00 0.00 0.00 | 0.09 | 0.00 |
| O8 | 1.61 | 1.45 0.67 −0.21 | 0.19 | −0.01 |
| O45 | 1.62 | −0.48 −0.69 −1.39 | 0.09 | −0.01 |
| O60 | 1.63 | 0.16 −1.14 1.16 | 0.23 | 0.02 |
| O46 | 1.69 | −1.15 1.16 0.42 | 0.24 | −0.07 |
| O59 | 3.09 | −2.58 −1.44 0.89 | 0.15 | 0.00 |
| Cr91 | 3.23 | −1.20 −2.09 2.14 | 0.09 | −2.67 |
| O64 | 3.23 | 0.20 2.02 2.51 | 0.07 | −0.01 |
| Ga98 | 3.28 | 2.93 0.30 −1.45 | 0.14 | 0.00 |
| Cr93 | 3.29 | −1.28 2.66 1.44 | 0.08 | 2.00 |
| O25 | 3.40 | 2.02 −1.09 −2.51 | 0.07 | 0.00 |
| Ga101 | 3.47 | −1.25 −2.08 −2.48 | 0.07 | 0.00 |
| O4 | 3.50 | −1.43 −0.39 3.17 | 0.06 | 0.00 |
| O33 | 3.52 | 3.30 −1.19 −0.27 | 0.06 | 0.01 |

These pairs are much closer than any of their kind in the perfect crystal: Cr–Cr at 3.23 Å, Ga–Cr at 3.28 Å and Cr–Cr at 3.29 Å.

VASP's levels round the last filled one were these, in eV.

```
 spin component 1
 k-point     1 :       0.2300   -0.2300    0.2920
  band No.  band energies     occupation
    349       0.9190      1.00000
    350       0.9817      1.00000
    351       1.0216      1.00000
    352       1.0351      1.00000
    353       1.0892      1.00000
    354       1.1554      1.00000
    355       1.6149      0.00000
    356       3.4587      0.00000
    357       3.6464      0.00000
    358       4.1979      0.00000
    359       4.2601      0.00000
    360       5.1258      0.00000
 spin component 2
 k-point     1 :       0.2300   -0.2300    0.2920
  band No.  band energies     occupation
    350       0.9207      1.00000
    351       0.9544      1.00000
    352       0.9658      1.00000
    353       1.0172      1.00000
    354       1.0529      1.00000
    355       1.0806      1.00000
    356       3.2781      0.00000
    357       3.5290      0.00000
    358       3.9780      0.00000
    359       4.3529      0.00000
    360       4.6363      0.00000
    361       4.8393      0.00000
```

The mean potential at the atoms differs from the perfect cell's so that +0.025 eV is added to each, and the perfect cell's highest filled level, 1.016 eV, is taken away. The shares are from VASP's projections on the atoms.

| Spin | Band | Level (eV) | Filling | Atoms spanned | Largest shares |
|---|---|---|---|---|---|
| up | 354 | 0.16 | 1.00 | 4.9 | Cr90 43%, O23 7%, O72 5% |
| up | 355 | 0.62 | 0.00 | 2.3 | Cr93 66%, O46 5%, O66 5% |
| up | 356 | 2.47 | 0.00 | 2.8 | Cr92 57%, Cr93 14%, O8 10% |
| up | 357 | 2.65 | 0.00 | 2.2 | Cr92 66%, O46 8%, O45 7% |
| up | 358 | 3.21 | 0.00 | 3.3 | Cr93 49%, Cr92 23%, O64 4% |
| up | 359 | 3.27 | 0.00 | 2.7 | Cr93 59%, Cr92 14%, O65 5% |
| up | 360 | 4.13 | 0.00 | 2.9 | Cr92 56%, Cr91 13%, O60 8% |
| down | 355 | 0.09 | 1.00 | 8.2 | Cr94 31%, Cr96 8%, O28 7% |
| down | 356 | 2.29 | 0.00 | 3.3 | Cr92 44%, Cr93 32%, O45 6% |
| down | 357 | 2.54 | 0.00 | 2.3 | Cr92 64%, O8 9%, O45 7% |
| down | 358 | 2.99 | 0.00 | 2.8 | Cr93 53%, Cr92 25%, O46 6% |
| down | 359 | 3.36 | 0.00 | 3.1 | Cr93 44%, Cr92 35%, O45 4% |
| down | 360 | 3.64 | 0.00 | 1.7 | Cr93 76%, Cr92 8%, Cr91 3% |
| down | 361 | 3.85 | 0.00 | 4.3 | Cr92 37%, Cr93 29%, Cr91 8% |

VASP's potentials at the atoms were these, in eV.

```
       1 -77.0233       2 -76.8818       3 -76.8018       4 -76.9211       5 -76.6923
       6 -76.7248       7 -76.5611       8 -77.1644       9 -76.8980      10 -76.6349
      11 -76.9460      12 -76.6790      13 -76.6590      14 -76.6272      15 -76.6844
      16 -76.7834      17 -76.6704      18 -76.7531      19 -76.9492      20 -76.7135
      21 -76.8202      22 -76.6690      23 -76.5855      24 -77.1807      25 -76.7111
      26 -76.7436      27 -76.6674      28 -76.6141      29 -76.5851      30 -76.7209
      31 -76.8870      32 -76.6676      33 -76.7415      34 -76.9845      35 -76.7245
      36 -76.7670      37 -76.6368      38 -76.8962      39 -76.6758      40 -76.7332
      41 -76.5973      42 -76.5963      43 -76.7384      44 -76.9287      45 -77.2277
      46 -77.1963      47 -77.2733      48 -76.6546      49 -76.7066      50 -76.9639
      51 -77.1255      52 -76.6252      53 -77.0384      54 -76.8133      55 -76.6841
      56 -76.7679      57 -76.6437      58 -76.7703      59 -76.7193      60 -77.0739
      61 -77.0995      62 -76.6971      63 -76.8480      64 -77.0854      65 -77.2459
      66 -77.4191      67 -76.7014      68 -76.7636      69 -76.7126      70 -76.6266
      71 -76.6970      72 -76.6318      73 -96.5884      74 -96.8014      75 -96.4600
      76 -96.5904      77 -96.5540      78 -96.8228      79 -96.5457      80 -96.8137
      81 -96.5422      82 -96.4611      83 -96.5143      84 -96.5128      85 -96.5141
      86 -96.5632      87 -96.7439      88 -96.9348      89 -96.4814      90-159.2108
      91-159.3723      92-162.2346      93-161.5296      94-159.3506      95-159.2905
      96-159.3442      97 -72.1029      98 -72.0507      99 -72.1224     100 -72.0458
     101 -72.0717     102 -72.2186
```

Cr93, 3.3 Å away, lies 2.0 V from the far atoms' median, and its moment has gone from 2.69 to 2.00 μB, so it holds a carrier. So the alignment leaves out O66.

The point-charge model gives +0.295 eV for the images. Beyond 4.33 Å the 72 remaining far atoms' potentials differ from the model's by +0.066 V, with a scatter of 0.131 V. So E_corr = 0.295 − (+1)(0.066) = +0.229 eV.

E_defect − E_perfect = −885.7985 − (−879.4062) = −6.392 eV.

With the second sampling of k the same atoms gave this.

```
   1 F= -.88578896E+03 E0= -.88578896E+03  d E =-.206297E-21  mag=    -1.0000
```

There the difference is −885.7890 − (−879.3909) = −6.398 eV. The error bar is √(0.006² + 0.131² + 0.006²), which is rounded to 0.13 eV.

Against the pure elements, with E_F = 0, E_f = −6.392 + (0.229) − (−12.004) + (−7.878) + (+1)(1.018) = −1.02 ± 0.13 eV. It becomes −1.02 − (−9.06) + (−5.45) = 2.59 eV when O-rich and −1.02 − (−5.08) + (0.00) = 4.06 eV when O-poor.

##### Charge 0

VASP printed this energy after each step of the relaxation, in eV, and then these last iterations.

```
   1 F= -.88090372E+03 E0= -.88090372E+03  d E =-.245712E-29  mag=    -0.0010
   1 F= -.88274863E+03 E0= -.88274863E+03  d E =-.882749E+03  mag=     0.0002
   2 F= -.88124399E+03 E0= -.88124399E+03  d E =-.881244E+03  mag=     0.0009
   3 F= -.88389032E+03 E0= -.88389032E+03  d E =-.883890E+03  mag=    -0.0001
   4 F= -.88259615E+03 E0= -.88259615E+03  d E =-.882596E+03  mag=     0.0000
   5 F= -.88431520E+03 E0= -.88431520E+03  d E =-.884315E+03  mag=     0.0000
   6 F= -.88372526E+03 E0= -.88372526E+03  d E =-.883725E+03  mag=    -0.0000
   7 F= -.88445399E+03 E0= -.88445399E+03  d E =-.884454E+03  mag=    -0.0001
   8 F= -.88415703E+03 E0= -.88415703E+03  d E =-.884157E+03  mag=     0.0000
   9 F= -.88452269E+03 E0= -.88452269E+03  d E =-.884523E+03  mag=     0.0001
  10 F= -.88441978E+03 E0= -.88441978E+03  d E =-.884420E+03  mag=    -0.0001
  11 F= -.88453820E+03 E0= -.88453820E+03  d E =-.884538E+03  mag=    -0.0000
  12 F= -.88451577E+03 E0= -.88451577E+03  d E =-.884516E+03  mag=    -0.0001
  13 F= -.88455168E+03 E0= -.88455168E+03  d E =-.884552E+03  mag=     0.0001
  14 F= -.88452817E+03 E0= -.88452817E+03  d E =-.884528E+03  mag=     0.0000
  15 F= -.88454912E+03 E0= -.88454912E+03  d E =-.884549E+03  mag=    -0.0000
  16 F= -.88454844E+03 E0= -.88454844E+03  d E =-.884548E+03  mag=     0.0000
  17 F= -.88454500E+03 E0= -.88454500E+03  d E =-.884545E+03  mag=     0.0000
  18 F= -.88454309E+03 E0= -.88454309E+03  d E =-.884543E+03  mag=     0.0001
  19 F= -.88453838E+03 E0= -.88453838E+03  d E =-.884538E+03  mag=     0.0000
  20 F= -.88454252E+03 E0= -.88454252E+03  d E =-.884543E+03  mag=    -0.0000
   1 F= -.88454256E+03 E0= -.88454256E+03  d E =-.327727E-15  mag=     0.0000
   1 F= -.88454233E+03 E0= -.88454233E+03  d E =-.654063E-38  mag=    -0.0006
   1 F= -.88419219E+03 E0= -.88419219E+03  d E =-.884192E+03  mag=    -0.0000
   2 F= -.88454694E+03 E0= -.88454694E+03  d E =-.884547E+03  mag=    -0.0000
   3 F= -.88453345E+03 E0= -.88453345E+03  d E =-.884533E+03  mag=    -0.0000
   4 F= -.88454541E+03 E0= -.88454541E+03  d E =-.884545E+03  mag=     0.0000
   5 F= -.88451199E+03 E0= -.88451199E+03  d E =-.884512E+03  mag=    -0.0000
   6 F= -.88454948E+03 E0= -.88454948E+03  d E =-.884549E+03  mag=     0.0000
   7 F= -.88453819E+03 E0= -.88453819E+03  d E =-.884538E+03  mag=    -0.0000
   8 F= -.88454491E+03 E0= -.88454491E+03  d E =-.884545E+03  mag=    -0.0000
   9 F= -.88452775E+03 E0= -.88452775E+03  d E =-.884528E+03  mag=     0.0000
  10 F= -.88454761E+03 E0= -.88454761E+03  d E =-.884548E+03  mag=     0.0000
  11 F= -.88451006E+03 E0= -.88451006E+03  d E =-.884510E+03  mag=    -0.0000
  12 F= -.88455117E+03 E0= -.88455117E+03  d E =-.884551E+03  mag=    -0.0000
   1 F= -.88455131E+03 E0= -.88455131E+03  d E =-.973415E-20  mag=    -0.0000

       N       E                     dE             d eps       ncg     rms          rms(c)
DAV:   1    -0.884551300845E+03   -0.88455E+03   -0.49537E-04   944   0.158E-01    0.863E-02
DAV:   2    -0.884551308752E+03   -0.79067E-05   -0.43908E-04   848   0.112E-01    0.471E-02
DAV:   3    -0.884551308401E+03    0.35026E-06   -0.12261E-04   808   0.718E-02    0.377E-02
DAV:   4    -0.884551306355E+03    0.20466E-05   -0.52722E-05   784   0.411E-02
   1 F= -.88455131E+03 E0= -.88455131E+03  d E =-.973415E-20  mag=    -0.0000

  free  energy   TOTEN  =      -884.55130635 eV
  energy  without entropy=     -884.55130635  energy(sigma->0) =     -884.55130635
```

It has 3 holes more than the nominal charges would give. It started from PET-MAD's structure, with the bonds round one or two ions bent to hold the extra charge, slightly shaken. In 36 steps F fell by 3.65 eV, E0 ended at −884.5513 eV, and the largest force ended at 0.227 eV/Å. The cell's moment is 0.00 μB, against 0.00 without the defect. The last 14 of those steps, a run of their own, and the second sampling of k took 32 min of wall time on 16 CPU cores.

Its atoms are O 1 to 72, S 73 to 89, Cr 90 to 96 and Ga 97 to 102. These are the relaxed atoms nearest to the defect, and any others that moved far, with the moments that VASP found in their spheres.

| Atom | From the defect (Å) | Offset x, y, z (Å) | Moved (Å) | Moment (μB) |
|---|---|---|---|---|
| Cr92 (the defect's) | 0.00 | 0.00 0.00 0.00 | 0.06 | 0.00 |
| O45 | 1.63 | −0.43 −0.71 −1.40 | 0.14 | 0.00 |
| O8 | 1.63 | 1.46 0.70 −0.17 | 0.21 | −0.01 |
| O46 | 1.63 | −1.14 1.11 0.37 | 0.16 | −0.02 |
| O60 | 1.64 | 0.13 −1.13 1.18 | 0.20 | 0.03 |
| O59 | 3.16 | −2.64 −1.42 1.00 | 0.07 | 0.00 |
| Ga98 | 3.23 | 2.91 0.31 −1.38 | 0.11 | 0.00 |
| Cr91 | 3.24 | −1.20 −2.07 2.19 | 0.08 | −2.67 |
| O64 | 3.26 | 0.26 2.01 2.55 | 0.02 | 0.00 |
| Cr93 | 3.30 | −1.26 2.67 1.48 | 0.07 | 2.67 |
| O25 | 3.40 | 2.05 −1.11 −2.47 | 0.06 | 0.01 |
| Ga101 | 3.43 | −1.24 −2.08 −2.44 | 0.07 | 0.00 |
| O33 | 3.52 | 3.31 −1.19 −0.21 | 0.05 | 0.01 |
| O4 | 3.58 | −1.42 −0.41 3.26 | 0.02 | 0.00 |

These pairs are much closer than any of their kind in the perfect crystal: Ga–Cr at 3.23 Å, Cr–Cr at 3.24 Å and Cr–Cr at 3.30 Å.

VASP's levels round the last filled one were these, in eV.

```
 spin component 1
 k-point     1 :       0.2300   -0.2300    0.2920
  band No.  band energies     occupation
    350       0.9466      1.00000
    351       0.9630      1.00000
    352       0.9837      1.00000
    353       1.0253      1.00000
    354       1.0737      1.00000
    355       1.0960      1.00000
    356       3.9213      0.00000
    357       3.9734      0.00000
    358       5.0212      0.00000
    359       5.3489      0.00000
    360       5.3569      0.00000
    361       5.3754      0.00000
 spin component 2
 k-point     1 :       0.2300   -0.2300    0.2920
  band No.  band energies     occupation
    350       0.9222      1.00000
    351       0.9680      1.00000
    352       0.9795      1.00000
    353       1.0142      1.00000
    354       1.0506      1.00000
    355       1.0727      1.00000
    356       3.9158      0.00000
    357       3.9713      0.00000
    358       5.1042      0.00000
    359       5.2831      0.00000
    360       5.3442      0.00000
    361       5.3570      0.00000
```

The mean potential at the atoms differs from the perfect cell's so that −0.033 eV is added to each, and the perfect cell's highest filled level, 1.016 eV, is taken away. The shares are from VASP's projections on the atoms.

| Spin | Band | Level (eV) | Filling | Atoms spanned | Largest shares |
|---|---|---|---|---|---|
| up | 355 | 0.05 | 1.00 | 7.4 | Cr93 33%, Cr90 13%, O46 4% |
| up | 356 | 2.87 | 0.00 | 2.2 | Cr92 66%, O8 8%, O45 7% |
| up | 357 | 2.92 | 0.00 | 2.1 | Cr92 67%, O46 9%, O45 7% |
| up | 358 | 3.97 | 0.00 | 3.7 | Cr92 44%, Cr93 26%, O45 6% |
| down | 355 | 0.02 | 1.00 | 5.8 | Cr91 39%, O30 6%, O5 5% |
| down | 356 | 2.87 | 0.00 | 2.3 | Cr92 65%, O8 7%, O45 7% |
| down | 357 | 2.92 | 0.00 | 2.1 | Cr92 67%, O60 8%, O45 7% |
| down | 358 | 4.05 | 0.00 | 3.9 | Cr92 41%, Cr91 29%, O8 6% |

E_defect − E_perfect = −884.5513 − (−879.4062) = −5.145 eV.

With the second sampling of k the same atoms gave this.

```
   1 F= -.88454154E+03 E0= -.88454154E+03  d E =-.376679E-43  mag=    -0.0000
```

There the difference is −884.5415 − (−879.3909) = −5.151 eV. The error bar is √(0.006² + 0.006²), which is rounded to 0.01 eV.

Against the pure elements, with E_F = 0, E_f = −5.145 − (−12.004) + (−7.878) = −1.02 ± 0.01 eV. It becomes −1.02 − (−9.06) + (−5.45) = 2.59 eV when O-rich and −1.02 − (−5.08) + (0.00) = 4.06 eV when O-poor.

##### Its transition levels

Of these states, that at 0 is lowest for every Fermi level in the gap. This leaves out charges −3, −2 and −1, for which no run reached a usable energy, and which could add a level.

#### The Ga vacancy, on site Ga1

##### Charge +1

VASP printed this energy after each step of the relaxation, in eV, and then these last iterations.

```
   1 F= -.85393032E+03 E0= -.85392786E+03  d E =-.492262E-02  mag=     2.0219
   1 F= -.84871949E+03 E0= -.84871372E+03  d E =-.848719E+03  mag=     2.0758
   2 F= -.85678171E+03 E0= -.85677876E+03  d E =-.856782E+03  mag=     2.3898
   3 F= -.85700698E+03 E0= -.85700178E+03  d E =-.857007E+03  mag=     2.6850
   4 F= -.85607930E+03 E0= -.85607388E+03  d E =-.856079E+03  mag=     2.6688
   5 F= -.85801867E+03 E0= -.85801342E+03  d E =-.858019E+03  mag=     2.6726
   6 F= -.85690091E+03 E0= -.85689734E+03  d E =-.856901E+03  mag=     2.3420
   7 F= -.85824237E+03 E0= -.85823837E+03  d E =-.858242E+03  mag=     2.4121
   8 F= -.85757665E+03 E0= -.85757645E+03  d E =-.857577E+03  mag=     2.0467
   9 F= -.85842689E+03 E0= -.85842316E+03  d E =-.858427E+03  mag=     2.3498
  10 F= -.85808481E+03 E0= -.85808418E+03  d E =-.858085E+03  mag=     2.0636
  11 F= -.85848836E+03 E0= -.85848661E+03  d E =-.858488E+03  mag=     2.1592
  12 F= -.85838060E+03 E0= -.85838057E+03  d E =-.858381E+03  mag=     1.9933
  13 F= -.85851160E+03 E0= -.85851103E+03  d E =-.858512E+03  mag=     2.0735
  14 F= -.85849089E+03 E0= -.85849086E+03  d E =-.858491E+03  mag=     1.9652
  15 F= -.85852363E+03 E0= -.85852358E+03  d E =-.858524E+03  mag=     1.9916
  16 F= -.85850225E+03 E0= -.85850225E+03  d E =-.858502E+03  mag=     2.0054
  17 F= -.85852346E+03 E0= -.85852345E+03  d E =-.858523E+03  mag=     2.0033
  18 F= -.85851619E+03 E0= -.85851618E+03  d E =-.858516E+03  mag=     2.0108
  19 F= -.85852205E+03 E0= -.85852202E+03  d E =-.858522E+03  mag=     1.9981
  20 F= -.85850936E+03 E0= -.85850933E+03  d E =-.858509E+03  mag=     1.9980
  21 F= -.85851888E+03 E0= -.85851887E+03  d E =-.858519E+03  mag=     1.9978
  22 F= -.85849276E+03 E0= -.85849276E+03  d E =-.858493E+03  mag=     1.9958
   1 F= -.85851843E+03 E0= -.85851841E+03  d E =-.387057E-04  mag=     2.0000

       N       E                     dE             d eps       ncg     rms          rms(c)
...
DAV:   7    -0.858521184979E+03    0.19279E-01   -0.21746E-01  2168   0.125E+00    0.165E+00
DAV:   8    -0.858520720013E+03    0.46497E-03   -0.68961E-02  1856   0.748E-01    0.157E+00
DAV:   9    -0.858514747871E+03    0.59721E-02   -0.50809E-02  2320   0.490E-01    0.569E-01
DAV:  10    -0.858518501305E+03   -0.37534E-02   -0.93831E-03  1800   0.282E-01    0.606E-01
DAV:  11    -0.858518249096E+03    0.25221E-03   -0.45673E-03  2008   0.254E-01    0.281E-01
DAV:  12    -0.858518425893E+03   -0.17680E-03   -0.16633E-03  1344   0.160E-01
   1 F= -.85851843E+03 E0= -.85851841E+03  d E =-.387057E-04  mag=     2.0000

  free  energy   TOTEN  =      -858.51842589 eV
  energy  without entropy=     -858.51838719  energy(sigma->0) =     -858.51840654
```

It has 4 holes more than the nominal charges would give. It started from the perfect crystal's positions, with the bonds round one or two ions bent to hold the extra charge, slightly shaken. In 24 steps F fell by 4.59 eV, E0 ended at −858.5184 eV, and the largest force ended at 0.283 eV/Å. The cell's moment is 2.00 μB, against 0.00 without the defect. The relaxation and the second sampling of k took 149 min of wall time on 16 CPU cores.

Its atoms are O 1 to 72, S 73 to 90, Cr 91 to 96 and Ga 97 to 101. These are the relaxed atoms nearest to the defect, and any others that moved far, with the moments that VASP found in their spheres.

| Atom | From the defect (Å) | Offset x, y, z (Å) | Moved (Å) | Moment (μB) |
|---|---|---|---|---|
| O21 | 1.90 | 0.63 1.39 1.13 | 0.16 | 0.21 |
| O44 | 1.93 | 0.86 −1.31 1.13 | 0.09 | 0.23 |
| O37 | 2.05 | −1.19 −1.08 −1.27 | 0.22 | 0.42 |
| O43 | 2.05 | −1.70 −0.22 1.12 | 0.19 | −0.12 |
| O38 | 2.06 | 1.53 −0.51 −1.28 | 0.23 | 0.28 |
| O15 | 2.12 | −0.39 1.56 −1.37 | 0.23 | 0.09 |
| S83 | 3.09 | −1.15 −2.55 −1.32 | 0.07 | −0.02 |
| S78 | 3.10 | 2.79 0.22 −1.33 | 0.11 | −0.02 |
| S76 | 3.12 | −1.60 2.31 −1.36 | 0.09 | −0.01 |
| O1 | 3.26 | 3.14 0.87 −0.06 | 0.13 | 0.01 |
| O2 | 3.28 | −2.26 2.37 −0.05 | 0.13 | 0.03 |
| S73 | 3.28 | 1.11 2.03 2.33 | 0.09 | −0.02 |
| O27 | 3.29 | −0.83 −3.19 −0.05 | 0.08 | 0.02 |
| S81 | 3.30 | 1.16 −2.00 2.36 | 0.04 | −0.02 |

VASP's levels round the last filled one were these, in eV.

```
 spin component 1
 k-point     1 :       0.2300   -0.2300    0.2920
  band No.  band energies     occupation
    340       0.6553      1.00000
    341       0.6828      1.00000
    342       0.7275      1.00000
    343       0.7477      1.00000
    344       0.7831      1.00000
    345       0.8226      1.00000
    346       1.2840      0.00000
    347       4.2620      0.00000
    348       4.3289      0.00000
    349       4.9349      0.00000
    350       5.0517      0.00000
    351       5.0799      0.00000
 spin component 2
 k-point     1 :       0.2300   -0.2300    0.2920
  band No.  band energies     occupation
    338       0.6684      1.00000
    339       0.7117      1.00000
    340       0.7340      1.00000
    341       0.8078      1.00000
    342       0.8312      1.00000
    343       1.0978      0.99962
    344       1.1931      0.00038
    345       1.2509      0.00000
    346       1.3225      0.00000
    347       4.3041      0.00000
    348       4.4657      0.00000
    349       4.5697      0.00000
```

The mean potential at the atoms differs from the perfect cell's so that +0.284 eV is added to each, and the perfect cell's highest filled level, 1.016 eV, is taken away. The shares are from VASP's projections on the atoms.

| Spin | Band | Level (eV) | Filling | Atoms spanned | Largest shares |
|---|---|---|---|---|---|
| up | 345 | 0.09 | 1.00 | 7.1 | Cr93 35%, O46 6%, O65 6% |
| up | 346 | 0.55 | 0.00 | 3.6 | Cr95 48%, O48 17%, O43 11% |
| up | 347 | 3.53 | 0.00 | 1.8 | Cr95 74%, O18 5%, O17 4% |
| up | 348 | 3.60 | 0.00 | 1.8 | Cr95 75%, O16 6%, O71 5% |
| down | 343 | 0.37 | 1.00 | 12.2 | O38 16%, O44 13%, O4 12% |
| down | 344 | 0.46 | 0.00 | 12.6 | O21 15%, O36 12%, Cr96 11% |
| down | 345 | 0.52 | 0.00 | 10.5 | Cr96 21%, O44 13%, O34 10% |
| down | 346 | 0.59 | 0.00 | 6.2 | O37 31%, O29 16%, O38 16% |
| down | 347 | 3.57 | 0.00 | 1.3 | Cr95 88% |
| down | 348 | 3.73 | 0.00 | 1.8 | Cr96 75%, O34 6%, O52 4% |
| down | 349 | 3.84 | 0.00 | 1.9 | Cr96 73%, O36 4%, O35 4% |

VASP's potentials at the atoms were these, in eV.

```
       1 -76.9035       2 -76.8886       3 -77.1017       4 -77.2139       5 -77.0121
       6 -77.1372       7 -77.0190       8 -76.8530       9 -77.0271      10 -77.1406
      11 -77.0779      12 -77.2377      13 -77.0169      14 -77.0394      15 -76.0266
      16 -77.0549      17 -77.5005      18 -77.1619      19 -77.0571      20 -77.1094
      21 -76.5582      22 -77.0984      23 -76.9901      24 -76.9741      25 -77.2822
      26 -77.0070      27 -77.3111      28 -77.1875      29 -77.8667      30 -76.9287
      31 -77.0455      32 -77.1577      33 -77.0387      34 -77.4659      35 -77.2587
      36 -77.7418      37 -77.2435      38 -76.5300      39 -76.9145      40 -76.9788
      41 -77.1077      42 -77.3310      43 -76.3390      44 -76.4712      45 -76.9743
      46 -76.8506      47 -77.0210      48 -77.8159      49 -77.1343      50 -77.1590
      51 -77.0410      52 -77.1409      53 -77.1176      54 -77.0485      55 -76.9597
      56 -77.0952      57 -76.9226      58 -77.0539      59 -76.9386      60 -76.9773
      61 -76.9616      62 -77.1546      63 -77.0305      64 -77.0530      65 -77.0225
      66 -77.0480      67 -76.9938      68 -77.1113      69 -77.2243      70 -77.3887
      71 -77.2015      72 -76.9137      73 -96.6377      74 -96.8688      75 -96.8975
      76 -96.3943      77 -96.8931      78 -96.5376      79 -96.7528      80 -96.6514
      81 -96.5611      82 -96.7918      83 -96.9888      84 -97.0665      85 -97.0653
      86 -96.7850      87 -96.9099      88 -96.9061      89 -96.8760      90 -96.9380
      91-159.6376      92-159.8024      93-159.5805      94-160.0296      95-161.1991
      96-160.7228      97 -72.3843      98 -72.4132      99 -72.4661     100 -72.3358
     101 -72.3986
```

Cr95, 5.8 Å away, lies 1.5 V from the far atoms' median, and its moment has gone from 2.69 to 2.25 μB, so it holds a carrier. So the alignment leaves out O17, O18, O70, O71 and Cr95.

The point-charge model gives +0.295 eV for the images. Beyond 4.33 Å the 67 remaining far atoms' potentials differ from the model's by +0.377 V, with a scatter of 0.150 V. So E_corr = 0.295 − (+1)(0.377) = −0.082 eV.

E_defect − E_perfect = −858.5184 − (−879.4062) = 20.888 eV.

With the second sampling of k the same atoms gave this.

```
   1 F= -.85852237E+03 E0= -.85852237E+03  d E =-.504541E-05  mag=     2.0000
```

There the difference is −858.5224 − (−879.3909) = 20.868 eV. The error bar is √(0.019² + 0.150² + 0.011²), which is rounded to 0.15 eV.

Against the pure elements, with E_F = 0, E_f = 20.888 + (−0.082) + (−11.032) + (+1)(1.018) = 10.79 ± 0.15 eV. It becomes 10.79 + (−6.38) = 4.41 eV when O-rich and 10.79 + (−2.41) = 8.38 eV when O-poor.

##### Charge 0

VASP printed this energy after each step of the relaxation, in eV, and then these last iterations.

```
   1 F= -.85383927E+03 E0= -.85383892E+03  d E =-.697025E-03  mag=     6.9859
   1 F= -.85177376E+03 E0= -.85176774E+03  d E =-.851774E+03  mag=     6.2173
   2 F= -.85565000E+03 E0= -.85564677E+03  d E =-.855650E+03  mag=     7.5694
   3 F= -.85682413E+03 E0= -.85681958E+03  d E =-.856824E+03  mag=     3.7508
   1 F= -.85419118E+03 E0= -.85418652E+03  d E =-.932731E-02  mag=     1.5124
   1 F= -.85699941E+03 E0= -.85699829E+03  d E =-.224348E-02  mag=     1.0012
   1 F= -.85671163E+03 E0= -.85671105E+03  d E =-.114979E-02  mag=     1.0000
   1 F= -.85722916E+03 E0= -.85722895E+03  d E =-.425448E-03  mag=     0.9981
   1 F= -.85700646E+03 E0= -.85700633E+03  d E =-.265751E-03  mag=     1.0077
   1 F= -.85735184E+03 E0= -.85735184E+03  d E =-.106149E-05  mag=     1.0000
   1 F= -.85728476E+03 E0= -.85728336E+03  d E =-.280814E-02  mag=     1.1206
   1 F= -.85740091E+03 E0= -.85740091E+03  d E =-.125793E-08  mag=     0.9961
   1 F= -.85733643E+03 E0= -.85733643E+03  d E =-.785980E-05  mag=     0.9978
   1 F= -.85742442E+03 E0= -.85742442E+03  d E =-.274507E-08  mag=     1.0000
   1 F= -.85739217E+03 E0= -.85739217E+03  d E =-.204144E-07  mag=     0.9986
   1 F= -.85743819E+03 E0= -.85743819E+03  d E =-.367821E-10  mag=     1.0001
   1 F= -.85741620E+03 E0= -.85741620E+03  d E =-.827734E-12  mag=     1.0002
   1 F= -.85744246E+03 E0= -.85744246E+03  d E =-.161629E-11  mag=     1.0000
   1 F= -.85743305E+03 E0= -.85743305E+03  d E =-.132826E-12  mag=     1.0000
   1 F= -.85744152E+03 E0= -.85744152E+03  d E =-.381409E-12  mag=     1.0000
   1 F= -.85742029E+03 E0= -.85742029E+03  d E =-.253964E-11  mag=     1.0000
   1 F= -.85744122E+03 E0= -.85744122E+03  d E =-.742631E-11  mag=     1.0022
   1 F= -.85743915E+03 E0= -.85743915E+03  d E =-.605070E-13  mag=     1.0000

       N       E                     dE             d eps       ncg     rms          rms(c)
...
DAV:   8    -0.857446110528E+03    0.40502E-02   -0.24543E-02  2096   0.566E-01    0.622E-01
DAV:   9    -0.857442577303E+03    0.35332E-02   -0.17014E-02  2440   0.454E-01    0.441E-01
DAV:  10    -0.857440644337E+03    0.19330E-02   -0.44130E-03  2024   0.302E-01    0.331E-01
DAV:  11    -0.857439446354E+03    0.11980E-02   -0.36272E-03  2080   0.308E-01    0.161E-01
DAV:  12    -0.857439032210E+03    0.41414E-03   -0.16008E-03  1456   0.241E-01    0.112E-01
DAV:  13    -0.857439145129E+03   -0.11292E-03   -0.16702E-03  1512   0.135E-01
   1 F= -.85743915E+03 E0= -.85743915E+03  d E =-.605070E-13  mag=     1.0000

  free  energy   TOTEN  =      -857.43914513 eV
  energy  without entropy=     -857.43914513  energy(sigma->0) =     -857.43914513
```

It has 3 holes more than the nominal charges would give. It started from PET-MAD's structure, with the bonds round one or two ions bent to hold the extra charge, slightly shaken. In 23 steps F fell by 3.60 eV, E0 ended at −857.4392 eV, and the largest force ended at 0.235 eV/Å. The cell's moment is 1.00 μB, against 0.00 without the defect. The relaxation and the second sampling of k took 258 min of wall time on 16 CPU cores.

Its atoms are O 1 to 72, S 73 to 90, Cr 91 to 96 and Ga 97 to 101. These are the relaxed atoms nearest to the defect, and any others that moved far, with the moments that VASP found in their spheres.

| Atom | From the defect (Å) | Offset x, y, z (Å) | Moved (Å) | Moment (μB) |
|---|---|---|---|---|
| O44 | 1.88 | 0.72 −1.22 1.23 | 0.27 | −0.29 |
| O43 | 1.88 | −1.54 −0.14 1.08 | 0.13 | −0.26 |
| O21 | 1.97 | 0.69 1.47 1.12 | 0.10 | 0.15 |
| O37 | 2.02 | −1.11 −1.07 −1.31 | 0.17 | 0.24 |
| O38 | 2.10 | 1.58 −0.57 −1.26 | 0.29 | 0.22 |
| O15 | 2.12 | −0.33 1.63 −1.32 | 0.27 | 0.04 |
| S83 | 3.07 | −1.15 −2.51 −1.35 | 0.11 | −0.01 |
| S78 | 3.10 | 2.79 0.22 −1.34 | 0.10 | −0.01 |
| S76 | 3.11 | −1.56 2.32 −1.36 | 0.13 | −0.01 |
| S80 | 3.25 | −2.29 −0.04 2.31 | 0.08 | 0.01 |
| O27 | 3.27 | −0.82 −3.17 −0.08 | 0.11 | 0.02 |
| O1 | 3.28 | 3.16 0.89 −0.09 | 0.10 | 0.01 |
| O2 | 3.29 | −2.26 2.39 −0.06 | 0.15 | 0.01 |
| S73 | 3.30 | 1.13 2.04 2.35 | 0.06 | −0.01 |

VASP's levels round the last filled one were these, in eV.

```
 spin component 1
 k-point     1 :       0.2300   -0.2300    0.2920
  band No.  band energies     occupation
    340       0.7229      1.00000
    341       0.7460      1.00000
    342       0.7664      1.00000
    343       0.8602      1.00000
    344       0.9292      1.00000
    345       0.9495      1.00000
    346       1.3084      0.00000
    347       4.8278      0.00000
    348       4.9222      0.00000
    349       4.9821      0.00000
    350       5.1069      0.00000
    351       5.1252      0.00000
 spin component 2
 k-point     1 :       0.2300   -0.2300    0.2920
  band No.  band energies     occupation
    339       0.7149      1.00000
    340       0.7545      1.00000
    341       0.8095      1.00000
    342       0.8453      1.00000
    343       0.8973      1.00000
    344       1.1008      1.00000
    345       1.3096      0.00000
    346       1.3402      0.00000
    347       4.5208      0.00000
    348       4.6100      0.00000
    349       4.9285      0.00000
    350       4.9572      0.00000
```

The mean potential at the atoms differs from the perfect cell's so that +0.224 eV is added to each, and the perfect cell's highest filled level, 1.016 eV, is taken away. The shares are from VASP's projections on the atoms.

| Spin | Band | Level (eV) | Filling | Atoms spanned | Largest shares |
|---|---|---|---|---|---|
| up | 344 | 0.14 | 1.00 | 11.9 | O15 14%, O16 13%, Cr95 13% |
| up | 345 | 0.16 | 1.00 | 11.5 | Cr95 20%, O43 14%, O48 9% |
| up | 346 | 0.52 | 0.00 | 5.4 | O44 30%, O43 26%, O34 9% |
| up | 347 | 4.04 | 0.00 | 1.4 | Cr96 83%, Cr93 5% |
| up | 348 | 4.13 | 0.00 | 1.7 | Cr93 77%, O65 4%, O24 3% |
| down | 343 | 0.11 | 1.00 | 10.4 | O15 23%, O2 12%, O16 10% |
| down | 344 | 0.31 | 1.00 | 8.8 | O37 19%, O38 18%, O4 13% |
| down | 345 | 0.52 | 0.00 | 8.5 | O38 21%, O37 18%, O4 13% |
| down | 346 | 0.55 | 0.00 | 7.2 | Cr96 29%, O36 13%, O21 12% |
| down | 347 | 3.73 | 0.00 | 1.7 | Cr96 77%, O35 4%, O34 4% |
| down | 348 | 3.82 | 0.00 | 1.8 | Cr96 74%, O6 6%, O36 5% |
| down | 349 | 4.14 | 0.00 | 2 | Cr94 70%, Cr92 8%, O12 4% |
| down | 350 | 4.17 | 0.00 | 2.3 | Cr94 64%, Cr92 14%, O10 3% |

E_defect − E_perfect = −857.4392 − (−879.4062) = 21.967 eV.

With the second sampling of k the same atoms gave this.

```
   1 F= -.85731623E+03 E0= -.85731623E+03  d E =-.414899E-11  mag=     1.0000
```

There the difference is −857.3162 − (−879.3909) = 22.075 eV. The error bar is √(0.108² + 0.009²), which is rounded to 0.11 eV.

Against the pure elements, with E_F = 0, E_f = 21.967 + (−11.032) = 10.93 ± 0.11 eV. It becomes 10.93 + (−6.38) = 4.55 eV when O-rich and 10.93 + (−2.41) = 8.52 eV when O-poor.

##### Charge −1

VASP printed this energy after each step of the relaxation, in eV, and then these last iterations.

```
   1 F= -.85290625E+03 E0= -.85290305E+03  d E =-.640256E-02  mag=     1.9960
   1 F= -.84983233E+03 E0= -.84982610E+03  d E =-.849832E+03  mag=     0.1371
   2 F= -.85498644E+03 E0= -.85498397E+03  d E =-.854986E+03  mag=     0.2272
   3 F= -.85511571E+03 E0= -.85511571E+03  d E =-.855116E+03  mag=    -0.0125
   4 F= -.85449609E+03 E0= -.85449398E+03  d E =-.854496E+03  mag=    -0.0789
   5 F= -.85580817E+03 E0= -.85580816E+03  d E =-.855808E+03  mag=    -0.0011
   6 F= -.85491897E+03 E0= -.85491896E+03  d E =-.854919E+03  mag=     0.4134
   7 F= -.85608589E+03 E0= -.85608188E+03  d E =-.856086E+03  mag=     0.3748
   8 F= -.85555030E+03 E0= -.85554917E+03  d E =-.855550E+03  mag=     0.1964
   9 F= -.85621818E+03 E0= -.85621818E+03  d E =-.856218E+03  mag=     0.6088
  10 F= -.85597023E+03 E0= -.85596461E+03  d E =-.855970E+03  mag=     0.8304
  11 F= -.85619872E+03 E0= -.85619697E+03  d E =-.856199E+03  mag=     1.4921
  12 F= -.85609159E+03 E0= -.85608972E+03  d E =-.856092E+03  mag=     0.5373
  13 F= -.85622802E+03 E0= -.85622765E+03  d E =-.856228E+03  mag=     0.4641
  14 F= -.85624571E+03 E0= -.85624571E+03  d E =-.856246E+03  mag=     0.0263
  15 F= -.85611621E+03 E0= -.85611621E+03  d E =-.856116E+03  mag=    -0.1253
  16 F= -.85623565E+03 E0= -.85623565E+03  d E =-.856236E+03  mag=    -0.0101
  17 F= -.85621438E+03 E0= -.85621436E+03  d E =-.856214E+03  mag=     0.0281
  18 F= -.85625312E+03 E0= -.85625307E+03  d E =-.856253E+03  mag=    -0.0029
  19 F= -.85625155E+03 E0= -.85625155E+03  d E =-.856252E+03  mag=    -0.0028
  20 F= -.85625626E+03 E0= -.85625621E+03  d E =-.856256E+03  mag=    -0.0045
  21 F= -.85624410E+03 E0= -.85624408E+03  d E =-.856244E+03  mag=     0.0021
  22 F= -.85625937E+03 E0= -.85625937E+03  d E =-.856259E+03  mag=     0.0025
  23 F= -.85623769E+03 E0= -.85623769E+03  d E =-.856238E+03  mag=    -0.0014
  24 F= -.85627201E+03 E0= -.85627201E+03  d E =-.856272E+03  mag=    -0.0012
  25 F= -.85624596E+03 E0= -.85624596E+03  d E =-.856246E+03  mag=    -0.0005
  26 F= -.85627494E+03 E0= -.85627494E+03  d E =-.856275E+03  mag=    -0.0027
  27 F= -.85626828E+03 E0= -.85626828E+03  d E =-.856268E+03  mag=    -0.0000
  28 F= -.85627442E+03 E0= -.85627442E+03  d E =-.856274E+03  mag=     0.0000
  29 F= -.85626483E+03 E0= -.85626483E+03  d E =-.856265E+03  mag=     0.0012
  30 F= -.85627176E+03 E0= -.85627176E+03  d E =-.856272E+03  mag=     0.0027
  31 F= -.85625284E+03 E0= -.85625284E+03  d E =-.856253E+03  mag=     0.0002
   1 F= -.85625279E+03 E0= -.85625279E+03  d E =-.624372E-06  mag=     0.0000
   1 F= -.85627471E+03 E0= -.85627471E+03  d E =-.313702E-05  mag=     0.0000

       N       E                     dE             d eps       ncg     rms          rms(c)
...
DAV:   8    -0.856269513760E+03    0.12674E-01   -0.86263E-02  2384   0.770E-01    0.178E+00
DAV:   9    -0.856269437768E+03    0.75991E-04   -0.31118E-02  2472   0.561E-01    0.980E-01
DAV:  10    -0.856273226203E+03   -0.37884E-02   -0.10961E-02  1792   0.360E-01    0.631E-01
DAV:  11    -0.856274463498E+03   -0.12373E-02   -0.12128E-02  2360   0.386E-01    0.400E-01
DAV:  12    -0.856274772079E+03   -0.30858E-03   -0.50323E-03  1704   0.197E-01    0.239E-01
DAV:  13    -0.856274714478E+03    0.57601E-04   -0.88744E-04  1040   0.117E-01
   1 F= -.85627471E+03 E0= -.85627471E+03  d E =-.313702E-05  mag=     0.0000

  free  energy   TOTEN  =      -856.27471448 eV
  energy  without entropy=     -856.27471134  energy(sigma->0) =     -856.27471291
```

It has 2 holes more than the nominal charges would give. It started from the perfect crystal's positions, with the bonds round one or two ions bent to hold the extra charge, slightly shaken. In 34 steps F fell by 3.37 eV, E0 ended at −856.2747 eV, and the largest force ended at 0.197 eV/Å. The cell's moment is 0.00 μB, against 0.00 without the defect. The relaxation and the second sampling of k took 197 min of wall time on 16 CPU cores.

Its atoms are O 1 to 72, S 73 to 90, Cr 91 to 96 and Ga 97 to 101. These are the relaxed atoms nearest to the defect, and any others that moved far, with the moments that VASP found in their spheres.

| Atom | From the defect (Å) | Offset x, y, z (Å) | Moved (Å) | Moment (μB) |
|---|---|---|---|---|
| O44 | 1.91 | 0.84 −1.25 1.17 | 0.16 | 0.21 |
| O43 | 1.92 | −1.60 −0.12 1.05 | 0.07 | −0.07 |
| O21 | 2.04 | 0.65 1.58 1.10 | 0.20 | −0.13 |
| O38 | 2.08 | 1.59 −0.49 −1.25 | 0.22 | 0.10 |
| O37 | 2.11 | −1.16 −1.15 −1.33 | 0.21 | −0.14 |
| O15 | 2.15 | −0.38 1.59 −1.40 | 0.28 | 0.12 |
| S78 | 3.13 | 2.84 0.21 −1.32 | 0.10 | −0.01 |
| S83 | 3.13 | −1.24 −2.56 −1.31 | 0.10 | 0.01 |
| S76 | 3.13 | −1.61 2.31 −1.37 | 0.09 | −0.01 |
| O2 | 3.25 | −2.27 2.33 −0.05 | 0.14 | 0.03 |
| S80 | 3.26 | −2.32 −0.02 2.28 | 0.08 | 0.00 |
| S81 | 3.30 | 1.16 −1.99 2.36 | 0.04 | −0.01 |
| O27 | 3.30 | −0.90 −3.18 −0.01 | 0.11 | −0.03 |
| O1 | 3.32 | 3.22 0.82 −0.02 | 0.09 | 0.01 |

VASP's levels round the last filled one were these, in eV.

```
 spin component 1
 k-point     1 :       0.2300   -0.2300    0.2920
  band No.  band energies     occupation
    340       0.8531      1.00000
    341       0.9018      1.00000
    342       0.9475      1.00000
    343       0.9843      1.00000
    344       1.0852      1.00000
    345       1.2100      0.99997
    346       1.3244      0.00003
    347       4.6950      0.00000
    348       4.8359      0.00000
    349       5.1022      0.00000
    350       5.1663      0.00000
    351       5.2010      0.00000
 spin component 2
 k-point     1 :       0.2300   -0.2300    0.2920
  band No.  band energies     occupation
    340       0.8913      1.00000
    341       0.9546      1.00000
    342       1.0049      1.00000
    343       1.0710      1.00000
    344       1.1001      1.00000
    345       1.1736      1.00000
    346       1.3592      0.00000
    347       4.9744      0.00000
    348       4.9977      0.00000
    349       5.0332      0.00000
    350       5.0617      0.00000
    351       5.1168      0.00000
```

The mean potential at the atoms differs from the perfect cell's so that +0.179 eV is added to each, and the perfect cell's highest filled level, 1.016 eV, is taken away. The shares are from VASP's projections on the atoms.

| Spin | Band | Level (eV) | Filling | Atoms spanned | Largest shares |
|---|---|---|---|---|---|
| up | 342 | 0.11 | 1.00 | 10.2 | O38 23%, O4 12%, Cr93 10% |
| up | 343 | 0.15 | 1.00 | 6.7 | O38 27%, O65 17%, O1 15% |
| up | 344 | 0.25 | 1.00 | 8.7 | O16 20%, O15 18%, Cr95 15% |
| up | 345 | 0.37 | 1.00 | 10.7 | O43 19%, Cr95 12%, O48 10% |
| up | 346 | 0.49 | 0.00 | 9.3 | Cr91 18%, O37 13%, O21 13% |
| up | 347 | 3.86 | 0.00 | 1.6 | Cr91 78%, O40 4%, O23 3% |
| up | 348 | 4.00 | 0.00 | 1.7 | Cr91 76%, O42 5%, O22 4% |
| down | 341 | 0.12 | 1.00 | 16.1 | O43 13%, Cr96 12%, O35 11% |
| down | 342 | 0.17 | 1.00 | 14.4 | O43 16%, O38 10%, O35 10% |
| down | 343 | 0.23 | 1.00 | 7.2 | O38 29%, O4 18%, Cr92 8% |
| down | 344 | 0.26 | 1.00 | 9.4 | O15 23%, Cr96 13%, O6 11% |
| down | 345 | 0.34 | 1.00 | 8.1 | O15 22%, O38 20%, O6 13% |
| down | 346 | 0.52 | 0.00 | 8.7 | O44 22%, O34 15%, O15 13% |
| down | 347 | 4.14 | 0.00 | 3.1 | Cr94 51%, Cr92 23%, Cr96 4% |
| down | 348 | 4.16 | 0.00 | 3.7 | Cr92 44%, Cr94 25%, Cr96 10% |

VASP's potentials at the atoms were these, in eV.

```
       1 -76.6684       2 -76.7273       3 -77.1711       4 -76.5774       5 -77.0676
       6 -76.6997       7 -77.1673       8 -76.9604       9 -77.0621      10 -77.2356
      11 -77.1134      12 -77.1511      13 -77.1299      14 -77.1448      15 -75.7869
      16 -76.6227      17 -77.0930      18 -77.0451      19 -77.2142      20 -77.2944
      21 -76.0488      22 -77.2651      23 -77.2601      24 -77.0439      25 -77.1588
      26 -77.1931      27 -77.0017      28 -77.0620      29 -76.7755      30 -77.0761
      31 -77.0423      32 -77.1158      33 -76.7398      34 -77.3849      35 -76.8438
      36 -76.9619      37 -76.0799      38 -75.7152      39 -77.0882      40 -77.1651
      41 -77.2110      42 -77.3145      43 -75.8406      44 -76.4222      45 -77.1040
      46 -77.0185      47 -77.0493      48 -76.7798      49 -77.2426      50 -77.1800
      51 -77.1033      52 -77.1197      53 -77.0002      54 -77.0912      55 -76.9410
      56 -76.8048      57 -77.0774      58 -77.0243      59 -77.1317      60 -77.0717
      61 -77.0439      62 -77.0919      63 -77.1473      64 -77.1368      65 -76.7081
      66 -77.0885      67 -77.1669      68 -77.1250      69 -77.2107      70 -77.0923
      71 -76.9653      72 -77.1413      73 -96.3923      74 -96.9667      75 -97.0926
      76 -96.1520      77 -96.9574      78 -96.1197      79 -96.9081      80 -96.2086
      81 -96.5655      82 -96.9858      83 -96.4280      84 -96.9534      85 -96.9976
      86 -96.9922      87 -96.8774      88 -96.9894      89 -96.9164      90 -97.0319
      91-160.2475      92-159.6473      93-159.5698      94-159.6804      95-159.5217
      96-159.7669      97 -72.5427      98 -72.4055      99 -72.5215     100 -72.4810
     101 -72.3941
```

The point-charge model gives +0.295 eV for the images. Beyond 4.33 Å the 74 far atoms' potentials differ from the model's by +0.214 V, with a scatter of 0.122 V. So E_corr = 0.295 − (−1)(0.214) = +0.509 eV.

E_defect − E_perfect = −856.2747 − (−879.4062) = 23.131 eV.

With the second sampling of k the same atoms gave this.

```
   1 F= -.85626938E+03 E0= -.85626937E+03  d E =-.354710E-05  mag=    -0.0000
```

There the difference is −856.2694 − (−879.3909) = 23.121 eV. The error bar is √(0.010² + 0.122² + 0.006²), which is rounded to 0.12 eV.

Against the pure elements, with E_F = 0, E_f = 23.131 + (0.509) + (−11.032) + (−1)(1.018) = 11.59 ± 0.12 eV. It becomes 11.59 + (−6.38) = 5.21 eV when O-rich and 11.59 + (−2.41) = 9.18 eV when O-poor.

##### Charge −2

VASP printed this energy after each step of the relaxation, in eV, and then these last iterations.

```
   1 F= -.85205568E+03 E0= -.85205561E+03  d E =-.146558E-03  mag=     1.0005
   1 F= -.84924814E+03 E0= -.84924403E+03  d E =-.849248E+03  mag=    -1.0061
   2 F= -.85392103E+03 E0= -.85391539E+03  d E =-.853921E+03  mag=     0.0050
   1 F= -.85222740E+03 E0= -.85222489E+03  d E =-.501131E-02  mag=    -1.0000
   1 F= -.85441742E+03 E0= -.85441568E+03  d E =-.348109E-02  mag=     1.0008
   1 F= -.85385241E+03 E0= -.85385241E+03  d E =-.760156E-11  mag=     0.9997
   1 F= -.85471968E+03 E0= -.85471934E+03  d E =-.674458E-03  mag=     0.9988
   1 F= -.85442584E+03 E0= -.85442577E+03  d E =-.141048E-03  mag=     1.0009
   1 F= -.85484337E+03 E0= -.85484330E+03  d E =-.134845E-03  mag=     1.0000
   1 F= -.85473449E+03 E0= -.85473449E+03  d E =-.512126E-06  mag=     1.0000
   1 F= -.85488806E+03 E0= -.85488804E+03  d E =-.336871E-04  mag=     1.0000
   1 F= -.85484007E+03 E0= -.85484007E+03  d E =-.136462E-05  mag=     1.0001
   1 F= -.85490908E+03 E0= -.85490908E+03  d E =-.356329E-05  mag=     1.0000
   1 F= -.85488243E+03 E0= -.85488243E+03  d E =-.467729E-06  mag=     0.9997
   1 F= -.85491584E+03 E0= -.85491584E+03  d E =-.691066E-06  mag=     1.0000
   1 F= -.85490481E+03 E0= -.85490481E+03  d E =-.724620E-07  mag=     1.0000
   1 F= -.85491470E+03 E0= -.85491470E+03  d E =-.315842E-07  mag=     0.9988
   1 F= -.85488662E+03 E0= -.85488662E+03  d E =-.109526E-06  mag=     1.0000
   1 F= -.85491438E+03 E0= -.85491438E+03  d E =-.894566E-07  mag=     1.0000
   1 F= -.85491093E+03 E0= -.85491093E+03  d E =-.326133E-07  mag=     1.0000
   1 F= -.85491345E+03 E0= -.85491345E+03  d E =-.343340E-08  mag=     1.0000
   1 F= -.85489951E+03 E0= -.85489951E+03  d E =-.340922E-08  mag=     1.0000
   1 F= -.85491565E+03 E0= -.85491565E+03  d E =-.595373E-06  mag=     1.0000

       N       E                     dE             d eps       ncg     rms          rms(c)
...
DAV:  11    -0.854923839314E+03    0.16084E-01   -0.30576E-02  2552   0.101E+00    0.441E-01
DAV:  12    -0.854916337090E+03    0.75022E-02   -0.27754E-02  2352   0.788E-01    0.448E-01
DAV:  13    -0.854915823342E+03    0.51375E-03   -0.20838E-02  2208   0.468E-01    0.368E-01
DAV:  14    -0.854916047479E+03   -0.22414E-03   -0.36640E-03  1832   0.173E-01    0.313E-01
DAV:  15    -0.854915817923E+03    0.22956E-03   -0.45430E-04   896   0.104E-01    0.246E-01
DAV:  16    -0.854915645408E+03    0.17252E-03   -0.17168E-03  1624   0.153E-01
   1 F= -.85491565E+03 E0= -.85491565E+03  d E =-.595373E-06  mag=     1.0000

  free  energy   TOTEN  =      -854.91564541 eV
  energy  without entropy=     -854.91564481  energy(sigma->0) =     -854.91564511
```

It has 1 hole more than the nominal charges would give. It started from the perfect crystal's positions, with the bonds round one or two ions bent to hold the extra charge, slightly shaken. In 23 steps F fell by 2.86 eV, E0 ended at −854.9157 eV, and the largest force ended at 0.173 eV/Å. The cell's moment is 1.00 μB, against 0.00 without the defect. The relaxation and the second sampling of k took 205 min of wall time on 16 CPU cores.

Its atoms are O 1 to 72, S 73 to 90, Cr 91 to 96 and Ga 97 to 101. These are the relaxed atoms nearest to the defect, and any others that moved far, with the moments that VASP found in their spheres.

| Atom | From the defect (Å) | Offset x, y, z (Å) | Moved (Å) | Moment (μB) |
|---|---|---|---|---|
| O44 | 1.95 | 0.90 −1.34 1.10 | 0.07 | 0.07 |
| O43 | 1.97 | −1.67 −0.07 1.05 | 0.05 | 0.03 |
| O21 | 1.98 | 0.73 1.49 1.09 | 0.07 | 0.07 |
| O37 | 2.11 | −1.21 −1.14 −1.30 | 0.23 | 0.01 |
| O15 | 2.12 | −0.38 1.61 −1.33 | 0.24 | 0.05 |
| O38 | 2.13 | 1.61 −0.49 −1.31 | 0.24 | 0.02 |
| S83 | 3.12 | −1.22 −2.55 −1.33 | 0.10 | 0.00 |
| S76 | 3.14 | −1.60 2.33 −1.36 | 0.10 | −0.01 |
| S78 | 3.14 | 2.83 0.20 −1.34 | 0.11 | 0.00 |
| S81 | 3.28 | 1.16 −2.00 2.33 | 0.05 | −0.01 |
| S80 | 3.28 | −2.34 −0.01 2.29 | 0.06 | 0.00 |
| S73 | 3.30 | 1.14 2.05 2.32 | 0.07 | −0.01 |
| O27 | 3.33 | −0.91 −3.20 −0.03 | 0.09 | 0.01 |
| O1 | 3.34 | 3.24 0.78 −0.03 | 0.11 | 0.01 |
| Cr96 | 4.44 | −0.05 0.01 4.44 | 0.09 | −2.40 |

VASP's levels round the last filled one were these, in eV.

```
 spin component 1
 k-point     1 :       0.2300   -0.2300    0.2920
  band No.  band energies     occupation
    341       1.0554      1.00000
    342       1.0905      1.00000
    343       1.1473      1.00000
    344       1.1872      1.00000
    345       1.2402      1.00000
    346       1.3299      1.00000
    347       5.0757      0.00000
    348       5.0977      0.00000
    349       5.1431      0.00000
    350       5.1643      0.00000
    351       5.2095      0.00000
    352       5.2912      0.00000
 spin component 2
 k-point     1 :       0.2300   -0.2300    0.2920
  band No.  band energies     occupation
    340       1.1196      1.00000
    341       1.1613      1.00000
    342       1.1935      1.00000
    343       1.2369      1.00000
    344       1.3124      1.00000
    345       1.3469      1.00000
    346       1.4724      0.00000
    347       4.7677      0.00000
    348       4.8889      0.00000
    349       4.9788      0.00000
    350       5.0074      0.00000
    351       5.1171      0.00000
```

The mean potential at the atoms differs from the perfect cell's so that +0.135 eV is added to each, and the perfect cell's highest filled level, 1.016 eV, is taken away. The shares are from VASP's projections on the atoms.

| Spin | Band | Level (eV) | Filling | Atoms spanned | Largest shares |
|---|---|---|---|---|---|
| up | 341 | 0.17 | 1.00 | 14.6 | O43 18%, O15 9%, O48 7% |
| up | 342 | 0.21 | 1.00 | 13 | O38 20%, O37 9%, O4 9% |
| up | 343 | 0.27 | 1.00 | 14.6 | O43 13%, O38 13%, O35 8% |
| up | 344 | 0.31 | 1.00 | 6.7 | O37 32%, O29 15%, O38 11% |
| up | 345 | 0.36 | 1.00 | 5.6 | O38 29%, O65 23%, Cr93 15% |
| up | 346 | 0.45 | 1.00 | 6.7 | O37 27%, O42 20%, Cr91 14% |
| up | 347 | 4.20 | 0.00 | 3.7 | Cr95 47%, Cr91 22%, Cr93 6% |
| down | 340 | 0.24 | 1.00 | 19.3 | O37 11%, O38 10%, O43 7% |
| down | 341 | 0.28 | 1.00 | 8.3 | O38 28%, O1 14%, O4 10% |
| down | 342 | 0.31 | 1.00 | 21.1 | O37 10%, O38 8%, O43 7% |
| down | 343 | 0.36 | 1.00 | 6.8 | O37 31%, O29 15%, O38 12% |
| down | 344 | 0.43 | 1.00 | 15.2 | O21 14%, O44 10%, O36 10% |
| down | 345 | 0.47 | 1.00 | 11.5 | O37 17%, O43 15%, O35 10% |
| down | 346 | 0.59 | 0.00 | 6.9 | Cr96 33%, O36 8%, O44 7% |
| down | 347 | 3.89 | 0.00 | 1.7 | Cr96 76%, O34 6%, O52 4% |
| down | 348 | 4.01 | 0.00 | 1.9 | Cr96 71%, O36 5%, O6 5% |
| down | 349 | 4.10 | 0.00 | 1.9 | Cr92 72%, Cr94 5%, O59 3% |
| down | 350 | 4.13 | 0.00 | 1.9 | Cr94 72%, Cr92 7%, O12 3% |

The extra carrier sits on Cr96, 4.4 Å away, so this state is a polaron at a distance from the defect, and a nearer ion might bind it more strongly.

VASP's potentials at the atoms were these, in eV.

```
       1 -76.5258       2 -76.7245       3 -77.2592       4 -76.4284       5 -77.1699
       6 -76.7456       7 -77.1667       8 -77.0257       9 -77.1132      10 -77.2257
      11 -77.1724      12 -77.1823      13 -77.2039      14 -77.1628      15 -75.5608
      16 -76.7275      17 -77.2172      18 -77.1900      19 -77.2785      20 -77.2978
      21 -75.7146      22 -76.7569      23 -77.1577      24 -77.0929      25 -77.2824
      26 -77.2002      27 -76.5216      28 -77.1893      29 -76.4111      30 -77.1526
      31 -76.7117      32 -77.1241      33 -76.6458      34 -77.0064      35 -76.7824
      36 -76.9926      37 -75.2653      38 -75.3265      39 -77.1780      40 -77.1846
      41 -77.1372      42 -76.4761      43 -75.5171      44 -75.7240      45 -77.2453
      46 -77.1074      47 -76.7688      48 -76.7144      49 -77.1774      50 -77.2507
      51 -77.2083      52 -77.1366      53 -77.1273      54 -77.1667      55 -77.0381
      56 -76.7380      57 -77.0012      58 -77.1210      59 -77.1375      60 -77.1670
      61 -77.1572      62 -77.2145      63 -77.2111      64 -77.1638      65 -76.4986
      66 -77.1953      67 -77.2245      68 -77.2451      69 -77.2609      70 -77.1359
      71 -77.0596      72 -77.0888      73 -96.2090      74 -97.0366      75 -97.0786
      76 -96.1261      77 -97.0703      78 -95.9171      79 -97.0063      80 -96.0976
      81 -96.2024      82 -97.0434      83 -95.8967      84 -97.0919      85 -97.0428
      86 -96.9836      87 -96.9906      88 -97.0634      89 -97.0390      90 -97.0192
      91-159.4926      92-159.6367      93-159.4895      94-159.6288      95-159.5568
      96-160.4079      97 -72.6263      98 -72.4976      99 -72.4269     100 -72.6275
     101 -72.4597
```

The point-charge model gives +1.180 eV for the images. Beyond 4.33 Å the 74 far atoms' potentials differ from the model's by +0.159 V, with a scatter of 0.169 V. So E_corr = 1.180 − (−2)(0.159) = +1.499 eV.

E_defect − E_perfect = −854.9157 − (−879.4062) = 24.491 eV.

With the second sampling of k the same atoms gave this.

```
   1 F= -.85491112E+03 E0= -.85491112E+03  d E =-.199680E-05  mag=     1.0000
```

There the difference is −854.9111 − (−879.3909) = 24.480 eV. The error bar is √(0.011² + 0.339² + 0.006²), which is rounded to 0.34 eV.

Against the pure elements, with E_F = 0, E_f = 24.491 + (1.499) + (−11.032) + (−2)(1.018) = 12.92 ± 0.34 eV. It becomes 12.92 + (−6.38) = 6.54 eV when O-rich and 12.92 + (−2.41) = 10.51 eV when O-poor.

##### Charge −3

VASP printed this energy after each step of the relaxation, in eV, and then these last iterations.

```
   1 F= -.85077407E+03 E0= -.85077407E+03  d E =-.322075E-25  mag=     0.0000
   1 F= -.84171139E+03 E0= -.84171139E+03  d E =-.841711E+03  mag=     0.0000
   2 F= -.85239190E+03 E0= -.85239190E+03  d E =-.852392E+03  mag=    -0.0000
   3 F= -.85022880E+03 E0= -.85022880E+03  d E =-.850229E+03  mag=    -0.0000
   4 F= -.85304809E+03 E0= -.85304809E+03  d E =-.853048E+03  mag=    -0.0000
   5 F= -.85239203E+03 E0= -.85239203E+03  d E =-.852392E+03  mag=     0.0000
   6 F= -.85328348E+03 E0= -.85328348E+03  d E =-.853283E+03  mag=     0.0000
   7 F= -.85298164E+03 E0= -.85298164E+03  d E =-.852982E+03  mag=     0.0000
   8 F= -.85335127E+03 E0= -.85335127E+03  d E =-.853351E+03  mag=     0.0000
   9 F= -.85325994E+03 E0= -.85325994E+03  d E =-.853260E+03  mag=     0.0000
  10 F= -.85340431E+03 E0= -.85340431E+03  d E =-.853404E+03  mag=     0.0000
  11 F= -.85331807E+03 E0= -.85331807E+03  d E =-.853318E+03  mag=    -0.0000
  12 F= -.85342218E+03 E0= -.85342218E+03  d E =-.853422E+03  mag=     0.0000
  13 F= -.85340383E+03 E0= -.85340383E+03  d E =-.853404E+03  mag=     0.0000
  14 F= -.85342124E+03 E0= -.85342124E+03  d E =-.853421E+03  mag=     0.0000
  15 F= -.85338089E+03 E0= -.85338089E+03  d E =-.853381E+03  mag=     0.0000
  16 F= -.85342264E+03 E0= -.85342264E+03  d E =-.853423E+03  mag=     0.0000
  17 F= -.85341840E+03 E0= -.85341840E+03  d E =-.853418E+03  mag=     0.0000
  18 F= -.85342208E+03 E0= -.85342208E+03  d E =-.853422E+03  mag=     0.0000
  19 F= -.85341031E+03 E0= -.85341031E+03  d E =-.853410E+03  mag=     0.0000
   1 F= -.85341032E+03 E0= -.85341032E+03  d E =-.132645E-76  mag=     0.0000

       N       E                     dE             d eps       ncg     rms          rms(c)
DAV:   1    -0.853410313478E+03   -0.85341E+03   -0.81217E-04  1064   0.142E-01    0.649E-02
DAV:   2    -0.853410347104E+03   -0.33627E-04   -0.30401E-04   768   0.827E-02    0.420E-02
DAV:   3    -0.853410347870E+03   -0.76549E-06   -0.94851E-05   768   0.602E-02    0.353E-02
DAV:   4    -0.853410322091E+03    0.25779E-04   -0.82365E-05   800   0.474E-02
   1 F= -.85341032E+03 E0= -.85341032E+03  d E =-.132645E-76  mag=     0.0000

  free  energy   TOTEN  =      -853.41032209 eV
  energy  without entropy=     -853.41032209  energy(sigma->0) =     -853.41032209
```

At this charge every ion could keep its nominal one. It started from the perfect crystal's positions, slightly shaken. In 21 steps F fell by 2.64 eV, E0 ended at −853.4103 eV, and the largest force ended at 0.267 eV/Å. The cell's moment is 0.00 μB, against 0.00 without the defect. The relaxation and the second sampling of k took 55 min of wall time on 16 CPU cores.

Its atoms are O 1 to 72, S 73 to 90, Cr 91 to 96 and Ga 97 to 101. These are the relaxed atoms nearest to the defect, and any others that moved far, with the moments that VASP found in their spheres.

| Atom | From the defect (Å) | Offset x, y, z (Å) | Moved (Å) | Moment (μB) |
|---|---|---|---|---|
| O44 | 1.98 | 0.94 −1.40 1.04 | 0.09 | −0.01 |
| O21 | 1.99 | 0.75 1.48 1.10 | 0.06 | −0.01 |
| O43 | 1.99 | −1.69 −0.11 1.05 | 0.08 | −0.01 |
| O15 | 2.11 | −0.41 1.58 −1.33 | 0.21 | −0.01 |
| O37 | 2.13 | −1.21 −1.15 −1.33 | 0.24 | −0.01 |
| O38 | 2.16 | 1.61 −0.49 −1.35 | 0.27 | −0.01 |
| S83 | 3.13 | −1.22 −2.56 −1.34 | 0.09 | 0.00 |
| S76 | 3.14 | −1.61 2.32 −1.36 | 0.08 | 0.00 |
| S78 | 3.15 | 2.83 0.21 −1.36 | 0.10 | 0.00 |
| S81 | 3.26 | 1.17 −2.00 2.30 | 0.07 | 0.00 |
| S80 | 3.28 | −2.35 −0.01 2.29 | 0.06 | 0.00 |
| S73 | 3.31 | 1.15 2.05 2.32 | 0.06 | 0.00 |
| O1 | 3.33 | 3.24 0.76 −0.03 | 0.13 | 0.01 |
| O27 | 3.33 | −0.94 −3.19 −0.02 | 0.11 | 0.01 |

VASP's levels round the last filled one were these, in eV.

```
 spin component 1
 k-point     1 :       0.2300   -0.2300    0.2920
  band No.  band energies     occupation
    341       1.2735      1.00000
    342       1.3408      1.00000
    343       1.3586      1.00000
    344       1.4560      1.00000
    345       1.5146      1.00000
    346       1.5516      1.00000
    347       5.0462      0.00000
    348       5.1615      0.00000
    349       5.2010      0.00000
    350       5.3643      0.00000
    351       5.3814      0.00000
    352       5.4081      0.00000
 spin component 2
 k-point     1 :       0.2300   -0.2300    0.2920
  band No.  band energies     occupation
    341       1.2277      1.00000
    342       1.3039      1.00000
    343       1.3897      1.00000
    344       1.5053      1.00000
    345       1.5480      1.00000
    346       1.5696      1.00000
    347       4.8813      0.00000
    348       4.8989      0.00000
    349       5.0223      0.00000
    350       5.0562      0.00000
    351       5.5401      0.00000
    352       5.6860      0.00000
```

The mean potential at the atoms differs from the perfect cell's so that +0.084 eV is added to each, and the perfect cell's highest filled level, 1.016 eV, is taken away. The shares are from VASP's projections on the atoms.

| Spin | Band | Level (eV) | Filling | Atoms spanned | Largest shares |
|---|---|---|---|---|---|
| up | 341 | 0.34 | 1.00 | 14.1 | O38 13%, O65 12%, Cr93 10% |
| up | 342 | 0.41 | 1.00 | 14.2 | O15 16%, O16 12%, O21 9% |
| up | 343 | 0.43 | 1.00 | 5.9 | O15 35%, O6 17%, O2 11% |
| up | 344 | 0.52 | 1.00 | 14.5 | O44 15%, O15 12%, O43 8% |
| up | 345 | 0.58 | 1.00 | 12.6 | O43 18%, O35 11%, O44 9% |
| up | 346 | 0.62 | 1.00 | 10.3 | O21 21%, O36 11%, O22 10% |
| up | 347 | 4.11 | 0.00 | 1.7 | Cr91 77%, O40 3%, O41 3% |
| down | 341 | 0.30 | 1.00 | 19.9 | O15 10%, O21 9%, O37 8% |
| down | 342 | 0.37 | 1.00 | 16 | O44 14%, O15 12%, O21 8% |
| down | 343 | 0.46 | 1.00 | 5.8 | O15 34%, O6 21%, O43 5% |
| down | 344 | 0.57 | 1.00 | 7.8 | O43 23%, O35 18%, Cr96 17% |
| down | 345 | 0.62 | 1.00 | 11.7 | Cr96 15%, O21 13%, O44 11% |
| down | 346 | 0.64 | 1.00 | 9.3 | Cr96 18%, O44 17%, O34 14% |
| down | 347 | 3.95 | 0.00 | 2.7 | Cr92 55%, Cr94 24% |
| down | 348 | 3.97 | 0.00 | 2.7 | Cr94 55%, Cr92 25% |
| down | 349 | 4.09 | 0.00 | 2.8 | Cr92 54%, Cr94 24%, O4 4% |
| down | 350 | 4.12 | 0.00 | 2.8 | Cr94 55%, Cr92 24%, O29 4% |

VASP's potentials at the atoms were these, in eV.

```
       1 -76.5717       2 -76.4020       3 -77.2596       4 -76.4872       5 -77.2366
       6 -76.1058       7 -77.2847       8 -77.1061       9 -77.1840      10 -77.3837
      11 -77.3093      12 -77.3568      13 -77.2810      14 -77.2418      15 -75.0650
      16 -76.3999      17 -77.2330      18 -77.1971      19 -77.4214      20 -77.4311
      21 -75.1964      22 -76.4155      23 -77.2902      24 -77.1668      25 -77.2719
      26 -77.2515      27 -76.5253      28 -77.2624      29 -76.5005      30 -77.2423
      31 -76.4232      32 -77.1908      33 -76.4991      34 -76.3000      35 -76.3345
      36 -76.2862      37 -75.2378      38 -75.2689      39 -77.2593      40 -77.2264
      41 -77.1294      42 -76.5361      43 -75.2319      44 -75.1785      45 -77.3249
      46 -77.1614      47 -76.4516      48 -76.4710      49 -77.1888      50 -77.3297
      51 -77.1701      52 -76.9765      53 -76.9927      54 -77.2603      55 -77.0719
      56 -76.4680      57 -77.1115      58 -77.1297      59 -77.2231      60 -77.2741
      61 -77.1875      62 -77.2949      63 -77.3352      64 -77.2090      65 -76.5078
      66 -77.1483      67 -77.3170      68 -77.2622      69 -77.3846      70 -77.2441
      71 -77.0869      72 -77.1829      73 -95.8275      74 -97.1476      75 -97.2181
      76 -95.7433      77 -97.1187      78 -95.9483      79 -97.0964      80 -95.8686
      81 -95.8245      82 -97.1230      83 -95.9376      84 -97.1461      85 -97.1661
      86 -97.0905      87 -97.0291      88 -97.1614      89 -97.0030      90 -97.0172
      91-159.4822      92-159.7191      93-159.4323      94-159.7316      95-159.4048
      96-159.0517      97 -72.7441      98 -72.4429      99 -72.4660     100 -72.7059
     101 -72.4564
```

The point-charge model gives +2.656 eV for the images. Beyond 4.33 Å the 74 far atoms' potentials differ from the model's by +0.089 V, with a scatter of 0.165 V. So E_corr = 2.656 − (−3)(0.089) = +2.924 eV.

E_defect − E_perfect = −853.4103 − (−879.4062) = 25.996 eV.

With the second sampling of k the same atoms gave this.

```
   1 F= -.85339395E+03 E0= -.85339395E+03  d E =-.262895E-26  mag=    -0.0000
```

There the difference is −853.3940 − (−879.3909) = 25.997 eV. The error bar is √(0.001² + 0.495² + 0.018²), which is rounded to 0.50 eV.

Against the pure elements, with E_F = 0, E_f = 25.996 + (2.924) + (−11.032) + (−3)(1.018) = 14.83 ± 0.50 eV. It becomes 14.83 + (−6.38) = 8.45 eV when O-rich and 14.83 + (−2.41) = 12.42 eV when O-poor.

##### Its transition levels

Its lowest states cross where E_F = (10.93 − (10.79))/1 = 0.14 eV, from +1 to 0, E_F = (11.59 − (10.93))/1 = 0.66 eV, from 0 to −1, E_F = (12.92 − (11.59))/1 = 1.33 eV, from −1 to −2 and E_F = (14.83 − (12.92))/1 = 1.91 eV, from −2 to −3.

#### The Ga interstitial, from void 3

##### Charge +3

VASP printed this energy after each step of the relaxation, in eV, and then these last iterations.

```
   1 F= -.89614023E+03 E0= -.89613234E+03  d E =-.157840E-01  mag=     0.0000
   1 F= -.89283272E+03 E0= -.89282967E+03  d E =-.892833E+03  mag=    -0.0000
   1 F= -.89661304E+03 E0= -.89661069E+03  d E =-.469042E-02  mag=    -0.0000
   1 F= -.89694537E+03 E0= -.89694238E+03  d E =-.598053E-02  mag=    -0.0000
   1 F= -.89702048E+03 E0= -.89701645E+03  d E =-.806906E-02  mag=    -0.0000
   1 F= -.89684177E+03 E0= -.89683833E+03  d E =-.688506E-02  mag=    -0.0000
   1 F= -.89721706E+03 E0= -.89721345E+03  d E =-.720865E-02  mag=    -0.0000
   1 F= -.89711142E+03 E0= -.89710848E+03  d E =-.587619E-02  mag=     0.0000
   1 F= -.89730277E+03 E0= -.89730056E+03  d E =-.441134E-02  mag=    -0.0000
   1 F= -.89716039E+03 E0= -.89715970E+03  d E =-.139347E-02  mag=     0.0000
   1 F= -.89735089E+03 E0= -.89734915E+03  d E =-.348286E-02  mag=    -0.0000
   1 F= -.89741113E+03 E0= -.89741108E+03  d E =-.105912E-03  mag=    -0.0000
   1 F= -.89743444E+03 E0= -.89743444E+03  d E =-.236484E-21  mag=    -0.0000
   1 F= -.89755715E+03 E0= -.89755715E+03  d E =-.514558E-64  mag=     0.0000
   1 F= -.89788078E+03 E0= -.89788078E+03  d E =-.107806E-19  mag=     0.0000
   1 F= -.89775391E+03 E0= -.89775391E+03  d E =-.171288E-34  mag=     0.0000
   1 F= -.89791622E+03 E0= -.89791622E+03  d E =-.228049E-26  mag=     0.0000
   1 F= -.89764283E+03 E0= -.89764283E+03  d E =-.131599E-18  mag=     0.0000
   1 F= -.89820131E+03 E0= -.89820131E+03  d E =-.174237E-16  mag=     0.0000
   1 F= -.89801172E+03 E0= -.89801172E+03  d E =-.869528E-49  mag=    -0.0000
   1 F= -.89830935E+03 E0= -.89830935E+03  d E =-.225332E-27  mag=    -0.0000
   1 F= -.89808145E+03 E0= -.89808145E+03  d E =-.352127E-20  mag=    -0.0000
   1 F= -.89837123E+03 E0= -.89837123E+03  d E =-.233637E-22  mag=     0.0000
   1 F= -.89825618E+03 E0= -.89825618E+03  d E =-.745348E-19  mag=     0.0000
   1 F= -.89840374E+03 E0= -.89840374E+03  d E =-.450813E-14  mag=     0.0000
   1 F= -.89832233E+03 E0= -.89832233E+03  d E =-.346481E-14  mag=    -0.0000
   1 F= -.89840189E+03 E0= -.89840189E+03  d E =-.105417E-33  mag=    -0.0000
   1 F= -.89838673E+03 E0= -.89838673E+03  d E =-.388340E-26  mag=     0.0000
   1 F= -.89833310E+03 E0= -.89833310E+03  d E =-.129226E-11  mag=    -0.0000
   1 F= -.89840379E+03 E0= -.89840379E+03  d E =-.125511E-18  mag=     0.0000
   1 F= -.89840487E+03 E0= -.89840487E+03  d E =-.884799E-64  mag=     0.0000
   1 F= -.89710341E+03 E0= -.89710341E+03  d E =-.897103E+03  mag=    -0.0000
   2 F= -.89842084E+03 E0= -.89842084E+03  d E =-.898421E+03  mag=    -0.0000
   3 F= -.89836608E+03 E0= -.89836608E+03  d E =-.898366E+03  mag=     0.0000
   4 F= -.89845467E+03 E0= -.89845467E+03  d E =-.898455E+03  mag=     0.0000
   5 F= -.89844142E+03 E0= -.89844142E+03  d E =-.898441E+03  mag=    -0.0000
   6 F= -.89843912E+03 E0= -.89843912E+03  d E =-.898439E+03  mag=     0.0000
   7 F= -.89842929E+03 E0= -.89842929E+03  d E =-.898429E+03  mag=     0.0000
   8 F= -.89843489E+03 E0= -.89843489E+03  d E =-.898435E+03  mag=     0.0000
   9 F= -.89841145E+03 E0= -.89841145E+03  d E =-.898411E+03  mag=    -0.0000
  10 F= -.89846515E+03 E0= -.89846515E+03  d E =-.898465E+03  mag=    -0.0000
  11 F= -.89841669E+03 E0= -.89841669E+03  d E =-.898417E+03  mag=    -0.0000
  12 F= -.89846569E+03 E0= -.89846569E+03  d E =-.898466E+03  mag=    -0.0000
  13 F= -.89845882E+03 E0= -.89845882E+03  d E =-.898459E+03  mag=    -0.0000
  14 F= -.89845480E+03 E0= -.89845480E+03  d E =-.898455E+03  mag=    -0.0000
  15 F= -.89845140E+03 E0= -.89845140E+03  d E =-.898451E+03  mag=    -0.0000
  16 F= -.89844750E+03 E0= -.89844750E+03  d E =-.898447E+03  mag=    -0.0000
  17 F= -.89844021E+03 E0= -.89844021E+03  d E =-.898440E+03  mag=    -0.0000
   1 F= -.89844036E+03 E0= -.89844036E+03  d E =-.277179E-16  mag=    -0.0000
   1 F= -.89846559E+03 E0= -.89846559E+03  d E =-.115434E-21  mag=    -0.0000

       N       E                     dE             d eps       ncg     rms          rms(c)
...
DAV:   8    -0.898466768480E+03    0.32229E-02   -0.32632E-02  1936   0.525E-01    0.510E-01
DAV:   9    -0.898466641381E+03    0.12710E-03   -0.55323E-03  2480   0.296E-01    0.365E-01
DAV:  10    -0.898466108447E+03    0.53293E-03   -0.11366E-02  1928   0.423E-01    0.245E-01
DAV:  11    -0.898465812349E+03    0.29610E-03   -0.28320E-03  1744   0.233E-01    0.153E-01
DAV:  12    -0.898465555294E+03    0.25705E-03   -0.28696E-03  1768   0.149E-01    0.835E-02
DAV:  13    -0.898465586166E+03   -0.30872E-04   -0.28451E-04   912   0.695E-02
   1 F= -.89846559E+03 E0= -.89846559E+03  d E =-.115434E-21  mag=    -0.0000

  free  energy   TOTEN  =      -898.46558617 eV
  energy  without entropy=     -898.46558617  energy(sigma->0) =     -898.46558617
```

At this charge every ion could keep its nominal one. It started from PET-MAD's structure, slightly shaken. In 50 steps F fell by 2.33 eV, E0 ended at −898.4656 eV, and the largest force ended at 0.418 eV/Å. The cell's moment is 0.00 μB, against 0.00 without the defect. The last 20 of those steps, a run of their own, and the second sampling of k took 67 min of wall time on 16 CPU cores.

Its atoms are O 1 to 72, S 73 to 90, Cr 91 to 96 and Ga 97 to 103. These are the relaxed atoms nearest to the defect, and any others that moved far, with the moments that VASP found in their spheres.

| Atom | From the defect (Å) | Offset x, y, z (Å) | Moved (Å) | Moment (μB) |
|---|---|---|---|---|
| Ga103 (the defect's) | 0.00 | 0.00 0.00 0.00 |  | 0.00 |
| O47 | 2.04 | −1.26 0.41 1.54 | 0.72 | −0.01 |
| O5 | 2.04 | 1.29 −0.44 −1.52 | 0.73 | 0.01 |
| O30 | 2.11 | −1.10 −0.90 −1.56 | 0.65 | 0.01 |
| O24 | 2.12 | 1.13 0.86 1.56 | 0.66 | −0.01 |
| O4 | 2.22 | −0.30 1.46 −1.65 | 0.56 | 0.01 |
| O46 | 2.26 | 0.32 −1.49 1.67 | 0.55 | −0.01 |
| Cr92 | 3.11 | −0.03 0.02 −3.11 | 0.21 | −2.70 |
| Cr93 | 3.12 | 0.06 −0.06 3.12 | 0.22 | 2.70 |
| S81 | 3.23 | −2.82 0.23 1.57 | 0.28 | 0.00 |
| S77 | 3.27 | 2.85 −0.27 −1.58 | 0.26 | 0.00 |
| S74 | 3.33 | 1.65 2.34 1.71 | 0.15 | 0.00 |
| S82 | 3.33 | −1.62 −2.37 −1.69 | 0.15 | 0.00 |
| O44 | 3.42 | −3.27 0.93 0.39 | 0.21 | 0.00 |
| O1 | 3.69 | −1.05 3.48 −0.65 | 0.42 | 0.01 |
| O19 | 3.70 | 2.64 2.50 0.68 | 0.35 | 0.00 |
| O26 | 3.70 | −2.62 −2.53 −0.66 | 0.35 | 0.00 |
| O45 | 3.74 | 1.07 −3.52 0.67 | 0.41 | −0.01 |
| O34 | 4.41 | −3.30 0.75 2.83 | 0.52 | 0.00 |
| O18 | 4.44 | 3.32 −0.77 −2.84 | 0.52 | 0.00 |
| O58 | 4.44 | 0.40 −1.60 −4.13 | 0.36 | −0.01 |
| O66 | 4.44 | −0.36 1.55 4.15 | 0.35 | 0.01 |
| O59 | 4.49 | −1.56 0.42 −4.19 | 0.32 | −0.01 |
| O40 | 4.51 | −2.15 −2.57 −3.02 | 0.57 | 0.00 |

These pairs are much closer than any of their kind in the perfect crystal: Cr–Ga at 3.11 Å and Cr–Ga at 3.12 Å.

VASP's levels round the last filled one were these, in eV.

```
 spin component 1
 k-point     1 :       0.2300   -0.2300    0.2920
  band No.  band energies     occupation
    351       1.0837      1.00000
    352       1.1616      1.00000
    353       1.2150      1.00000
    354       1.2876      1.00000
    355       1.2983      1.00000
    356       1.4494      1.00000
    357       4.0461      0.00000
    358       4.3070      0.00000
    359       4.5053      0.00000
    360       5.3177      0.00000
    361       5.4422      0.00000
    362       5.5441      0.00000
 spin component 2
 k-point     1 :       0.2300   -0.2300    0.2920
  band No.  band energies     occupation
    351       1.0765      1.00000
    352       1.1666      1.00000
    353       1.2114      1.00000
    354       1.2768      1.00000
    355       1.2965      1.00000
    356       1.4678      1.00000
    357       4.0465      0.00000
    358       4.3141      0.00000
    359       4.4853      0.00000
    360       5.2909      0.00000
    361       5.4626      0.00000
    362       5.5348      0.00000
```

The mean potential at the atoms differs from the perfect cell's so that −0.110 eV is added to each, and the perfect cell's highest filled level, 1.016 eV, is taken away. The shares are from VASP's projections on the atoms.

| Spin | Band | Level (eV) | Filling | Atoms spanned | Largest shares |
|---|---|---|---|---|---|
| up | 354 | 0.16 | 1.00 | 9.4 | Cr91 28%, O23 9%, O72 8% |
| up | 355 | 0.17 | 1.00 | 7.9 | Cr95 30%, O17 13%, O48 8% |
| up | 356 | 0.32 | 1.00 | 5.5 | Cr91 36%, O42 16%, O22 11% |
| up | 357 | 2.92 | 0.00 | 4.2 | Ga103 46%, Cr93 9%, O47 6% |
| up | 358 | 3.18 | 0.00 | 1.8 | Cr93 74%, O24 5%, Ga103 4% |
| up | 359 | 3.38 | 0.00 | 1.6 | Cr93 79%, O46 4%, O66 4% |
| down | 354 | 0.15 | 1.00 | 6.8 | Cr96 33%, O36 13%, O6 10% |
| down | 355 | 0.17 | 1.00 | 7.3 | Cr94 32%, O29 11%, O54 9% |
| down | 356 | 0.34 | 1.00 | 5.5 | Cr94 36%, O10 15%, O28 12% |
| down | 357 | 2.92 | 0.00 | 4.1 | Ga103 47%, Cr92 8%, O47 6% |
| down | 358 | 3.19 | 0.00 | 1.8 | Cr92 75%, O30 5%, Ga103 4% |
| down | 359 | 3.36 | 0.00 | 1.6 | Cr92 79%, O59 4%, O4 4% |
| down | 360 | 4.16 | 0.00 | 1.6 | Cr96 78%, O52 4%, O34 3% |

VASP's potentials at the atoms were these, in eV.

```
       1 -77.0228       2 -76.4087       3 -77.2071       4 -77.6630       5 -77.9568
       6 -76.3555       7 -76.1853       8 -76.7476       9 -77.0330      10 -76.2317
      11 -76.9979      12 -76.4095      13 -77.0114      14 -76.4354      15 -76.4368
      16 -76.4447      17 -76.2766      18 -77.2157      19 -77.0162      20 -76.2767
      21 -76.3838      22 -76.2589      23 -76.1541      24 -77.8111      25 -76.3362
      26 -77.1000      27 -76.2903      28 -76.2076      29 -76.1718      30 -77.8464
      31 -77.0420      32 -76.4560      33 -76.4552      34 -77.1725      35 -76.4499
      36 -76.3075      37 -76.1829      38 -76.8041      39 -77.0553      40 -76.9405
      41 -76.4410      42 -76.2068      43 -76.4272      44 -77.3142      45 -76.9846
      46 -77.6308      47 -78.0811      48 -76.3772      49 -76.4971      50 -76.5132
      51 -76.7011      52 -76.4728      53 -76.4985      54 -76.3368      55 -76.5721
      56 -76.3605      57 -76.3151      58 -76.7637      59 -76.6961      60 -77.1969
      61 -76.6030      62 -76.3642      63 -76.3225      64 -76.6189      65 -77.2660
      66 -76.7569      67 -76.5562      68 -76.6918      69 -76.4801      70 -76.4255
      71 -76.5067      72 -76.3150      73 -96.1653      74 -96.9155      75 -96.0398
      76 -96.2016      77 -97.0287      78 -96.9182      79 -96.8749      80 -96.2193
      81 -97.0738      82 -96.9325      83 -96.0422      84 -96.1337      85 -96.2414
      86 -96.2941      87 -96.4604      88 -96.2718      89 -96.4656      90 -96.2579
      91-159.0720      92-160.0615      93-160.0612      94-159.0567      95-159.2153
      96-159.2331      97 -71.8352      98 -71.7941      99 -71.8346     100 -71.8465
     101 -71.9521     102 -71.9394     103 -74.0179
```

The point-charge model gives +2.656 eV for the images. Beyond 4.33 Å the 76 far atoms' potentials differ from the model's by −0.047 V, with a scatter of 0.176 V. So E_corr = 2.656 − (+3)(−0.047) = +2.797 eV.

E_defect − E_perfect = −898.4656 − (−879.4062) = −19.059 eV.

With the second sampling of k the same atoms gave this.

```
   1 F= -.89843380E+03 E0= -.89843380E+03  d E =-.210969E-13  mag=    -0.0001
```

There the difference is −898.4338 − (−879.3909) = −19.043 eV. The error bar is √(0.016² + 0.528² + 0.006²), which is rounded to 0.53 eV.

Against the pure elements, with E_F = 0, E_f = −19.059 + (2.797) − (−11.032) + (+3)(1.018) = −2.18 ± 0.53 eV. It becomes −2.18 − (−6.38) = 4.21 eV when O-rich and −2.18 − (−2.41) = 0.24 eV when O-poor.

##### Charge +2

VASP printed this energy after each step of the relaxation, in eV, and then these last iterations.

```
   1 F= -.89439686E+03 E0= -.89439004E+03  d E =-.136311E-01  mag=     0.1748
   1 F= -.89077824E+03 E0= -.89077529E+03  d E =-.890778E+03  mag=     0.9930
   2 F= -.89499107E+03 E0= -.89498517E+03  d E =-.894991E+03  mag=     0.8952
   3 F= -.89463871E+03 E0= -.89463871E+03  d E =-.894639E+03  mag=     0.9954
   4 F= -.89527902E+03 E0= -.89527833E+03  d E =-.895279E+03  mag=     0.9687
   5 F= -.89557412E+03 E0= -.89557412E+03  d E =-.895574E+03  mag=     1.0238
   6 F= -.89552354E+03 E0= -.89552354E+03  d E =-.895524E+03  mag=     1.0657
   7 F= -.89574228E+03 E0= -.89574228E+03  d E =-.895742E+03  mag=     0.9744
   8 F= -.89582363E+03 E0= -.89582363E+03  d E =-.895824E+03  mag=     0.9925
   9 F= -.89582721E+03 E0= -.89582721E+03  d E =-.895827E+03  mag=     0.9983
  10 F= -.89576142E+03 E0= -.89576142E+03  d E =-.895761E+03  mag=     1.0010
  11 F= -.89587218E+03 E0= -.89587218E+03  d E =-.895872E+03  mag=     0.9979
  12 F= -.89585245E+03 E0= -.89585245E+03  d E =-.895852E+03  mag=     0.9993
  13 F= -.89586161E+03 E0= -.89586161E+03  d E =-.895862E+03  mag=     1.0003
  14 F= -.89580241E+03 E0= -.89580241E+03  d E =-.895802E+03  mag=     0.9995
  15 F= -.89591562E+03 E0= -.89591562E+03  d E =-.895916E+03  mag=     1.0005
  16 F= -.89589288E+03 E0= -.89589288E+03  d E =-.895893E+03  mag=     0.9998
  17 F= -.89593852E+03 E0= -.89593852E+03  d E =-.895939E+03  mag=     1.0002
  18 F= -.89591410E+03 E0= -.89591410E+03  d E =-.895914E+03  mag=     0.9995
  19 F= -.89593212E+03 E0= -.89593212E+03  d E =-.895932E+03  mag=     1.0003
  20 F= -.89593768E+03 E0= -.89593768E+03  d E =-.895938E+03  mag=     0.9997
  21 F= -.89591463E+03 E0= -.89591463E+03  d E =-.895915E+03  mag=     1.0003
  22 F= -.89594736E+03 E0= -.89594736E+03  d E =-.895947E+03  mag=     1.0001
  23 F= -.89593046E+03 E0= -.89593046E+03  d E =-.895930E+03  mag=     1.0002
  24 F= -.89594655E+03 E0= -.89594655E+03  d E =-.895947E+03  mag=     0.9999
  25 F= -.89591496E+03 E0= -.89591496E+03  d E =-.895915E+03  mag=     0.9998
  26 F= -.89594526E+03 E0= -.89594526E+03  d E =-.895945E+03  mag=     0.9999
  27 F= -.89593902E+03 E0= -.89593902E+03  d E =-.895939E+03  mag=     1.0002
  28 F= -.89594356E+03 E0= -.89594356E+03  d E =-.895944E+03  mag=     0.9998
  29 F= -.89593403E+03 E0= -.89593403E+03  d E =-.895934E+03  mag=     1.0000
   1 F= -.89593414E+03 E0= -.89593414E+03  d E =-.200113E-34  mag=     1.0000

       N       E                     dE             d eps       ncg     rms          rms(c)
DAV:   1    -0.895934132446E+03   -0.89593E+03   -0.66968E-04  1088   0.156E-01    0.636E-02
DAV:   2    -0.895934155011E+03   -0.22565E-04   -0.38006E-04   832   0.864E-02    0.387E-02
DAV:   3    -0.895934152709E+03    0.23014E-05   -0.10399E-04   816   0.620E-02    0.323E-02
DAV:   4    -0.895934135103E+03    0.17607E-04   -0.43955E-05   800   0.438E-02
   1 F= -.89593414E+03 E0= -.89593414E+03  d E =-.200113E-34  mag=     1.0000

  free  energy   TOTEN  =      -895.93413510 eV
  energy  without entropy=     -895.93413510  energy(sigma->0) =     -895.93413510
```

It has 1 electron more than the nominal charges would give. It started from PET-MAD's structure, with the bonds round one or two ions bent to hold the extra charge, slightly shaken. In 31 steps F fell by 1.54 eV, E0 ended at −895.9341 eV, and the largest force ended at 0.353 eV/Å. The cell's moment is 1.00 μB, against 0.00 without the defect. The relaxation and the second sampling of k took 104 min of wall time on 16 CPU cores.

Its atoms are O 1 to 72, S 73 to 90, Cr 91 to 96 and Ga 97 to 103. These are the relaxed atoms nearest to the defect, and any others that moved far, with the moments that VASP found in their spheres.

| Atom | From the defect (Å) | Offset x, y, z (Å) | Moved (Å) | Moment (μB) |
|---|---|---|---|---|
| Ga103 (the defect's) | 0.00 | 0.00 0.00 0.00 |  | 0.47 |
| O30 | 2.03 | −1.10 −0.96 −1.41 | 0.24 | 0.06 |
| O4 | 2.03 | −0.24 1.45 −1.41 | 0.23 | 0.06 |
| O5 | 2.04 | 1.42 −0.51 −1.38 | 0.27 | 0.06 |
| Cr92 | 2.84 | 0.04 −0.02 −2.84 | 0.12 | −2.68 |
| O46 | 3.10 | 0.26 −1.58 2.65 | 0.16 | 0.02 |
| O47 | 3.15 | −1.43 0.59 2.74 | 0.06 | 0.02 |
| S78 | 3.15 | −1.24 2.62 −1.23 | 0.09 | 0.00 |
| S82 | 3.16 | −1.63 −2.41 −1.22 | 0.06 | 0.00 |
| O24 | 3.16 | 1.31 0.95 2.71 | 0.08 | 0.02 |
| S77 | 3.18 | 2.94 −0.25 −1.18 | 0.09 | 0.00 |
| O1 | 3.33 | −0.82 3.23 0.01 | 0.09 | 0.00 |
| O26 | 3.35 | −2.40 −2.33 0.00 | 0.07 | 0.00 |
| O3 | 3.40 | 3.26 −0.96 0.03 | 0.06 | 0.00 |

These pairs are much closer than any of their kind in the perfect crystal: Cr–Ga at 2.84 Å.

VASP's levels round the last filled one were these, in eV.

```
 spin component 1
 k-point     1 :       0.2300   -0.2300    0.2920
  band No.  band energies     occupation
    352       1.1005      1.00000
    353       1.1605      1.00000
    354       1.1757      1.00000
    355       1.2885      1.00000
    356       1.3233      1.00000
    357       1.3863      1.00000
    358       5.3137      0.00000
    359       5.4125      0.00000
    360       5.4617      0.00000
    361       5.5350      0.00000
    362       5.5710      0.00000
    363       5.6562      0.00000
 spin component 2
 k-point     1 :       0.2300   -0.2300    0.2920
  band No.  band energies     occupation
    351       1.1424      1.00000
    352       1.1762      1.00000
    353       1.2207      1.00000
    354       1.2413      1.00000
    355       1.3219      1.00000
    356       1.3721      1.00000
    357       2.8545      0.00000
    358       4.9128      0.00000
    359       4.9501      0.00000
    360       5.6166      0.00000
    361       5.6601      0.00000
    362       5.6844      0.00000
```

The mean potential at the atoms differs from the perfect cell's so that −0.139 eV is added to each, and the perfect cell's highest filled level, 1.016 eV, is taken away. The shares are from VASP's projections on the atoms.

| Spin | Band | Level (eV) | Filling | Atoms spanned | Largest shares |
|---|---|---|---|---|---|
| up | 355 | 0.13 | 1.00 | 11.2 | Cr91 21%, Cr95 17%, O22 7% |
| up | 356 | 0.17 | 1.00 | 10.6 | Cr95 24%, Cr91 14%, O48 6% |
| up | 357 | 0.23 | 1.00 | 8.6 | Ga103 27%, Cr93 15%, O24 7% |
| up | 358 | 4.16 | 0.00 | 1.6 | Cr93 78%, O24 4%, O65 3% |
| down | 355 | 0.17 | 1.00 | 6.3 | Cr96 37%, Cr94 6%, O6 6% |
| down | 356 | 0.22 | 1.00 | 5.8 | Cr94 39%, O28 8%, O10 7% |
| down | 357 | 1.70 | 0.00 | 2.4 | Ga103 63%, O4 8%, O30 8% |
| down | 358 | 3.76 | 0.00 | 1.6 | Cr92 79%, O60 4%, O58 4% |
| down | 359 | 3.79 | 0.00 | 1.6 | Cr92 79%, O59 5%, O5 4% |

VASP's potentials at the atoms were these, in eV.

```
       1 -77.2395       2 -76.5193       3 -77.1078       4 -77.9291       5 -77.8815
       6 -76.4373       7 -76.3882       8 -76.7018       9 -76.5619      10 -76.4022
      11 -76.5841      12 -76.4713      13 -76.9829      14 -76.3979      15 -76.4228
      16 -76.4928      17 -76.4403      18 -77.1942      19 -76.6497      20 -76.4481
      21 -76.4821      22 -76.3638      23 -76.3941      24 -76.6853      25 -76.4616
      26 -77.1783      27 -76.4846      28 -76.3534      29 -76.3458      30 -77.9397
      31 -76.5487      32 -76.4407      33 -76.4925      34 -76.6472      35 -76.4495
      36 -76.4201      37 -76.3664      38 -77.0488      39 -77.0813      40 -77.2273
      41 -76.4548      42 -76.4349      43 -76.5617      44 -76.7010      45 -76.8643
      46 -76.8358      47 -76.6636      48 -76.4561      49 -76.4611      50 -76.4946
      51 -76.5691      52 -76.4427      53 -76.5226      54 -76.3396      55 -76.6186
      56 -76.4009      57 -76.5828      58 -76.9002      59 -76.8598      60 -77.0592
      61 -76.4934      62 -76.4492      63 -76.3573      64 -76.5018      65 -77.3383
      66 -76.5968      67 -76.7487      68 -76.8021      69 -76.5712      70 -76.4341
      71 -76.6369      72 -76.5430      73 -96.2449      74 -96.4343      75 -96.2320
      76 -96.2825      77 -97.0075      78 -97.1071      79 -96.6645      80 -96.3020
      81 -96.4554      82 -97.0790      83 -96.2373      84 -96.2552      85 -96.2880
      86 -96.4875      87 -96.5324      88 -96.2557      89 -96.3647      90 -96.2632
      91-159.1806      92-159.6863      93-159.3319      94-159.0130      95-159.1328
      96-159.0594      97 -71.8179      98 -71.8571      99 -71.8746     100 -71.8781
     101 -71.9730     102 -71.8968     103 -72.9661
```

The point-charge model gives +1.180 eV for the images. Beyond 4.33 Å the 73 far atoms' potentials differ from the model's by −0.085 V, with a scatter of 0.139 V. So E_corr = 1.180 − (+2)(−0.085) = +1.350 eV.

E_defect − E_perfect = −895.9341 − (−879.4062) = −16.528 eV.

With the second sampling of k the same atoms gave this.

```
   1 F= -.89592094E+03 E0= -.89592094E+03  d E =-.364797E-31  mag=     1.0000
```

There the difference is −895.9209 − (−879.3909) = −16.530 eV. The error bar is √(0.002² + 0.279² + 0.019²), which is rounded to 0.28 eV.

Against the pure elements, with E_F = 0, E_f = −16.528 + (1.350) − (−11.032) + (+2)(1.018) = −2.11 ± 0.28 eV. It becomes −2.11 − (−6.38) = 4.27 eV when O-rich and −2.11 − (−2.41) = 0.30 eV when O-poor.

##### Charge +1, started with one Ga reduced by two

VASP printed this energy after each step of the relaxation, in eV, and then these last iterations.

```
   1 F= -.89103047E+03 E0= -.89103047E+03  d E =-.217238E-88  mag=    -0.0000
   1 F= -.89353487E+03 E0= -.89353487E+03  d E =-.893535E+03  mag=    -0.0000
   2 F= -.89335111E+03 E0= -.89335111E+03  d E =-.893351E+03  mag=    -0.0000
   3 F= -.89375397E+03 E0= -.89375397E+03  d E =-.893754E+03  mag=    -0.0000
   4 F= -.89336266E+03 E0= -.89336266E+03  d E =-.893363E+03  mag=     0.0000
   5 F= -.89383805E+03 E0= -.89383805E+03  d E =-.893838E+03  mag=    -0.0000
   6 F= -.89376866E+03 E0= -.89376866E+03  d E =-.893769E+03  mag=     0.0000
   7 F= -.89388158E+03 E0= -.89388158E+03  d E =-.893882E+03  mag=    -0.0000
   8 F= -.89384697E+03 E0= -.89384697E+03  d E =-.893847E+03  mag=     0.0000
   9 F= -.89390150E+03 E0= -.89390150E+03  d E =-.893902E+03  mag=     0.0000
  10 F= -.89387891E+03 E0= -.89387891E+03  d E =-.893879E+03  mag=     0.0000
  11 F= -.89390791E+03 E0= -.89390791E+03  d E =-.893908E+03  mag=     0.0000
  12 F= -.89389992E+03 E0= -.89389992E+03  d E =-.893900E+03  mag=     0.0000
  13 F= -.89390815E+03 E0= -.89390815E+03  d E =-.893908E+03  mag=     0.0000
  14 F= -.89389395E+03 E0= -.89389395E+03  d E =-.893894E+03  mag=     0.0000
  15 F= -.89390852E+03 E0= -.89390852E+03  d E =-.893909E+03  mag=     0.0000
  16 F= -.89387837E+03 E0= -.89387837E+03  d E =-.893878E+03  mag=     0.0000
  17 F= -.89390699E+03 E0= -.89390699E+03  d E =-.893907E+03  mag=     0.0000
  18 F= -.89390551E+03 E0= -.89390551E+03  d E =-.893906E+03  mag=     0.0000
   1 F= -.89390563E+03 E0= -.89390563E+03  d E =-.100984E-24  mag=     0.0000

       N       E                     dE             d eps       ncg     rms          rms(c)
DAV:   1    -0.893905596405E+03   -0.89391E+03   -0.38104E-04   900   0.147E-01    0.437E-02
DAV:   2    -0.893905615089E+03   -0.18685E-04   -0.30754E-04   780   0.681E-02    0.372E-02
DAV:   3    -0.893905621191E+03   -0.61014E-05   -0.90180E-05   768   0.572E-02    0.277E-02
DAV:   4    -0.893905627271E+03   -0.60802E-05   -0.46424E-05   768   0.314E-02
   1 F= -.89390563E+03 E0= -.89390563E+03  d E =-.100984E-24  mag=     0.0000

  free  energy   TOTEN  =      -893.90562727 eV
  energy  without entropy=     -893.90562727  energy(sigma->0) =     -893.90562727
```

It has 2 electrons more than the nominal charges would give. It started from the atoms of charge +2, with that cation's neighbours pushed out. In 20 steps F fell by 2.88 eV, E0 ended at −893.9056 eV, and the largest force ended at 0.277 eV/Å. The cell's moment is 0.00 μB, against 0.00 without the defect. The relaxation and the second sampling of k took 51 min of wall time on 16 CPU cores.

Its atoms are O 1 to 72, S 73 to 90, Cr 91 to 96 and Ga 97 to 103. These are the relaxed atoms nearest to the defect, and any others that moved far, with the moments that VASP found in their spheres.

| Atom | From the defect (Å) | Offset x, y, z (Å) | Moved (Å) | Moment (μB) |
|---|---|---|---|---|
| Ga103 (the defect's) | 0.00 | 0.00 0.00 0.00 |  | 0.00 |
| O5 | 2.68 | 1.48 −0.59 −2.16 | 0.04 | 0.00 |
| O30 | 2.70 | −1.26 −0.97 −2.18 | 0.03 | 0.00 |
| O4 | 2.71 | −0.21 1.59 −2.18 | 0.03 | 0.00 |
| O47 | 2.74 | −1.47 0.61 2.23 | 0.03 | 0.00 |
| O24 | 2.75 | 1.27 0.98 2.23 | 0.03 | 0.00 |
| O46 | 2.76 | 0.23 −1.59 2.25 | 0.04 | 0.00 |
| O1 | 3.30 | −0.73 3.17 −0.53 | 0.06 | 0.00 |
| O45 | 3.31 | 0.73 −3.18 0.58 | 0.05 | 0.00 |
| O26 | 3.32 | −2.39 −2.24 −0.56 | 0.04 | 0.00 |
| O44 | 3.33 | −3.13 0.97 0.60 | 0.04 | 0.00 |
| O3 | 3.35 | 3.16 −0.95 −0.55 | 0.02 | 0.00 |
| O19 | 3.35 | 2.40 2.26 0.60 | 0.03 | 0.00 |
| Cr92 | 3.37 | 0.01 −0.01 −3.37 | 0.07 | −2.69 |

These pairs are much closer than any of their kind in the perfect crystal: Cr–Ga at 3.37 Å.

VASP's levels round the last filled one were these, in eV.

```
 spin component 1
 k-point     1 :       0.2300   -0.2300    0.2920
  band No.  band energies     occupation
    352       1.0779      1.00000
    353       1.1251      1.00000
    354       1.1370      1.00000
    355       1.2262      1.00000
    356       1.2611      1.00000
    357       1.4110      1.00000
    358       5.4234      0.00000
    359       5.4504      0.00000
    360       5.5349      0.00000
    361       5.5532      0.00000
    362       5.5676      0.00000
    363       5.6045      0.00000
 spin component 2
 k-point     1 :       0.2300   -0.2300    0.2920
  band No.  band energies     occupation
    352       1.0813      1.00000
    353       1.1328      1.00000
    354       1.1393      1.00000
    355       1.2335      1.00000
    356       1.2663      1.00000
    357       1.4053      1.00000
    358       5.3845      0.00000
    359       5.4113      0.00000
    360       5.5479      0.00000
    361       5.5697      0.00000
    362       5.5809      0.00000
    363       5.6092      0.00000
```

The mean potential at the atoms differs from the perfect cell's so that −0.167 eV is added to each, and the perfect cell's highest filled level, 1.016 eV, is taken away. The shares are from VASP's projections on the atoms.

| Spin | Band | Level (eV) | Filling | Atoms spanned | Largest shares |
|---|---|---|---|---|---|
| up | 357 | 0.23 | 1.00 | 7 | Ga103 32%, Cr93 15%, O24 8% |
| up | 358 | 4.24 | 0.00 | 1.7 | Cr93 76%, O65 4%, O24 3% |
| down | 357 | 0.22 | 1.00 | 6.8 | Ga103 33%, Cr92 13%, O5 8% |
| down | 358 | 4.20 | 0.00 | 1.6 | Cr92 78%, O60 4%, O30 4% |

VASP's potentials at the atoms were these, in eV.

```
       1 -76.8620       2 -76.5953       3 -76.7792       4 -76.9220       5 -76.8690
       6 -76.5077       7 -76.4922       8 -76.7470       9 -76.6539      10 -76.5109
      11 -76.7348      12 -76.5316      13 -76.6728      14 -76.5076      15 -76.5263
      16 -76.5374      17 -76.5416      18 -76.7497      19 -76.7881      20 -76.5835
      21 -76.6103      22 -76.4761      23 -76.4841      24 -76.8188      25 -76.5734
      26 -76.7892      27 -76.6045      28 -76.4902      29 -76.4735      30 -76.8806
      31 -76.6730      32 -76.4816      33 -76.4871      34 -76.7519      35 -76.5482
      36 -76.5191      37 -76.5222      38 -76.7438      39 -76.6912      40 -76.7559
      41 -76.5135      42 -76.5269      43 -76.6320      44 -76.7571      45 -76.8877
      46 -76.8391      47 -76.8372      48 -76.5000      49 -76.6142      50 -76.6295
      51 -76.6810      52 -76.4765      53 -76.5535      54 -76.4798      55 -76.5799
      56 -76.5391      57 -76.5798      58 -76.6715      59 -76.6360      60 -76.8701
      61 -76.5695      62 -76.4879      63 -76.5699      64 -76.5812      65 -76.8747
      66 -76.6458      67 -76.6374      68 -76.6955      69 -76.6140      70 -76.5017
      71 -76.5501      72 -76.5229      73 -96.3722      74 -96.5808      75 -96.3565
      76 -96.3758      77 -96.5977      78 -96.6704      79 -96.6609      80 -96.3754
      81 -96.5845      82 -96.6083      83 -96.3676      84 -96.3614      85 -96.3657
      86 -96.4234      87 -96.4486      88 -96.3947      89 -96.4356      90 -96.3630
      91-159.1635      92-159.3149      93-159.2774      94-159.1457      95-159.1443
      96-159.1371      97 -71.9232      98 -71.9254      99 -71.9431     100 -71.9321
     101 -71.9688     102 -71.9728     103 -71.4523
```

The point-charge model gives +0.295 eV for the images. Beyond 4.33 Å the 76 far atoms' potentials differ from the model's by −0.129 V, with a scatter of 0.053 V. So E_corr = 0.295 − (+1)(−0.129) = +0.424 eV.

E_defect − E_perfect = −893.9056 − (−879.4062) = −14.499 eV.

With the second sampling of k the same atoms gave this.

```
   1 F= -.89390386E+03 E0= -.89390386E+03  d E =-.184628E-30  mag=    -0.0000
```

There the difference is −893.9039 − (−879.3909) = −14.513 eV. The error bar is √(0.014² + 0.053² + 0.009²), which is rounded to 0.06 eV.

Against the pure elements, with E_F = 0, E_f = −14.499 + (0.424) − (−11.032) + (+1)(1.018) = −2.02 ± 0.06 eV. It becomes −2.02 − (−6.38) = 4.36 eV when O-rich and −2.02 − (−2.41) = 0.39 eV when O-poor.

Another start ended at nearly the same energy, in 58 min of wall time on 16 CPU cores.

```
1 F= -.89390467E+03 E0= -.89390467E+03  d E =-.483957E-23  mag=     0.0000
```

##### Its transition levels

Its lowest states cross where E_F = (−2.11 − (−2.18))/1 = 0.07 eV, from +3 to +2 and E_F = (−2.02 − (−2.11))/1 = 0.09 eV, from +2 to +1. This leaves out charge 0, for which no run reached a usable energy, and which could add a level or replace one.

#### The Ga-on-Cr antisite, on site Cr1

##### Charge +1

VASP printed this energy after each step of the relaxation, in eV, and then these last iterations.

```
   1 F= -.87580191E+03 E0= -.87580191E+03  d E =-.200676E-37  mag=    -2.0004
   1 F= -.87217067E+03 E0= -.87217067E+03  d E =-.872171E+03  mag=    -1.9988
   2 F= -.87626559E+03 E0= -.87626125E+03  d E =-.876266E+03  mag=    -2.0789
   3 F= -.87555141E+03 E0= -.87554493E+03  d E =-.875551E+03  mag=    -2.1510
   4 F= -.87642925E+03 E0= -.87642591E+03  d E =-.876429E+03  mag=    -2.0067
   5 F= -.87630275E+03 E0= -.87630029E+03  d E =-.876303E+03  mag=    -2.0121
   6 F= -.87666196E+03 E0= -.87665939E+03  d E =-.876662E+03  mag=    -2.0028
   7 F= -.87637276E+03 E0= -.87637276E+03  d E =-.876373E+03  mag=    -2.0106
   8 F= -.87673551E+03 E0= -.87673541E+03  d E =-.876736E+03  mag=    -1.9973
   9 F= -.87667583E+03 E0= -.87667583E+03  d E =-.876676E+03  mag=    -2.0025
  10 F= -.87676850E+03 E0= -.87676850E+03  d E =-.876769E+03  mag=    -2.0012
  11 F= -.87674627E+03 E0= -.87674627E+03  d E =-.876746E+03  mag=    -1.9999
  12 F= -.87677489E+03 E0= -.87677489E+03  d E =-.876775E+03  mag=    -2.0011
  13 F= -.87676083E+03 E0= -.87676083E+03  d E =-.876761E+03  mag=    -1.9996
  14 F= -.87676667E+03 E0= -.87676667E+03  d E =-.876767E+03  mag=    -1.9992
  15 F= -.87675645E+03 E0= -.87675645E+03  d E =-.876756E+03  mag=    -2.0000
  16 F= -.87676196E+03 E0= -.87676196E+03  d E =-.876762E+03  mag=    -1.9976
  17 F= -.87674013E+03 E0= -.87674013E+03  d E =-.876740E+03  mag=    -1.9995
  18 F= -.87678488E+03 E0= -.87678488E+03  d E =-.876785E+03  mag=    -1.9988
  19 F= -.87675654E+03 E0= -.87675654E+03  d E =-.876757E+03  mag=    -2.0005
  20 F= -.87677965E+03 E0= -.87677965E+03  d E =-.876780E+03  mag=    -2.0003
  21 F= -.87678200E+03 E0= -.87678200E+03  d E =-.876782E+03  mag=    -1.9993
  22 F= -.87677652E+03 E0= -.87677652E+03  d E =-.876777E+03  mag=    -1.9998
  23 F= -.87677625E+03 E0= -.87677625E+03  d E =-.876776E+03  mag=    -1.9994
  24 F= -.87677220E+03 E0= -.87677220E+03  d E =-.876772E+03  mag=    -1.9990
  25 F= -.87677100E+03 E0= -.87677100E+03  d E =-.876771E+03  mag=    -2.0001
   1 F= -.87677103E+03 E0= -.87677103E+03  d E =-.665014E-17  mag=    -2.0000

       N       E                     dE             d eps       ncg     rms          rms(c)
DAV:   1    -0.876771031147E+03   -0.87677E+03   -0.31773E-04   840   0.135E-01    0.379E-02
DAV:   2    -0.876771040319E+03   -0.91720E-05   -0.27461E-04   784   0.619E-02    0.312E-02
DAV:   3    -0.876771039796E+03    0.52256E-06   -0.76547E-05   776   0.515E-02    0.266E-02
DAV:   4    -0.876771034714E+03    0.50815E-05   -0.27558E-05   768   0.277E-02
   1 F= -.87677103E+03 E0= -.87677103E+03  d E =-.665014E-17  mag=    -2.0000

  free  energy   TOTEN  =      -876.77103471 eV
  energy  without entropy=     -876.77103471  energy(sigma->0) =     -876.77103471
```

It has 1 hole more than the nominal charges would give. It started from the perfect crystal's positions, with the bonds round one or two ions bent to hold the extra charge, slightly shaken. In 27 steps F fell by 0.97 eV, E0 ended at −876.7710 eV, and the largest force ended at 0.253 eV/Å. The cell's moment is −2.00 μB, against 0.00 without the defect. The relaxation and the second sampling of k took 40 min of wall time on 16 CPU cores.

Its atoms are O 1 to 72, S 73 to 90, Cr 91 to 95 and Ga 96 to 102. These are the relaxed atoms nearest to the defect, and any others that moved far, with the moments that VASP found in their spheres.

| Atom | From the defect (Å) | Offset x, y, z (Å) | Moved (Å) | Moment (μB) |
|---|---|---|---|---|
| Ga98 (the defect's) | 0.00 | 0.00 0.00 0.00 | 0.04 | 0.00 |
| O65 | 1.94 | −1.23 −0.95 1.16 | 0.04 | 0.00 |
| O46 | 1.95 | 0.23 −1.58 −1.11 | 0.03 | 0.00 |
| O47 | 1.95 | −1.47 0.62 −1.12 | 0.03 | 0.00 |
| O66 | 1.96 | −0.17 1.59 1.13 | 0.03 | 0.00 |
| O24 | 1.97 | 1.30 1.00 −1.09 | 0.01 | 0.00 |
| O64 | 1.98 | 1.54 −0.59 1.10 | 0.07 | 0.01 |
| S78 | 3.18 | −1.14 −2.00 2.20 | 0.03 | 0.00 |
| S89 | 3.19 | −1.12 2.04 2.17 | 0.02 | 0.00 |
| S88 | 3.20 | 2.38 −0.01 2.15 | 0.04 | −0.01 |
| S81 | 3.22 | −2.86 0.29 −1.45 | 0.01 | 0.00 |
| S79 | 3.23 | 1.21 −2.62 −1.46 | 0.01 | 0.00 |
| S74 | 3.25 | 1.72 2.35 −1.46 | 0.01 | 0.00 |
| O53 | 3.53 | −2.50 1.71 1.82 | 0.02 | −0.01 |
| Cr93 | 4.72 | 4.04 2.33 0.71 | 0.01 | −2.07 |

VASP's levels round the last filled one were these, in eV.

```
 spin component 1
 k-point     1 :       0.2300   -0.2300    0.2920
  band No.  band energies     occupation
    344       0.7753      1.00000
    345       0.8157      1.00000
    346       0.8312      1.00000
    347       0.8611      1.00000
    348       0.9536      1.00000
    349       0.9826      1.00000
    350       3.6980      0.00000
    351       4.5670      0.00000
    352       4.5785      0.00000
    353       5.2287      0.00000
    354       5.2362      0.00000
    355       5.2783      0.00000
 spin component 2
 k-point     1 :       0.2300   -0.2300    0.2920
  band No.  band energies     occupation
    346       0.8831      1.00000
    347       0.8921      1.00000
    348       0.9192      1.00000
    349       0.9416      1.00000
    350       1.0176      1.00000
    351       1.0537      1.00000
    352       1.3704      0.00000
    353       4.0698      0.00000
    354       4.0877      0.00000
    355       5.3437      0.00000
    356       5.3549      0.00000
    357       5.3896      0.00000
```

The mean potential at the atoms differs from the perfect cell's so that +0.107 eV is added to each, and the perfect cell's highest filled level, 1.016 eV, is taken away. The shares are from VASP's projections on the atoms.

| Spin | Band | Level (eV) | Filling | Atoms spanned | Largest shares |
|---|---|---|---|---|---|
| up | 349 | 0.07 | 1.00 | 8.7 | Cr94 29%, Cr91 11%, O71 7% |
| up | 350 | 2.79 | 0.00 | 1.3 | Cr93 87% |
| up | 351 | 3.66 | 0.00 | 1.3 | Cr93 88% |
| up | 352 | 3.67 | 0.00 | 1.3 | Cr93 89% |
| down | 350 | 0.11 | 1.00 | 9 | Cr92 27%, Cr95 17%, O5 4% |
| down | 351 | 0.14 | 1.00 | 8.7 | Cr95 29%, Cr92 15%, O53 5% |
| down | 352 | 0.46 | 0.00 | 2.4 | Cr93 63%, O28 5%, O54 5% |
| down | 353 | 3.16 | 0.00 | 1.8 | Cr93 73%, O11 6%, O29 5% |
| down | 354 | 3.18 | 0.00 | 1.8 | Cr93 73%, O10 5%, O28 4% |

The extra carrier sits on Cr93, 4.7 Å away, so this state is a polaron at a distance from the defect, and a nearer ion might bind it more strongly.

VASP's potentials at the atoms were these, in eV.

```
       1 -76.8356       2 -76.8419       3 -76.8572       4 -76.6652       5 -76.7015
       6 -76.6897       7 -76.9688       8 -76.7979       9 -76.9601      10 -77.3647
      11 -77.3174      12 -77.3270      13 -76.8209      14 -76.8280      15 -76.7347
      16 -76.7496      17 -77.0516      18 -76.7876      19 -77.0774      20 -77.0744
      21 -76.8231      22 -76.7426      23 -77.0184      24 -77.0354      25 -77.0828
      26 -76.8610      27 -77.0772      28 -77.3312      29 -77.3420      30 -76.7125
      31 -76.7847      32 -77.0303      33 -76.7688      34 -76.7808      35 -76.7484
      36 -76.7585      37 -76.9495      38 -76.6984      39 -76.7675      40 -76.7982
      41 -76.8101      42 -77.0754      43 -76.8252      44 -76.7904      45 -76.8672
      46 -76.8136      47 -76.8159      48 -76.7507      49 -76.8683      50 -77.0259
      51 -76.8058      52 -76.7184      53 -76.6941      54 -77.4071      55 -76.7651
      56 -76.7254      57 -76.7619      58 -76.7359      59 -76.7675      60 -76.7613
      61 -76.6991      62 -76.9686      63 -77.0355      64 -77.0765      65 -76.7588
      66 -76.7239      67 -76.8490      68 -76.8401      69 -77.1138      70 -76.9706
      71 -76.7270      72 -76.7549      73 -96.5932      74 -96.9015      75 -96.9003
      76 -96.5952      77 -96.6269      78 -96.5861      79 -96.6586      80 -96.6105
      81 -96.6369      82 -96.6140      83 -96.9073      84 -96.8939      85 -96.9058
      86 -96.6155      87 -96.6047      88 -96.9351      89 -96.5779      90 -96.6431
      91-159.4497      92-159.3487      93-161.6505      94-159.4500      95-159.3398
      96 -72.3005      97 -72.2265      98 -72.1345      99 -72.1161     100 -72.2436
     101 -72.1537     102 -72.1964
```

Cr93, 4.7 Å away, lies 2.2 V from the far atoms' median, and its moment has gone from −2.69 to −2.07 μB, so it holds a carrier. So the alignment leaves out O12, O28, O29 and Cr93.

The point-charge model gives +0.295 eV for the images. Beyond 4.33 Å the 65 remaining far atoms' potentials differ from the model's by +0.163 V, with a scatter of 0.131 V. So E_corr = 0.295 − (+1)(0.163) = +0.132 eV.

E_defect − E_perfect = −876.7710 − (−879.4062) = 2.635 eV.

With the second sampling of k the same atoms gave this.

```
   1 F= -.87675374E+03 E0= -.87675374E+03  d E =-.203446E-26  mag=    -1.9989
```

There the difference is −876.7537 − (−879.3909) = 2.637 eV. The error bar is √(0.002² + 0.131² + 0.020²), which is rounded to 0.13 eV.

Against the pure elements, with E_F = 0, E_f = 2.635 + (0.132) + (−12.004) − (−11.032) + (+1)(1.018) = 2.81 ± 0.13 eV. It becomes 2.81 + (−9.06) − (−6.38) = 0.14 eV when O-rich and 2.81 + (−5.08) − (−2.41) = 0.15 eV when O-poor.

##### Charge 0

VASP printed this energy after each step of the relaxation, in eV, and then these last iterations.

```
   1 F= -.87544346E+03 E0= -.87544346E+03  d E =-.773024E-26  mag=    -3.0000
   1 F= -.87262347E+03 E0= -.87262347E+03  d E =-.872623E+03  mag=    -3.0000
   2 F= -.87553309E+03 E0= -.87553309E+03  d E =-.875533E+03  mag=    -3.0001
   3 F= -.87552904E+03 E0= -.87552904E+03  d E =-.875529E+03  mag=    -2.9999
   4 F= -.87544876E+03 E0= -.87544876E+03  d E =-.875449E+03  mag=    -3.0001
   5 F= -.87567630E+03 E0= -.87567630E+03  d E =-.875676E+03  mag=    -3.0000
   6 F= -.87552322E+03 E0= -.87552322E+03  d E =-.875523E+03  mag=    -3.0000
   7 F= -.87572451E+03 E0= -.87572451E+03  d E =-.875725E+03  mag=    -3.0000
   8 F= -.87565429E+03 E0= -.87565429E+03  d E =-.875654E+03  mag=    -3.0000
   9 F= -.87574117E+03 E0= -.87574117E+03  d E =-.875741E+03  mag=    -3.0000
  10 F= -.87572475E+03 E0= -.87572475E+03  d E =-.875725E+03  mag=    -3.0000
  11 F= -.87573619E+03 E0= -.87573619E+03  d E =-.875736E+03  mag=    -3.0000
  12 F= -.87570259E+03 E0= -.87570259E+03  d E =-.875703E+03  mag=    -3.0000
  13 F= -.87574149E+03 E0= -.87574149E+03  d E =-.875741E+03  mag=    -3.0000
  14 F= -.87573110E+03 E0= -.87573110E+03  d E =-.875731E+03  mag=    -3.0000
  15 F= -.87574058E+03 E0= -.87574058E+03  d E =-.875741E+03  mag=    -3.0000
  16 F= -.87571761E+03 E0= -.87571761E+03  d E =-.875718E+03  mag=    -3.0000
   1 F= -.87574060E+03 E0= -.87574060E+03  d E =-.431754E-83  mag=    -3.0000

       N       E                     dE             d eps       ncg     rms          rms(c)
...
DAV:   8    -0.875744975503E+03    0.11355E-01   -0.24405E-02  1776   0.600E-01    0.500E-01
DAV:   9    -0.875743381523E+03    0.15940E-02   -0.12327E-02  2408   0.381E-01    0.365E-01
DAV:  10    -0.875742084158E+03    0.12974E-02   -0.81306E-03  1960   0.342E-01    0.269E-01
DAV:  11    -0.875740847635E+03    0.12365E-02   -0.29895E-03  1960   0.324E-01    0.134E-01
DAV:  12    -0.875740580235E+03    0.26740E-03   -0.29883E-03  1912   0.163E-01    0.900E-02
DAV:  13    -0.875740603756E+03   -0.23522E-04   -0.69835E-04   976   0.868E-02
   1 F= -.87574060E+03 E0= -.87574060E+03  d E =-.431754E-83  mag=    -3.0000

  free  energy   TOTEN  =      -875.74060376 eV
  energy  without entropy=     -875.74060376  energy(sigma->0) =     -875.74060376
```

At this charge every ion could keep its nominal one. It started from PET-MAD's structure, slightly shaken. In 18 steps F fell by 0.30 eV, E0 ended at −875.7406 eV, and the largest force ended at 0.252 eV/Å. The cell's moment is −3.00 μB, against 0.00 without the defect. The relaxation and the second sampling of k took 71 min of wall time on 16 CPU cores.

Its atoms are O 1 to 72, S 73 to 90, Cr 91 to 95 and Ga 96 to 102. These are the relaxed atoms nearest to the defect, and any others that moved far, with the moments that VASP found in their spheres.

| Atom | From the defect (Å) | Offset x, y, z (Å) | Moved (Å) | Moment (μB) |
|---|---|---|---|---|
| Ga98 (the defect's) | 0.00 | 0.00 0.00 0.00 | 0.01 | 0.00 |
| O47 | 1.95 | −1.48 0.61 −1.11 | 0.03 | 0.00 |
| O46 | 1.95 | 0.20 −1.58 −1.11 | 0.02 | 0.00 |
| O24 | 1.95 | 1.27 0.98 −1.11 | 0.02 | 0.00 |
| O64 | 1.95 | 1.48 −0.62 1.12 | 0.01 | 0.00 |
| O65 | 1.96 | −1.28 −0.97 1.11 | 0.01 | 0.00 |
| O66 | 1.96 | −0.20 1.60 1.11 | 0.01 | 0.00 |
| S78 | 3.18 | −1.18 −2.01 2.16 | 0.01 | 0.00 |
| S88 | 3.18 | 2.33 −0.02 2.16 | 0.01 | 0.00 |
| S89 | 3.18 | −1.15 2.04 2.16 | 0.01 | 0.00 |
| S79 | 3.23 | 1.18 −2.62 −1.48 | 0.01 | 0.00 |
| S81 | 3.23 | −2.86 0.29 −1.48 | 0.02 | 0.00 |
| S74 | 3.24 | 1.68 2.34 −1.48 | 0.01 | 0.00 |
| O4 | 3.54 | −0.20 −3.04 1.80 | 0.01 | −0.01 |

VASP's levels round the last filled one were these, in eV.

```
 spin component 1
 k-point     1 :       0.2300   -0.2300    0.2920
  band No.  band energies     occupation
    344       0.8245      1.00000
    345       0.8366      1.00000
    346       0.8645      1.00000
    347       0.8789      1.00000
    348       0.9615      1.00000
    349       0.9908      1.00000
    350       5.3083      0.00000
    351       5.3261      0.00000
    352       5.3439      0.00000
    353       5.3587      0.00000
    354       6.1808      0.00000
    355       6.1925      0.00000
 spin component 2
 k-point     1 :       0.2300   -0.2300    0.2920
  band No.  band energies     occupation
    347       0.8474      1.00000
    348       0.8738      1.00000
    349       0.8829      1.00000
    350       0.9369      1.00000
    351       0.9794      1.00000
    352       0.9952      1.00000
    353       5.2616      0.00000
    354       5.2700      0.00000
    355       5.2926      0.00000
    356       5.3131      0.00000
    357       5.3274      0.00000
    358       5.3368      0.00000
```

The mean potential at the atoms differs from the perfect cell's so that +0.044 eV is added to each, and the perfect cell's highest filled level, 1.016 eV, is taken away. The shares are from VASP's projections on the atoms.

| Spin | Band | Level (eV) | Filling | Atoms spanned | Largest shares |
|---|---|---|---|---|---|
| up | 349 | 0.02 | 1.00 | 9 | Cr94 27%, Cr91 17%, O48 4% |
| up | 350 | 4.34 | 0.00 | 2.6 | Cr91 58%, Cr94 20%, O42 3% |
| down | 352 | 0.02 | 1.00 | 7.9 | Cr95 32%, Cr93 9%, O53 6% |
| down | 353 | 4.29 | 0.00 | 2.8 | Cr92 58%, Cr95 11%, Cr93 10% |

E_defect − E_perfect = −875.7406 − (−879.4062) = 3.666 eV.

With the second sampling of k the same atoms gave this.

```
   1 F= -.87572284E+03 E0= -.87572284E+03  d E =-.283100E-29  mag=    -3.0000
```

There the difference is −875.7228 − (−879.3909) = 3.668 eV. The error bar is √(0.002² + 0.007²), which is rounded to 0.01 eV.

Against the pure elements, with E_F = 0, E_f = 3.666 + (−12.004) − (−11.032) = 2.69 ± 0.01 eV. It becomes 2.69 + (−9.06) − (−6.38) = 0.02 eV when O-rich and 2.69 + (−5.08) − (−2.41) = 0.03 eV when O-poor.

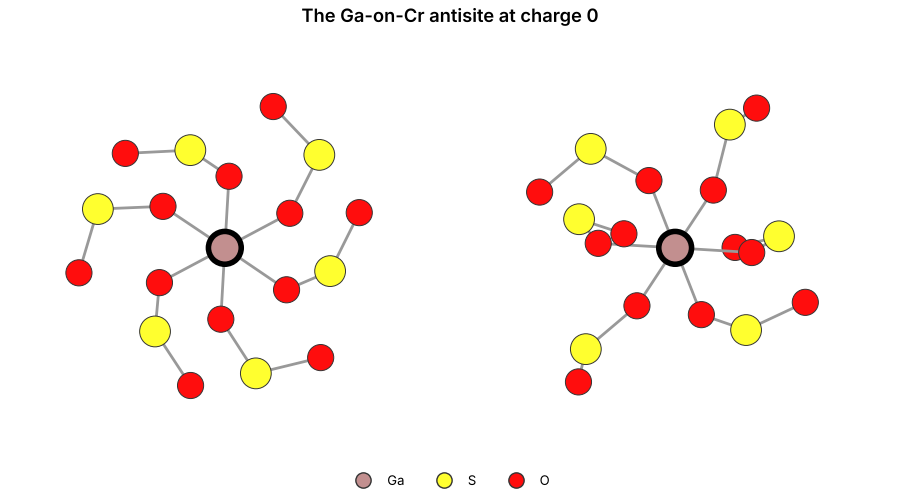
The relaxed atoms within 3.7 Å of the Ga-on-Cr antisite at charge 0, in two views. The defect's own atom has a thick black ring. No atom here has moved over 0.1 Å.

##### Its transition levels

Of these states, that at 0 is lowest for every Fermi level in the gap. This leaves out charges −1 and −2, for which no run reached a usable energy, and which could add a level.

#### The Ga-on-S antisite, on site S1

##### Charge −1

VASP printed this energy after each step of the relaxation, in eV, and then these last iterations.

```
   1 F= -.86390113E+03 E0= -.86390113E+03  d E =-.120853E-11  mag=     1.9913
   1 F= -.87410532E+03 E0= -.87410532E+03  d E =-.874105E+03  mag=    -0.0006
   2 F= -.87306877E+03 E0= -.87306877E+03  d E =-.873069E+03  mag=     0.0009
   3 F= -.87457064E+03 E0= -.87457064E+03  d E =-.874571E+03  mag=    -0.0002
   4 F= -.87478963E+03 E0= -.87478963E+03  d E =-.874790E+03  mag=    -0.0006
   5 F= -.87457436E+03 E0= -.87457436E+03  d E =-.874574E+03  mag=     0.0001
   6 F= -.87503937E+03 E0= -.87503937E+03  d E =-.875039E+03  mag=     0.0005
   7 F= -.87471543E+03 E0= -.87471543E+03  d E =-.874715E+03  mag=    -0.0006
   8 F= -.87510122E+03 E0= -.87510122E+03  d E =-.875101E+03  mag=    -0.0004
   9 F= -.87511814E+03 E0= -.87511814E+03  d E =-.875118E+03  mag=     0.0005
  10 F= -.87508341E+03 E0= -.87508341E+03  d E =-.875083E+03  mag=     0.0004
  11 F= -.87513952E+03 E0= -.87513952E+03  d E =-.875140E+03  mag=     0.0001
  12 F= -.87512035E+03 E0= -.87512035E+03  d E =-.875120E+03  mag=     0.0001
  13 F= -.87514411E+03 E0= -.87514411E+03  d E =-.875144E+03  mag=    -0.0001
  14 F= -.87510652E+03 E0= -.87510652E+03  d E =-.875107E+03  mag=    -0.0000
  15 F= -.87515844E+03 E0= -.87515844E+03  d E =-.875158E+03  mag=    -0.0003
  16 F= -.87515367E+03 E0= -.87515367E+03  d E =-.875154E+03  mag=    -0.0001
  17 F= -.87515782E+03 E0= -.87515782E+03  d E =-.875158E+03  mag=     0.0002
  18 F= -.87514823E+03 E0= -.87514823E+03  d E =-.875148E+03  mag=     0.0002
  19 F= -.87515600E+03 E0= -.87515600E+03  d E =-.875156E+03  mag=     0.0002
  20 F= -.87512530E+03 E0= -.87512530E+03  d E =-.875125E+03  mag=    -0.0000
  21 F= -.87517023E+03 E0= -.87517023E+03  d E =-.875170E+03  mag=     0.0002
  22 F= -.87515413E+03 E0= -.87515413E+03  d E =-.875154E+03  mag=     0.0001
  23 F= -.87516794E+03 E0= -.87516794E+03  d E =-.875168E+03  mag=     0.0001
  24 F= -.87512555E+03 E0= -.87512555E+03  d E =-.875126E+03  mag=    -0.0001
  25 F= -.87517478E+03 E0= -.87517478E+03  d E =-.875175E+03  mag=    -0.0001
  26 F= -.87515851E+03 E0= -.87515851E+03  d E =-.875159E+03  mag=    -0.0000
  27 F= -.87517485E+03 E0= -.87517485E+03  d E =-.875175E+03  mag=    -0.0000
  28 F= -.87512930E+03 E0= -.87512930E+03  d E =-.875129E+03  mag=    -0.0000
   1 F= -.87517485E+03 E0= -.87517485E+03  d E =-.136117E-13  mag=    -0.0000

       N       E                     dE             d eps       ncg     rms          rms(c)
...
DAV:   8    -0.875179804351E+03    0.58060E-02   -0.57405E-02  2472   0.752E-01    0.523E-01
DAV:   9    -0.875177839140E+03    0.19652E-02   -0.10382E-02  1976   0.361E-01    0.397E-01
DAV:  10    -0.875176083116E+03    0.17560E-02   -0.65650E-03  2432   0.360E-01    0.214E-01
DAV:  11    -0.875175068591E+03    0.10145E-02   -0.33429E-03  1976   0.277E-01    0.152E-01
DAV:  12    -0.875174726210E+03    0.34238E-03   -0.28353E-03  2032   0.188E-01    0.102E-01
DAV:  13    -0.875174846805E+03   -0.12060E-03   -0.89320E-04  1136   0.102E-01
   1 F= -.87517485E+03 E0= -.87517485E+03  d E =-.136117E-13  mag=    -0.0000

  free  energy   TOTEN  =      -875.17484681 eV
  energy  without entropy=     -875.17484681  energy(sigma->0) =     -875.17484681
```

It has 2 holes more than the nominal charges would give. It started from the perfect crystal's positions, with the bonds round one or two ions bent to hold the extra charge, slightly shaken. In 30 steps F fell by 11.27 eV, E0 ended at −875.1748 eV, and the largest force ended at 0.210 eV/Å. The cell's moment is 0.00 μB, against 0.00 without the defect. The relaxation and the second sampling of k took 88 min of wall time on 16 CPU cores.

Its atoms are O 1 to 72, S 73 to 89, Cr 90 to 95 and Ga 96 to 102. These are the relaxed atoms nearest to the defect, and any others that moved far, with the moments that VASP found in their spheres.

| Atom | From the defect (Å) | Offset x, y, z (Å) | Moved (Å) | Moment (μB) |
|---|---|---|---|---|
| Ga98 (the defect's) | 0.00 | 0.00 0.00 0.00 | 0.23 | −0.01 |
| O8 | 1.75 | 1.47 0.91 −0.26 | 0.56 | −0.06 |
| O45 | 1.78 | −0.63 −0.93 −1.38 | 0.21 | 0.31 |
| O60 | 1.83 | 0.04 −1.44 1.13 | 0.32 | 0.36 |
| O46 | 1.86 | −1.43 1.12 0.40 | 0.37 | −0.32 |
| Ga97 | 3.05 | 2.72 0.24 −1.36 | 0.09 | 0.00 |
| O64 | 3.10 | 0.11 1.84 2.49 | 0.06 | 0.00 |
| Cr92 | 3.20 | −1.42 2.49 1.42 | 0.06 | 2.24 |
| O59 | 3.24 | −2.69 −1.57 0.89 | 0.19 | 0.00 |
| Cr91 | 3.28 | −1.25 −2.21 2.08 | 0.13 | −2.53 |
| O25 | 3.43 | 1.94 −1.23 −2.54 | 0.11 | 0.01 |
| O33 | 3.43 | 3.16 −1.33 −0.26 | 0.08 | 0.01 |
| O24 | 3.49 | −0.10 3.47 0.37 | 0.07 | 0.00 |
| Ga101 | 3.53 | −1.34 −2.20 −2.41 | 0.05 | −0.01 |
| O3 | 3.84 | 2.20 1.56 −2.74 | 0.49 | 0.01 |
| O18 | 4.21 | 2.28 −2.76 2.23 | 0.39 | 0.01 |
| O7 | 4.23 | 3.99 1.39 −0.23 | 0.32 | 0.00 |

These pairs are much closer than any of their kind in the perfect crystal: Ga–Ga at 3.05 Å, Ga–Cr at 3.20 Å and Cr–Ga at 3.28 Å.

VASP's levels round the last filled one were these, in eV.

```
 spin component 1
 k-point     1 :       0.2300   -0.2300    0.2920
  band No.  band energies     occupation
    350       1.0416      1.00000
    351       1.0831      1.00000
    352       1.1726      1.00000
    353       1.3872      1.00000
    354       1.6222      1.00000
    355       2.0269      1.00000
    356       2.6133      0.00000
    357       4.7314      0.00000
    358       5.2746      0.00000
    359       5.3414      0.00000
    360       5.3899      0.00000
    361       5.4153      0.00000
 spin component 2
 k-point     1 :       0.2300   -0.2300    0.2920
  band No.  band energies     occupation
    350       1.0048      1.00000
    351       1.2040      1.00000
    352       1.4075      1.00000
    353       1.7762      1.00000
    354       1.8880      1.00000
    355       1.9118      1.00000
    356       2.8999      0.00000
    357       5.1409      0.00000
    358       5.1765      0.00000
    359       5.1923      0.00000
    360       5.2362      0.00000
    361       5.2612      0.00000
```

The mean potential at the atoms differs from the perfect cell's so that −0.012 eV is added to each, and the perfect cell's highest filled level, 1.016 eV, is taken away. The shares are from VASP's projections on the atoms.

| Spin | Band | Level (eV) | Filling | Atoms spanned | Largest shares |
|---|---|---|---|---|---|
| up | 352 | 0.14 | 1.00 | 6.2 | O8 30%, O45 24%, Ga98 6% |
| up | 353 | 0.36 | 1.00 | 5.7 | Cr92 29%, O46 25%, O8 15% |
| up | 354 | 0.59 | 1.00 | 3 | O45 51%, O8 24%, Ga98 6% |
| up | 355 | 1.00 | 1.00 | 2 | O8 70%, Cr92 5%, Ga98 4% |
| up | 356 | 1.58 | 0.00 | 2.6 | Cr92 48%, O46 38%, O8 6% |
| up | 357 | 3.70 | 0.00 | 1.6 | Cr92 78%, O65 5%, O24 4% |
| down | 351 | 0.18 | 1.00 | 4.2 | O8 45%, O45 13%, Ga98 7% |
| down | 352 | 0.38 | 1.00 | 4.9 | Cr91 35%, O60 23%, O8 14% |
| down | 353 | 0.75 | 1.00 | 2.4 | O45 63%, O8 10%, Cr91 7% |
| down | 354 | 0.86 | 1.00 | 4.2 | O45 38%, Cr91 22%, O60 19% |
| down | 355 | 0.88 | 1.00 | 2.5 | O8 61%, O60 8%, Cr91 8% |
| down | 356 | 1.87 | 0.00 | 3.3 | O60 41%, O45 32%, Cr91 19% |
| down | 357 | 4.11 | 0.00 | 3.7 | Cr93 46%, Cr92 22%, Cr95 11% |
| down | 358 | 4.15 | 0.00 | 3.6 | Cr95 46%, Cr93 22%, Cr92 12% |
| down | 359 | 4.16 | 0.00 | 3.7 | Cr95 45%, Cr92 24%, Cr93 13% |

VASP's potentials at the atoms were these, in eV.

```
       1 -77.0757       2 -76.8337       3 -76.6759       4 -76.9080       5 -76.6439
       6 -76.8986       7 -76.4134       8 -74.1920       9 -76.9241      10 -76.7073
      11 -76.9876      12 -76.9503      13 -76.7604      14 -76.9368      15 -76.8541
      16 -76.9215      17 -76.6141      18 -76.6872      19 -77.0809      20 -76.8237
      21 -77.0160      22 -76.9322      23 -76.6961      24 -77.0316      25 -76.4470
      26 -76.7994      27 -76.9728      28 -76.5804      29 -76.9367      30 -76.6401
      31 -76.9473      32 -76.8900      33 -76.7242      34 -76.9700      35 -76.8630
      36 -77.0015      37 -76.9158      38 -76.9786      39 -76.5486      40 -76.7579
      41 -76.9593      42 -76.9335      43 -76.9019      44 -76.9942      45 -74.7639
      46 -76.3537      47 -76.9676      48 -76.8203      49 -77.0492      50 -77.0271
      51 -76.9478      52 -76.8971      53 -76.8923      54 -76.8845      55 -76.7248
      56 -76.9231      57 -76.7661      58 -76.7465      59 -76.7246      60 -75.7930
      61 -76.8765      62 -76.5091      63 -76.9288      64 -76.9507      65 -77.0952
      66 -76.8698      67 -76.5672      68 -76.6918      69 -77.0027      70 -76.8568
      71 -76.7450      72 -76.7487      73 -96.8203      74 -96.8527      75 -96.5039
      76 -96.7299      77 -96.5273      78 -96.8587      79 -96.6770      80 -96.8238
      81 -96.5343      82 -96.7941      83 -96.4053      84 -96.7839      85 -96.5421
      86 -96.5652      87 -96.8143      88 -96.7499      89 -96.8239      90-159.3825
      91-159.3532      92-160.3100      93-159.4873      94-159.3538      95-159.5086
      96 -72.3487      97 -71.4404      98 -70.2087      99 -72.3527     100 -72.3165
     101 -71.4350     102 -72.3222
```

The point-charge model gives +0.295 eV for the images. Beyond 4.33 Å the 74 far atoms' potentials differ from the model's by −0.003 V, with a scatter of 0.108 V. So E_corr = 0.295 − (−1)(−0.003) = +0.292 eV.

E_defect − E_perfect = −875.1748 − (−879.4062) = 4.231 eV.

With the second sampling of k the same atoms gave this.

```
   1 F= -.87516888E+03 E0= -.87516888E+03  d E =-.842380E-43  mag=     0.0000
```

There the difference is −875.1689 − (−879.3909) = 4.222 eV. The error bar is √(0.009² + 0.108² + 0.006²), which is rounded to 0.11 eV.

Against the pure elements, with E_F = 0, E_f = 4.231 + (0.292) − (−11.032) + (−7.878) + (−1)(1.018) = 6.66 ± 0.11 eV. It becomes 6.66 − (−6.38) + (−5.45) = 7.59 eV when O-rich and 6.66 − (−2.41) + (0.00) = 9.07 eV when O-poor.

#### The S interstitial, from void 3

##### Charge +6

VASP printed this energy after each step of the relaxation, in eV, and then these last iterations.

```
   1 F= -.89148786E+03 E0= -.89148123E+03  d E =-.132672E-01  mag=     0.0000
   1 F= -.89341942E+03 E0= -.89341630E+03  d E =-.893419E+03  mag=     0.0000
   2 F= -.89350499E+03 E0= -.89350180E+03  d E =-.893505E+03  mag=    -0.0000
   3 F= -.89398478E+03 E0= -.89398478E+03  d E =-.893985E+03  mag=    -0.0000
   4 F= -.89347267E+03 E0= -.89347267E+03  d E =-.893473E+03  mag=     0.0000
   5 F= -.89451384E+03 E0= -.89451384E+03  d E =-.894514E+03  mag=     0.0000
   6 F= -.89384990E+03 E0= -.89384990E+03  d E =-.893850E+03  mag=     0.0000
   7 F= -.89472134E+03 E0= -.89472134E+03  d E =-.894721E+03  mag=     0.0000
   8 F= -.89443566E+03 E0= -.89443566E+03  d E =-.894436E+03  mag=     0.0000
   9 F= -.89482572E+03 E0= -.89482572E+03  d E =-.894826E+03  mag=     0.0000
  10 F= -.89474214E+03 E0= -.89474214E+03  d E =-.894742E+03  mag=     0.0000
  11 F= -.89485838E+03 E0= -.89485838E+03  d E =-.894858E+03  mag=     0.0000
  12 F= -.89480918E+03 E0= -.89480918E+03  d E =-.894809E+03  mag=     0.0000
  13 F= -.89487612E+03 E0= -.89487612E+03  d E =-.894876E+03  mag=     0.0000
  14 F= -.89484973E+03 E0= -.89484973E+03  d E =-.894850E+03  mag=     0.0000
  15 F= -.89487620E+03 E0= -.89487620E+03  d E =-.894876E+03  mag=     0.0000
  16 F= -.89486979E+03 E0= -.89486979E+03  d E =-.894870E+03  mag=     0.0000
  17 F= -.89487494E+03 E0= -.89487494E+03  d E =-.894875E+03  mag=     0.0000
  18 F= -.89486186E+03 E0= -.89486186E+03  d E =-.894862E+03  mag=     0.0000
  19 F= -.89487591E+03 E0= -.89487591E+03  d E =-.894876E+03  mag=     0.0000
  20 F= -.89484695E+03 E0= -.89484695E+03  d E =-.894847E+03  mag=     0.0000
   1 F= -.89487587E+03 E0= -.89487587E+03  d E =-.456390E-17  mag=     0.0000

       N       E                     dE             d eps       ncg     rms          rms(c)
...
DAV:   7    -0.894883466604E+03    0.16942E-01   -0.74362E-02  2304   0.948E-01    0.141E+00
DAV:   8    -0.894875687704E+03    0.77789E-02   -0.48782E-02  2576   0.706E-01    0.827E-01
DAV:   9    -0.894875145878E+03    0.54183E-03   -0.92314E-03  2296   0.384E-01    0.487E-01
DAV:  10    -0.894875476065E+03   -0.33019E-03   -0.48246E-03  2400   0.311E-01    0.263E-01
DAV:  11    -0.894875783089E+03   -0.30702E-03   -0.24386E-03  1880   0.163E-01    0.192E-01
DAV:  12    -0.894875873259E+03   -0.90169E-04   -0.47502E-04   904   0.888E-02
   1 F= -.89487587E+03 E0= -.89487587E+03  d E =-.456390E-17  mag=     0.0000

  free  energy   TOTEN  =      -894.87587326 eV
  energy  without entropy=     -894.87587326  energy(sigma->0) =     -894.87587326
```

At this charge every ion could keep its nominal one. It started from PET-MAD's structure, slightly shaken. In 22 steps F fell by 3.39 eV, E0 ended at −894.8759 eV, and the largest force ended at 0.635 eV/Å. The cell's moment is 0.00 μB, against 0.00 without the defect. The relaxation and the second sampling of k took 101 min of wall time on 16 CPU cores.

Its atoms are O 1 to 72, S 73 to 91, Cr 92 to 97 and Ga 98 to 103. These are the relaxed atoms nearest to the defect, and any others that moved far, with the moments that VASP found in their spheres.

| Atom | From the defect (Å) | Offset x, y, z (Å) | Moved (Å) | Moment (μB) |
|---|---|---|---|---|
| S91 (the defect's) | 0.00 | 0.00 0.00 0.00 |  | −0.99 |
| O46 | 1.60 | 0.25 −0.76 1.38 | 0.39 | −0.16 |
| O47 | 2.57 | −1.48 1.25 1.69 | 0.01 | −0.11 |
| O24 | 2.72 | 1.26 1.66 1.75 | 0.09 | −0.05 |
| S79 | 2.89 | 1.41 −2.15 1.32 | 0.26 | −0.01 |
| O45 | 2.91 | 0.93 −2.75 0.13 | 0.23 | −0.01 |
| O30 | 2.96 | −1.26 −0.37 −2.65 | 0.05 | 0.00 |
| Cr94 | 3.02 | −0.02 0.73 2.93 | 0.15 | 2.67 |
| O5 | 3.08 | 1.46 −0.01 −2.71 | 0.04 | 0.03 |
| O26 | 3.13 | −2.43 −1.65 −1.06 | 0.04 | −0.01 |
| O8 | 3.26 | 2.64 −1.45 1.25 | 0.14 | −0.01 |
| O31 | 3.27 | −3.01 −0.53 1.18 | 0.03 | 0.01 |
| O3 | 3.29 | 3.10 −0.37 −1.04 | 0.09 | 0.00 |
| S81 | 3.31 | −2.89 0.91 1.32 | 0.03 | 0.00 |
| Cr93 | 3.78 | −0.04 0.59 −3.74 | 0.10 | −2.13 |
| O60 | 3.99 | 1.19 −2.81 2.57 | 0.32 | −0.01 |

VASP's levels round the last filled one were these, in eV.

```
 spin component 1
 k-point     1 :       0.2300   -0.2300    0.2920
  band No.  band energies     occupation
    346       0.8745      1.00000
    347       0.8887      1.00000
    348       0.9254      1.00000
    349       0.9880      1.00000
    350       1.0405      1.00000
    351       1.1576      1.00000
    352       1.7138      0.00000
    353       2.4055      0.00000
    354       2.7633      0.00000
    355       4.0382      0.00000
    356       4.0832      0.00000
    357       4.1951      0.00000
 spin component 2
 k-point     1 :       0.2300   -0.2300    0.2920
  band No.  band energies     occupation
    346       0.8022      1.00000
    347       0.8378      1.00000
    348       0.8655      1.00000
    349       0.8960      1.00000
    350       0.9255      1.00000
    351       0.9815      1.00000
    352       1.4885      0.00000
    353       1.8202      0.00000
    354       1.8698      0.00000
    355       4.0865      0.00000
    356       4.1412      0.00000
    357       4.2395      0.00000
```

The mean potential at the atoms differs from the perfect cell's so that +0.106 eV is added to each, and the perfect cell's highest filled level, 1.016 eV, is taken away. The shares are from VASP's projections on the atoms.

| Spin | Band | Level (eV) | Filling | Atoms spanned | Largest shares |
|---|---|---|---|---|---|
| up | 350 | 0.13 | 1.00 | 7.5 | Cr96 33%, O16 7%, O17 7% |
| up | 351 | 0.25 | 1.00 | 4.8 | Cr96 43%, O17 9%, O48 9% |
| up | 352 | 0.80 | 0.00 | 2.5 | Cr92 63%, O42 8%, O22 7% |
| up | 353 | 1.50 | 0.00 | 2.2 | S91 65%, O47 14%, S79 4% |
| up | 354 | 1.85 | 0.00 | 2 | S91 69%, O46 16%, O24 4% |
| up | 355 | 3.13 | 0.00 | 1.4 | Cr93 84% |
| up | 356 | 3.17 | 0.00 | 1.4 | Cr97 84% |
| up | 357 | 3.28 | 0.00 | 1.5 | Cr95 80%, Cr92 6% |
| down | 351 | 0.07 | 1.00 | 18.7 | O12 10%, O28 9%, O69 9% |
| down | 352 | 0.58 | 0.00 | 2.9 | Cr93 58%, O58 8%, O4 6% |
| down | 353 | 0.91 | 0.00 | 2.6 | Cr97 61%, O6 6%, O35 5% |
| down | 354 | 0.96 | 0.00 | 2.7 | Cr95 59%, O12 7%, O54 7% |
| down | 355 | 3.18 | 0.00 | 2.3 | Cr92 62%, Cr93 21% |
| down | 356 | 3.23 | 0.00 | 2.8 | Cr93 54%, Cr92 24%, O30 5% |
| down | 357 | 3.33 | 0.00 | 1.9 | Cr93 71%, O59 6%, O5 4% |

But the nominal charges don't describe this state. The lowest empty orbital is led by Cr93, where an electron's potential energy has changed by −1.9 eV, so that ion has been oxidised.

VASP's potentials at the atoms were these, in eV.

```
       1 -76.7630       2 -76.8235       3 -76.8414       4 -77.1110       5 -77.1643
       6 -77.0390       7 -76.5940       8 -77.8765       9 -76.5388      10 -76.7877
      11 -76.7282      12 -77.0496      13 -76.6740      14 -76.5578      15 -76.6068
      16 -76.6931      17 -76.5268      18 -76.7370      19 -76.5649      20 -76.6489
      21 -76.7292      22 -77.0798      23 -76.9377      24 -76.7721      25 -76.5763
      26 -76.8490      27 -76.7187      28 -76.8833      29 -76.7182      30 -77.1713
      31 -76.7050      32 -76.5592      33 -76.5778      34 -76.8649      35 -76.9605
      36 -77.0227      37 -76.6170      38 -76.6384      39 -76.8839      40 -76.9548
      41 -76.8669      42 -77.1495      43 -76.6556      44 -76.6239      45 -78.0793
      46 -79.6325      47 -77.1184      48 -76.5375      49 -76.6332      50 -76.6577
      51 -76.7228      52 -76.8012      53 -76.9459      54 -76.9322      55 -76.6802
      56 -76.6303      57 -76.6701      58 -77.2265      59 -77.0394      60 -78.2554
      61 -76.8123      62 -76.6045      63 -76.5079      64 -76.7235      65 -76.8511
      66 -76.8790      67 -76.7880      68 -76.8141      69 -76.6445      70 -76.5186
      71 -76.6389      72 -76.8529      73 -96.5586      74 -96.3904      75 -96.4702
      76 -96.4985      77 -96.5809      78 -96.5580      79 -97.6572      80 -96.4041
      81 -96.5508      82 -96.7045      83 -96.4953      84 -96.3940      85 -96.3799
      86 -96.5619      87 -96.5350      88 -96.4319      89 -96.5509      90 -96.4482
      91 -94.7813      92-161.3193      93-161.4028      94-159.5088      95-161.1933
      96-159.2264      97-161.2931      98 -71.7366      99 -72.0273     100 -71.8066
     101 -71.8669     102 -72.0843     103 -71.8864
```

Cr92, 6.3 Å away, lies 2.2 V from the far atoms' median, and its moment has gone from 2.69 to 2.09 μB, so it holds a carrier. So the alignment leaves out O22, O23, Cr92, O40, O41, O42 and O72. Cr97, 6.1 Å away, lies 2.2 V from the far atoms' median, and its moment has gone from −2.69 to −2.06 μB, so it holds a carrier. So the alignment leaves out O6, O34, O35, O36, O52, O53 and Cr97. Cr95, 6.1 Å away, lies 2.1 V from the far atoms' median, and its moment has gone from −2.69 to −2.08 μB, so it holds a carrier. So the alignment leaves out O10, O11, O12, O28, O29, Cr95 and O54. Cr94, 3.0 Å away, lies 1.7 V from the far atoms' median. So the alignment leaves out O66.

The point-charge model gives +10.623 eV for the images. Beyond 4.33 Å the 50 remaining far atoms' potentials differ from the model's by +0.405 V, with a scatter of 0.231 V. So E_corr = 10.623 − (+6)(0.405) = +8.195 eV.

E_defect − E_perfect = −894.8759 − (−879.4062) = −15.470 eV.

With the second sampling of k the same atoms gave this.

```
   1 F= -.89355733E+03 E0= -.89355140E+03  d E =-.118706E-01  mag=    -0.0000
```

There the difference is −893.5514 − (−879.3909) = −14.161 eV. The error bar is √(1.309² + 1.388² + 0.006²), which is rounded to 1.91 eV.

Against the pure elements, with E_F = 0, E_f = −15.470 + (8.195) − (−7.878) + (+6)(1.018) = 6.71 ± 1.91 eV. It becomes 6.71 − (−5.45) = 12.16 eV when O-rich and 6.71 − (0.00) = 6.71 eV when O-poor.

##### Charge +5

VASP printed this energy after each step of the relaxation, in eV, and then these last iterations.

```
   1 F= -.89026853E+03 E0= -.89026003E+03  d E =-.170088E-01  mag=    -1.6991
   1 F= -.89220718E+03 E0= -.89220095E+03  d E =-.892207E+03  mag=    -2.4613
   2 F= -.89233972E+03 E0= -.89233595E+03  d E =-.892340E+03  mag=    -2.9650
   3 F= -.89286051E+03 E0= -.89285743E+03  d E =-.892861E+03  mag=    -3.0049
   4 F= -.89152044E+03 E0= -.89152044E+03  d E =-.891520E+03  mag=    -3.0001
   5 F= -.89324269E+03 E0= -.89324269E+03  d E =-.893243E+03  mag=    -3.0017
   6 F= -.89293178E+03 E0= -.89293178E+03  d E =-.892932E+03  mag=    -3.0113
   7 F= -.89349232E+03 E0= -.89349232E+03  d E =-.893492E+03  mag=    -3.0007
   8 F= -.89326026E+03 E0= -.89326026E+03  d E =-.893260E+03  mag=    -3.0004
   9 F= -.89359593E+03 E0= -.89359593E+03  d E =-.893596E+03  mag=    -3.0001
  10 F= -.89344308E+03 E0= -.89344308E+03  d E =-.893443E+03  mag=    -3.0002
  11 F= -.89363356E+03 E0= -.89363356E+03  d E =-.893634E+03  mag=    -2.9997
  12 F= -.89359962E+03 E0= -.89359962E+03  d E =-.893600E+03  mag=    -3.0009
  13 F= -.89364594E+03 E0= -.89364594E+03  d E =-.893646E+03  mag=    -2.9996
  14 F= -.89363233E+03 E0= -.89363233E+03  d E =-.893632E+03  mag=    -3.0003
  15 F= -.89364468E+03 E0= -.89364468E+03  d E =-.893645E+03  mag=    -3.0001
  16 F= -.89361152E+03 E0= -.89361152E+03  d E =-.893612E+03  mag=    -2.9997
  17 F= -.89364354E+03 E0= -.89364354E+03  d E =-.893644E+03  mag=    -2.9996
  18 F= -.89363926E+03 E0= -.89363926E+03  d E =-.893639E+03  mag=    -3.0004
  19 F= -.89364100E+03 E0= -.89364100E+03  d E =-.893641E+03  mag=    -3.0003
  20 F= -.89362692E+03 E0= -.89362692E+03  d E =-.893627E+03  mag=    -3.0002
   1 F= -.89362706E+03 E0= -.89362706E+03  d E =-.204931E-45  mag=    -3.0000
   1 F= -.89364596E+03 E0= -.89364596E+03  d E =-.251277E-35  mag=    -3.0000

       N       E                     dE             d eps       ncg     rms          rms(c)
...
DAV:   6    -0.893651533512E+03    0.14220E-02   -0.14114E-01  2656   0.997E-01    0.138E+00
DAV:   7    -0.893646822669E+03    0.47108E-02   -0.30304E-02  2432   0.551E-01    0.941E-01
DAV:   8    -0.893645569770E+03    0.12529E-02   -0.21523E-02  2168   0.449E-01    0.436E-01
DAV:   9    -0.893645917176E+03   -0.34741E-03   -0.43458E-03  2280   0.258E-01    0.265E-01
DAV:  10    -0.893645894237E+03    0.22939E-04   -0.21675E-03  1576   0.166E-01    0.154E-01
DAV:  11    -0.893645963264E+03   -0.69027E-04   -0.56443E-04   944   0.124E-01
   1 F= -.89364596E+03 E0= -.89364596E+03  d E =-.251277E-35  mag=    -3.0000

  free  energy   TOTEN  =      -893.64596326 eV
  energy  without entropy=     -893.64596326  energy(sigma->0) =     -893.64596326
```

It has 1 electron more than the nominal charges would give. It started from PET-MAD's structure, with the bonds round one or two ions bent to hold the extra charge, slightly shaken. In 23 steps F fell by 3.38 eV, E0 ended at −893.6460 eV, and the largest force ended at 0.353 eV/Å. The cell's moment is −3.00 μB, against 0.00 without the defect. The relaxation and the second sampling of k took 83 min of wall time on 16 CPU cores.

Its atoms are O 1 to 72, S 73 to 91, Cr 92 to 97 and Ga 98 to 103. These are the relaxed atoms nearest to the defect, and any others that moved far, with the moments that VASP found in their spheres.

| Atom | From the defect (Å) | Offset x, y, z (Å) | Moved (Å) | Moment (μB) |
|---|---|---|---|---|
| S91 (the defect's) | 0.00 | 0.00 0.00 0.00 |  | −0.98 |
| O46 | 1.61 | 0.27 −0.75 1.40 | 0.41 | −0.16 |
| O47 | 2.55 | −1.43 1.23 1.72 | 0.02 | −0.13 |
| O24 | 2.75 | 1.32 1.64 1.77 | 0.07 | −0.04 |
| S79 | 2.89 | 1.42 −2.13 1.35 | 0.20 | −0.01 |
| O30 | 2.90 | −1.23 −0.42 −2.59 | 0.08 | −0.01 |
| O45 | 2.91 | 0.96 −2.75 0.15 | 0.20 | −0.01 |
| Cr94 | 3.05 | 0.04 0.70 2.97 | 0.14 | 2.67 |
| O5 | 3.06 | 1.56 −0.03 −2.63 | 0.03 | −0.02 |
| O26 | 3.13 | −2.40 −1.73 −1.03 | 0.09 | −0.01 |
| O4 | 3.22 | −0.17 2.11 −2.43 | 0.25 | 0.00 |
| O31 | 3.23 | −2.95 −0.55 1.21 | 0.04 | 0.00 |
| O8 | 3.28 | 2.66 −1.43 1.27 | 0.10 | 0.00 |
| S81 | 3.29 | −2.86 0.90 1.36 | 0.05 | 0.00 |
| O60 | 3.98 | 1.21 −2.77 2.60 | 0.37 | 0.00 |
| Cr96 | 6.29 | 4.08 −1.71 −4.47 | 0.01 | 2.07 |

VASP's levels round the last filled one were these, in eV.

```
 spin component 1
 k-point     1 :       0.2300   -0.2300    0.2920
  band No.  band energies     occupation
    345       0.8432      1.00000
    346       0.8918      1.00000
    347       0.9359      1.00000
    348       0.9510      1.00000
    349       0.9774      1.00000
    350       1.1086      1.00000
    351       1.7600      0.00000
    352       1.8278      0.00000
    353       2.4383      0.00000
    354       2.7463      0.00000
    355       4.0594      0.00000
    356       4.3287      0.00000
 spin component 2
 k-point     1 :       0.2300   -0.2300    0.2920
  band No.  band energies     occupation
    348       0.8979      1.00000
    349       0.9803      1.00000
    350       1.0337      1.00000
    351       1.0679      1.00000
    352       1.0965      1.00000
    353       1.2181      1.00000
    354       1.7665      0.00000
    355       4.0582      0.00000
    356       4.1493      0.00000
    357       4.3958      0.00000
    358       4.4169      0.00000
    359       4.9286      0.00000
```

The mean potential at the atoms differs from the perfect cell's so that +0.045 eV is added to each, and the perfect cell's highest filled level, 1.016 eV, is taken away. The shares are from VASP's projections on the atoms.

| Spin | Band | Level (eV) | Filling | Atoms spanned | Largest shares |
|---|---|---|---|---|---|
| up | 350 | 0.14 | 1.00 | 7.6 | Cr94 28%, O66 14%, O65 11% |
| up | 351 | 0.79 | 0.00 | 2.5 | Cr96 62%, O71 5%, O48 5% |
| up | 352 | 0.86 | 0.00 | 2.6 | Cr92 61%, O41 7%, O22 7% |
| up | 353 | 1.47 | 0.00 | 2.3 | S91 64%, O47 16%, S79 3% |
| up | 354 | 1.78 | 0.00 | 1.9 | S91 70%, O46 16%, O24 4% |
| up | 355 | 3.09 | 0.00 | 1.3 | Cr95 86% |
| up | 356 | 3.36 | 0.00 | 2.3 | Cr92 65%, Cr96 6%, O41 5% |
| down | 352 | 0.13 | 1.00 | 6.7 | Cr97 35%, O36 7%, O53 7% |
| down | 353 | 0.25 | 1.00 | 4.5 | Cr97 45%, O36 8%, O6 6% |
| down | 354 | 0.80 | 0.00 | 2.3 | Cr95 64%, O54 6%, O29 5% |
| down | 355 | 3.09 | 0.00 | 1.3 | Cr96 86% |
| down | 356 | 3.18 | 0.00 | 1.4 | Cr92 84%, Cr95 3% |
| down | 357 | 3.43 | 0.00 | 2 | Cr95 71%, O11 5%, O29 4% |
| down | 358 | 3.45 | 0.00 | 1.9 | Cr95 72%, O10 6%, O28 5% |
| down | 359 | 3.96 | 0.00 | 3.8 | Cr96 41%, Cr93 29%, Cr92 7% |

But the nominal charges don't describe this state. The lowest empty orbital is led by Cr96, where an electron's potential energy has changed by −1.9 eV, so that ion has been oxidised.

VASP's potentials at the atoms were these, in eV.

```
       1 -76.5469       2 -76.8381       3 -76.8186       4 -76.4706       5 -76.7364
       6 -76.5902       7 -76.6592       8 -77.8381       9 -76.6280      10 -76.8537
      11 -76.9055      12 -76.9413      13 -76.6459      14 -76.5667      15 -76.5426
      16 -77.0040      17 -76.9070      18 -76.9112      19 -76.7079      20 -76.6845
      21 -76.5965      22 -76.9768      23 -76.7483      24 -76.8105      25 -76.7460
      26 -76.7440      27 -76.6935      28 -76.9100      29 -76.9903      30 -76.7733
      31 -76.6377      32 -76.7009      33 -76.6694      34 -76.7337      35 -76.6491
      36 -76.6018      37 -76.5799      38 -76.3466      39 -76.7023      40 -76.8140
      41 -77.0416      42 -76.8670      43 -76.6603      44 -76.6512      45 -78.0746
      46 -79.6299      47 -77.0102      48 -76.9860      49 -76.6728      50 -76.6758
      51 -76.5075      52 -76.5604      53 -76.4501      54 -77.0197      55 -76.5751
      56 -76.4844      57 -76.5469      58 -76.7714      59 -76.6937      60 -78.2164
      61 -76.5931      62 -76.6954      63 -76.5929      64 -76.7789      65 -76.5599
      66 -76.6875      67 -76.7214      68 -76.7731      69 -76.7316      70 -76.9097
      71 -76.9950      72 -76.9669      73 -96.3961      74 -96.5106      75 -96.4978
      76 -96.4612      77 -96.5463      78 -96.2683      79 -97.6658      80 -96.4885
      81 -96.4938      82 -96.5336      83 -96.5133      84 -96.5673      85 -96.5514
      86 -96.4849      87 -96.5233      88 -96.5012      89 -96.2974      90 -96.4223
      91 -94.7449      92-161.2416      93-159.4705      94-159.4318      95-161.3223
      96-161.3198      97-159.1388      98 -71.8682      99 -72.0769     100 -71.7974
     101 -71.8360     102 -72.0785     103 -71.7585
```

Cr95, 6.2 Å away, lies 2.2 V from the far atoms' median, and its moment has gone from −2.69 to −2.06 μB, so it holds a carrier. So the alignment leaves out O10, O11, O12, O28, O29, Cr95 and O54. Cr96, 6.3 Å away, lies 2.2 V from the far atoms' median, and its moment has gone from 2.69 to 2.07 μB, so it holds a carrier. So the alignment leaves out O16, O17, O18, O48, O70, O71 and Cr96. Cr92, 6.2 Å away, lies 2.1 V from the far atoms' median, and its moment has gone from 2.69 to 2.08 μB, so it holds a carrier. So the alignment leaves out O22, O23, Cr92, O40, O41, O42 and O72.

The point-charge model gives +7.377 eV for the images. Beyond 4.33 Å the 51 remaining far atoms' potentials differ from the model's by +0.281 V, with a scatter of 0.231 V. So E_corr = 7.377 − (+5)(0.281) = +5.969 eV.

E_defect − E_perfect = −893.6460 − (−879.4062) = −14.240 eV.

With the second sampling of k the same atoms gave this.

```
   1 F= -.89361390E+03 E0= -.89361390E+03  d E =-.651280E-54  mag=     1.0028
```

There the difference is −893.6139 − (−879.3909) = −14.223 eV. The error bar is √(0.017² + 1.156² + 0.006²), which is rounded to 1.16 eV.

Against the pure elements, with E_F = 0, E_f = −14.240 + (5.969) − (−7.878) + (+5)(1.018) = 4.70 ± 1.16 eV. It becomes 4.70 − (−5.45) = 10.15 eV when O-rich and 4.70 − (0.00) = 4.70 eV when O-poor.

##### Charge +4

VASP printed this energy after each step of the relaxation, in eV, and then these last iterations.

```
   1 F= -.88595663E+03 E0= -.88594884E+03  d E =-.155846E-01  mag=    -0.2518
   1 F= -.89005253E+03 E0= -.89004495E+03  d E =-.890053E+03  mag=    -0.6671
   2 F= -.89093917E+03 E0= -.89093913E+03  d E =-.890939E+03  mag=    -0.0010
   3 F= -.89154504E+03 E0= -.89154504E+03  d E =-.891545E+03  mag=    -0.0052
   4 F= -.89162712E+03 E0= -.89162712E+03  d E =-.891627E+03  mag=     0.0007
   5 F= -.89134409E+03 E0= -.89134409E+03  d E =-.891344E+03  mag=     0.0001
   6 F= -.89200016E+03 E0= -.89200016E+03  d E =-.892000E+03  mag=    -0.0007
   7 F= -.89146220E+03 E0= -.89146220E+03  d E =-.891462E+03  mag=     0.0003
   8 F= -.89218713E+03 E0= -.89218713E+03  d E =-.892187E+03  mag=    -0.0006
   9 F= -.89190527E+03 E0= -.89190527E+03  d E =-.891905E+03  mag=     0.0004
  10 F= -.89223709E+03 E0= -.89223709E+03  d E =-.892237E+03  mag=     0.0010
  11 F= -.89213766E+03 E0= -.89213766E+03  d E =-.892138E+03  mag=     0.0000
  12 F= -.89226685E+03 E0= -.89226685E+03  d E =-.892267E+03  mag=     0.0008
  13 F= -.89225228E+03 E0= -.89225228E+03  d E =-.892252E+03  mag=    -0.0002
  14 F= -.89224333E+03 E0= -.89224333E+03  d E =-.892243E+03  mag=     0.0001
  15 F= -.89221984E+03 E0= -.89221984E+03  d E =-.892220E+03  mag=     0.0002
  16 F= -.89227128E+03 E0= -.89227128E+03  d E =-.892271E+03  mag=    -0.0003
  17 F= -.89223670E+03 E0= -.89223670E+03  d E =-.892237E+03  mag=     0.0002
  18 F= -.89227468E+03 E0= -.89227468E+03  d E =-.892275E+03  mag=    -0.0000
  19 F= -.89226120E+03 E0= -.89226120E+03  d E =-.892261E+03  mag=    -0.0004
  20 F= -.89227479E+03 E0= -.89227479E+03  d E =-.892275E+03  mag=     0.0001
  21 F= -.89224616E+03 E0= -.89224616E+03  d E =-.892246E+03  mag=     0.0000
  22 F= -.89227490E+03 E0= -.89227490E+03  d E =-.892275E+03  mag=     0.0003
  23 F= -.89226617E+03 E0= -.89226617E+03  d E =-.892266E+03  mag=     0.0001
   1 F= -.89226611E+03 E0= -.89226611E+03  d E =-.601487E-37  mag=    -0.0000

       N       E                     dE             d eps       ncg     rms          rms(c)
DAV:   1    -0.892266156892E+03   -0.89227E+03   -0.95529E-04  1168   0.142E-01    0.812E-02
DAV:   2    -0.892266137149E+03    0.19744E-04   -0.35624E-04   808   0.933E-02    0.503E-02
DAV:   3    -0.892266125047E+03    0.12101E-04   -0.89504E-05   776   0.594E-02    0.417E-02
DAV:   4    -0.892266105784E+03    0.19264E-04   -0.92441E-05   760   0.530E-02
   1 F= -.89226611E+03 E0= -.89226611E+03  d E =-.601487E-37  mag=    -0.0000

  free  energy   TOTEN  =      -892.26610578 eV
  energy  without entropy=     -892.26610578  energy(sigma->0) =     -892.26610578
```

It has 2 electrons more than the nominal charges would give. It started from PET-MAD's structure, with the bonds round one or two ions bent to hold the extra charge, slightly shaken. In 25 steps F fell by 6.31 eV, E0 ended at −892.2661 eV, and the largest force ended at 0.625 eV/Å. The cell's moment is 0.00 μB, against 0.00 without the defect. The relaxation and the second sampling of k took 193 min of wall time on 16 CPU cores.

Its atoms are O 1 to 72, S 73 to 91, Cr 92 to 97 and Ga 98 to 103. These are the relaxed atoms nearest to the defect, and any others that moved far, with the moments that VASP found in their spheres.

| Atom | From the defect (Å) | Offset x, y, z (Å) | Moved (Å) | Moment (μB) |
|---|---|---|---|---|
| S91 (the defect's) | 0.00 | 0.00 0.00 0.00 |  | −0.99 |
| O46 | 1.60 | 0.22 −0.74 1.41 | 0.43 | −0.17 |
| O47 | 2.64 | −1.52 1.25 1.77 | 0.02 | −0.09 |
| O24 | 2.74 | 1.23 1.65 1.81 | 0.08 | −0.04 |
| O30 | 2.89 | −1.29 −0.38 −2.55 | 0.09 | −0.01 |
| S79 | 2.91 | 1.40 −2.12 1.41 | 0.27 | −0.01 |
| O45 | 2.95 | 0.97 −2.78 0.23 | 0.31 | −0.01 |
| O5 | 2.97 | 1.46 −0.02 −2.58 | 0.05 | −0.02 |
| Cr94 | 3.08 | −0.04 0.70 3.00 | 0.13 | 2.67 |
| O26 | 3.11 | −2.45 −1.65 −0.96 | 0.05 | −0.01 |
| O4 | 3.20 | −0.23 2.12 −2.39 | 0.26 | 0.00 |
| O8 | 3.26 | 2.62 −1.39 1.35 | 0.15 | −0.01 |
| O3 | 3.26 | 3.11 −0.35 −0.93 | 0.08 | −0.01 |
| O39 | 3.28 | −0.49 −2.56 −1.99 | 0.15 | −0.01 |
| O60 | 3.98 | 1.14 −2.71 2.69 | 0.43 | 0.00 |
| Cr95 | 6.14 | 4.03 2.95 3.57 | 0.03 | −2.07 |

VASP's levels round the last filled one were these, in eV.

```
 spin component 1
 k-point     1 :       0.2300   -0.2300    0.2920
  band No.  band energies     occupation
    347       1.0251      1.00000
    348       1.0655      1.00000
    349       1.0816      1.00000
    350       1.1211      1.00000
    351       1.2139      1.00000
    352       1.2574      1.00000
    353       2.2870      0.00000
    354       2.7021      0.00000
    355       4.1085      0.00000
    356       4.1440      0.00000
    357       4.8425      0.00000
    358       4.9747      0.00000
 spin component 2
 k-point     1 :       0.2300   -0.2300    0.2920
  band No.  band energies     occupation
    347       0.9199      1.00000
    348       0.9372      1.00000
    349       0.9841      1.00000
    350       1.0040      1.00000
    351       1.1247      1.00000
    352       1.2249      1.00000
    353       1.8176      0.00000
    354       1.8522      0.00000
    355       4.3937      0.00000
    356       4.4375      0.00000
    357       4.5165      0.00000
    358       4.6270      0.00000
```

The mean potential at the atoms differs from the perfect cell's so that −0.019 eV is added to each, and the perfect cell's highest filled level, 1.016 eV, is taken away. The shares are from VASP's projections on the atoms.

| Spin | Band | Level (eV) | Filling | Atoms spanned | Largest shares |
|---|---|---|---|---|---|
| up | 351 | 0.18 | 1.00 | 7.2 | Cr96 34%, O71 9%, Cr92 6% |
| up | 352 | 0.22 | 1.00 | 6 | Cr92 36%, O72 15%, O59 7% |
| up | 353 | 1.25 | 0.00 | 2.2 | S91 66%, O47 11%, S79 3% |
| up | 354 | 1.67 | 0.00 | 2 | S91 69%, O46 17%, O24 4% |
| up | 355 | 3.07 | 0.00 | 1.4 | Cr97 83%, Cr95 4%, O36 3% |
| up | 356 | 3.11 | 0.00 | 1.4 | Cr95 83%, Cr97 4% |
| up | 357 | 3.81 | 0.00 | 2 | Cr94 70%, O66 5%, O46 4% |
| up | 358 | 3.94 | 0.00 | 1.4 | Cr97 85% |
| down | 352 | 0.19 | 1.00 | 5.5 | Cr93 33%, O59 22%, O67 12% |
| down | 353 | 0.78 | 0.00 | 3.1 | Cr95 56%, Cr97 9%, O28 5% |
| down | 354 | 0.82 | 0.00 | 3.1 | Cr97 55%, Cr95 8%, O36 7% |
| down | 355 | 3.36 | 0.00 | 2.3 | Cr97 66%, Cr95 7%, O36 5% |
| down | 356 | 3.40 | 0.00 | 2.3 | Cr95 65%, Cr97 7%, O10 5% |
| down | 357 | 3.48 | 0.00 | 1.8 | Cr95 73%, O11 6%, O29 5% |
| down | 358 | 3.59 | 0.00 | 1.8 | Cr97 74%, O35 6%, O53 5% |

But the nominal charges don't describe this state. The lowest empty orbital is led by Cr95, where an electron's potential energy has changed by −1.9 eV, so that ion has been oxidised.

VASP's potentials at the atoms were these, in eV.

```
       1 -76.6193       2 -76.9436       3 -76.7710       4 -76.5146       5 -76.6803
       6 -77.1279       7 -76.5496       8 -77.9080       9 -76.5697      10 -76.8312
      11 -76.8481      12 -76.9012      13 -76.5454      14 -76.5604      15 -76.6655
      16 -76.7335      17 -76.6089      18 -76.6360      19 -76.6913      20 -76.6091
      21 -76.7406      22 -76.6392      23 -76.4948      24 -76.8692      25 -76.6987
      26 -76.6972      27 -76.5619      28 -76.9022      29 -76.8174      30 -76.7652
      31 -76.6404      32 -76.5209      33 -76.6091      34 -76.9131      35 -76.7705
      36 -77.1742      37 -76.5270      38 -76.4699      39 -76.7320      40 -76.6341
      41 -76.6348      42 -76.5480      43 -76.6161      44 -76.7129      45 -78.1344
      46 -79.6028      47 -77.0048      48 -76.5442      49 -76.6071      50 -76.6884
      51 -76.6817      52 -77.0549      53 -76.8459      54 -76.8911      55 -76.3585
      56 -76.5922      57 -76.2887      58 -76.5009      59 -76.3416      60 -78.1632
      61 -76.7953      62 -76.6447      63 -76.6138      64 -76.8586      65 -76.6607
      66 -76.8699      67 -76.3968      68 -76.4962      69 -76.6273      70 -76.4893
      71 -76.4886      72 -76.3064      73 -96.4905      74 -96.5105      75 -96.3838
      76 -96.6007      77 -96.4565      78 -96.3702      79 -97.6613      80 -96.4190
      81 -96.5689      82 -96.5015      83 -96.3878      84 -96.4933      85 -96.3852
      86 -96.1518      87 -96.2600      88 -96.5338      89 -96.5504      90 -96.4589
      91 -94.8274      92-159.1608      93-159.3077      94-159.5531      95-161.2343
      96-159.2059      97-161.2564      98 -71.7976      99 -72.1196     100 -71.8167
     101 -71.7825     102 -71.9845     103 -71.8428
```

Cr97, 6.2 Å away, lies 2.1 V from the far atoms' median, and its moment has gone from −2.69 to −2.06 μB, so it holds a carrier. So the alignment leaves out O6, O34, O35, O36, O52, O53 and Cr97. Cr95, 6.1 Å away, lies 2.1 V from the far atoms' median, and its moment has gone from −2.69 to −2.07 μB, so it holds a carrier. So the alignment leaves out O10, O11, O12, O28, O29, Cr95 and O54.

The point-charge model gives +4.721 eV for the images. Beyond 4.33 Å the 57 remaining far atoms' potentials differ from the model's by +0.167 V, with a scatter of 0.235 V. So E_corr = 4.721 − (+4)(0.167) = +4.055 eV.

E_defect − E_perfect = −892.2661 − (−879.4062) = −12.860 eV.

With the second sampling of k the same atoms gave this.

```
   1 F= -.89225491E+03 E0= -.89225491E+03  d E =-.103748E-15  mag=    -0.0000
```

There the difference is −892.2549 − (−879.3909) = −12.864 eV. The error bar is √(0.004² + 0.942² + 0.015²), which is rounded to 0.94 eV.

Against the pure elements, with E_F = 0, E_f = −12.860 + (4.055) − (−7.878) + (+4)(1.018) = 3.14 ± 0.94 eV. It becomes 3.14 − (−5.45) = 8.60 eV when O-rich and 3.14 − (0.00) = 3.14 eV when O-poor.

##### Its transition levels

Of these states, that at +4 is lowest for every Fermi level in the gap.

#### The S-on-Cr antisite, on site Cr1

##### Charge +3

VASP printed this energy after each step of the relaxation, in eV, and then these last iterations.

```
   1 F= -.86881100E+03 E0= -.86880226E+03  d E =-.174860E-01  mag=    -3.2475
   1 F= -.86589242E+03 E0= -.86588795E+03  d E =-.865892E+03  mag=    -3.0000
   2 F= -.86972986E+03 E0= -.86972638E+03  d E =-.869730E+03  mag=    -3.0000
   3 F= -.86873359E+03 E0= -.86873359E+03  d E =-.868734E+03  mag=    -3.0000
   4 F= -.87010979E+03 E0= -.87010493E+03  d E =-.870110E+03  mag=    -3.0000
   5 F= -.86989379E+03 E0= -.86989379E+03  d E =-.869894E+03  mag=    -3.0000
   6 F= -.87049318E+03 E0= -.87049315E+03  d E =-.870493E+03  mag=    -3.0002
   7 F= -.87027342E+03 E0= -.87027342E+03  d E =-.870273E+03  mag=    -3.0000
   8 F= -.87078671E+03 E0= -.87078671E+03  d E =-.870787E+03  mag=    -3.0000
   9 F= -.87058921E+03 E0= -.87058921E+03  d E =-.870589E+03  mag=    -3.0000
  10 F= -.87096695E+03 E0= -.87096695E+03  d E =-.870967E+03  mag=    -3.0000
  11 F= -.87086998E+03 E0= -.87086998E+03  d E =-.870870E+03  mag=    -3.0000
  12 F= -.87106787E+03 E0= -.87106787E+03  d E =-.871068E+03  mag=    -3.0000
  13 F= -.87093106E+03 E0= -.87093106E+03  d E =-.870931E+03  mag=    -3.0000
  14 F= -.87109584E+03 E0= -.87109584E+03  d E =-.871096E+03  mag=    -3.0000
  15 F= -.87107271E+03 E0= -.87107271E+03  d E =-.871073E+03  mag=    -3.0000
  16 F= -.87112139E+03 E0= -.87112139E+03  d E =-.871121E+03  mag=    -3.0000
  17 F= -.87108463E+03 E0= -.87108463E+03  d E =-.871085E+03  mag=    -3.0000
  18 F= -.87113738E+03 E0= -.87113738E+03  d E =-.871137E+03  mag=    -3.0000
  19 F= -.87103521E+03 E0= -.87103521E+03  d E =-.871035E+03  mag=    -3.0000
  20 F= -.87114815E+03 E0= -.87114815E+03  d E =-.871148E+03  mag=    -3.0000
  21 F= -.87108131E+03 E0= -.87108131E+03  d E =-.871081E+03  mag=    -3.0000
  22 F= -.87115109E+03 E0= -.87115109E+03  d E =-.871151E+03  mag=    -3.0000
  23 F= -.87108013E+03 E0= -.87108013E+03  d E =-.871080E+03  mag=    -3.0000
  24 F= -.87114907E+03 E0= -.87114907E+03  d E =-.871149E+03  mag=    -3.0000
  25 F= -.87109991E+03 E0= -.87109991E+03  d E =-.871100E+03  mag=    -3.0000
  26 F= -.87114509E+03 E0= -.87114509E+03  d E =-.871145E+03  mag=    -3.0000
  27 F= -.87111548E+03 E0= -.87111548E+03  d E =-.871115E+03  mag=    -3.0000
   1 F= -.87114623E+03 E0= -.87114623E+03  d E =-.366070E-81  mag=    -3.0000

       N       E                     dE             d eps       ncg     rms          rms(c)
DAV:   1    -0.871146208583E+03   -0.87115E+03   -0.12542E-03   888   0.101E-01    0.254E-02
DAV:   2    -0.871146221564E+03   -0.12980E-04   -0.15741E-04   792   0.673E-02    0.198E-02
DAV:   3    -0.871146229446E+03   -0.78823E-05   -0.75784E-05   792   0.408E-02
   1 F= -.87114623E+03 E0= -.87114623E+03  d E =-.366070E-81  mag=    -3.0000

  free  energy   TOTEN  =      -871.14622945 eV
  energy  without entropy=     -871.14622945  energy(sigma->0) =     -871.14622945
```

At this charge every ion could keep its nominal one. It started from the perfect crystal's positions, slightly shaken. In 29 steps F fell by 2.34 eV, E0 ended at −871.1462 eV, and the largest force ended at 0.242 eV/Å. The cell's moment is −3.00 μB, against 0.00 without the defect. The relaxation and the second sampling of k took 152 min of wall time on 16 CPU cores.

Its atoms are O 1 to 72, S 73 to 91, Cr 92 to 96 and Ga 97 to 102. These are the relaxed atoms nearest to the defect, and any others that moved far, with the moments that VASP found in their spheres.

| Atom | From the defect (Å) | Offset x, y, z (Å) | Moved (Å) | Moment (μB) |
|---|---|---|---|---|
| S85 (the defect's) | 0.00 | 0.00 0.00 0.00 | 0.08 | 0.00 |
| O66 | 1.70 | −0.09 1.44 0.89 | 0.26 | 0.00 |
| O46 | 1.70 | 0.10 −1.39 −0.97 | 0.32 | 0.00 |
| O24 | 1.71 | 1.14 0.75 −1.03 | 0.35 | 0.00 |
| O65 | 1.72 | −1.20 −0.76 0.96 | 0.21 | 0.00 |
| O47 | 1.72 | −1.23 0.60 −1.05 | 0.31 | 0.00 |
| O64 | 1.73 | 1.28 −0.63 0.97 | 0.22 | 0.00 |
| S90 | 3.06 | −1.11 1.99 2.05 | 0.09 | 0.00 |
| S78 | 3.06 | −1.13 −1.96 2.07 | 0.06 | 0.00 |
| S74 | 3.11 | 1.58 2.27 −1.41 | 0.21 | 0.00 |
| S89 | 3.12 | 2.30 −0.04 2.11 | 0.07 | 0.00 |
| S79 | 3.14 | 1.21 −2.52 −1.44 | 0.15 | 0.00 |
| S81 | 3.17 | −2.76 0.27 −1.52 | 0.13 | 0.00 |
| O4 | 3.38 | −0.21 −2.96 1.61 | 0.13 | 0.00 |
| O11 | 3.70 | 2.34 2.85 −0.31 | 0.32 | 0.00 |
| O45 | 4.03 | 0.57 −2.98 −2.66 | 0.34 | 0.00 |
| O61 | 4.04 | −0.80 3.39 2.04 | 0.30 | 0.00 |
| O19 | 4.04 | 2.34 2.02 −2.60 | 0.37 | 0.00 |
| O44 | 4.07 | −2.82 1.05 −2.74 | 0.37 | 0.00 |

VASP's levels round the last filled one were these, in eV.

```
 spin component 1
 k-point     1 :       0.2300   -0.2300    0.2920
  band No.  band energies     occupation
    339       1.0179      1.00000
    340       1.0337      1.00000
    341       1.0578      1.00000
    342       1.0905      1.00000
    343       1.1575      1.00000
    344       1.1906      1.00000
    345       3.2831      0.00000
    346       5.4520      0.00000
    347       5.4797      0.00000
    348       5.5341      0.00000
    349       5.5513      0.00000
    350       5.9819      0.00000
 spin component 2
 k-point     1 :       0.2300   -0.2300    0.2920
  band No.  band energies     occupation
    342       0.8855      1.00000
    343       0.9069      1.00000
    344       0.9507      1.00000
    345       1.0293      1.00000
    346       1.0664      1.00000
    347       1.0765      1.00000
    348       3.2852      0.00000
    349       4.9099      0.00000
    350       5.0965      0.00000
    351       5.1333      0.00000
    352       5.1554      0.00000
    353       5.2523      0.00000
```

The mean potential at the atoms differs from the perfect cell's so that +0.165 eV is added to each, and the perfect cell's highest filled level, 1.016 eV, is taken away. The shares are from VASP's projections on the atoms.

| Spin | Band | Level (eV) | Filling | Atoms spanned | Largest shares |
|---|---|---|---|---|---|
| up | 339 | 0.17 | 1.00 | 12.2 | Cr95 20%, Cr92 16%, O18 7% |
| up | 340 | 0.18 | 1.00 | 7.4 | Cr92 34%, O42 7%, O40 6% |
| up | 341 | 0.21 | 1.00 | 11.6 | Cr95 20%, Cr92 17%, O18 7% |
| up | 342 | 0.24 | 1.00 | 9 | Cr95 29%, O17 8%, Cr92 7% |
| up | 343 | 0.31 | 1.00 | 5.9 | Cr92 39%, Cr95 7%, O23 7% |
| up | 344 | 0.34 | 1.00 | 6.5 | Cr95 36%, Cr92 8%, O48 6% |
| up | 345 | 2.43 | 0.00 | 8.8 | S85 26%, O46 9%, O47 9% |
| down | 345 | 0.18 | 1.00 | 17.9 | Cr96 11%, Cr93 11%, Cr94 10% |
| down | 346 | 0.21 | 1.00 | 17.8 | Cr94 15%, Cr96 9%, O28 8% |
| down | 347 | 0.22 | 1.00 | 14.3 | Cr96 16%, Cr93 15%, O6 6% |
| down | 348 | 2.43 | 0.00 | 8.7 | S85 26%, O46 9%, O47 9% |
| down | 349 | 4.06 | 0.00 | 1.6 | Cr94 80%, O12 4%, O29 3% |

VASP's potentials at the atoms were these, in eV.

```
       1 -77.6422       2 -76.6369       3 -76.6797       4 -77.5276       5 -76.5578
       6 -76.5293       7 -76.5872       8 -77.1988       9 -77.4776      10 -76.6501
      11 -77.4127      12 -76.6946      13 -76.6838      14 -76.6206      15 -76.5503
      16 -76.5299      17 -76.5225      18 -76.5318      19 -77.2067      20 -76.7499
      21 -76.8924      22 -76.6575      23 -76.5308      24 -78.4493      25 -76.6498
      26 -76.6663      27 -76.6590      28 -76.5398      29 -76.6072      30 -76.5737
      31 -77.1511      32 -76.6432      33 -76.6296      34 -77.3289      35 -76.6328
      36 -76.7822      37 -76.6240      38 -77.4927      39 -76.6585      40 -76.5709
      41 -76.5890      42 -76.5751      43 -76.7362      44 -77.1889      45 -77.2828
      46 -78.3335      47 -78.2296      48 -76.5635      49 -76.6879      50 -77.6086
      51 -77.6128      52 -76.6040      53 -77.5070      54 -77.4792      55 -76.9554
      56 -76.9063      57 -76.6307      58 -76.7752      59 -76.6597      60 -77.3874
      61 -77.3511      62 -76.6169      63 -77.3551      64 -78.4192      65 -78.5616
      66 -78.5773      67 -76.7959      68 -76.8521      69 -76.8199      70 -76.5580
      71 -76.6545      72 -76.5399      73 -96.6143      74 -97.2693      75 -96.4438
      76 -96.3687      77 -96.4287      78 -97.4242      79 -97.1776      80 -96.4518
      81 -97.1325      82 -96.4335      83 -96.4413      84 -96.4029      85 -98.8530
      86 -96.5202      87 -96.4782      88 -96.6299      89 -97.3563      90 -97.3668
      91 -96.4284      92-159.1941      93-159.4909      94-159.5933      95-159.1860
      96-159.4572      97 -72.2925      98 -72.0144      99 -72.2841     100 -72.0359
     101 -72.3071     102 -72.6203
```

The point-charge model gives +2.656 eV for the images. Beyond 4.33 Å the 69 far atoms' potentials differ from the model's by +0.196 V, with a scatter of 0.106 V. So E_corr = 2.656 − (+3)(0.196) = +2.068 eV.

E_defect − E_perfect = −871.1462 − (−879.4062) = 8.260 eV.

With the second sampling of k the same atoms gave this.

```
   1 F= -.87112803E+03 E0= -.87112803E+03  d E =-.277098E-16  mag=    -3.0000
```

There the difference is −871.1280 − (−879.3909) = 8.263 eV. The error bar is √(0.003² + 0.318² + 0.011²), which is rounded to 0.32 eV.

Against the pure elements, with E_F = 0, E_f = 8.260 + (2.068) + (−12.004) − (−7.878) + (+3)(1.018) = 9.26 ± 0.32 eV. It becomes 9.26 + (−9.06) − (−5.45) = 5.65 eV when O-rich and 9.26 + (−5.08) − (0.00) = 4.18 eV when O-poor.

##### Charge +2

VASP printed this energy after each step of the relaxation, in eV, and then these last iterations.

```
   1 F= -.86470825E+03 E0= -.86470238E+03  d E =-.117274E-01  mag=    -3.5621
   1 F= -.86755306E+03 E0= -.86755302E+03  d E =-.867553E+03  mag=    -3.0553
   2 F= -.86507076E+03 E0= -.86507076E+03  d E =-.865071E+03  mag=    -4.0225
   3 F= -.86854504E+03 E0= -.86854381E+03  d E =-.868545E+03  mag=    -4.0065
   4 F= -.86814474E+03 E0= -.86814474E+03  d E =-.868145E+03  mag=    -4.0006
   5 F= -.86892035E+03 E0= -.86892027E+03  d E =-.868920E+03  mag=    -4.0010
   6 F= -.86906804E+03 E0= -.86906804E+03  d E =-.869068E+03  mag=    -3.9998
   7 F= -.86854450E+03 E0= -.86854450E+03  d E =-.868544E+03  mag=    -3.9987
   8 F= -.86929885E+03 E0= -.86929885E+03  d E =-.869299E+03  mag=    -3.9992
   9 F= -.86887176E+03 E0= -.86887176E+03  d E =-.868872E+03  mag=    -4.0000
  10 F= -.86940168E+03 E0= -.86940168E+03  d E =-.869402E+03  mag=    -3.9994
  11 F= -.86928664E+03 E0= -.86928664E+03  d E =-.869287E+03  mag=    -4.0002
  12 F= -.86934577E+03 E0= -.86934577E+03  d E =-.869346E+03  mag=    -3.9995
  13 F= -.86944904E+03 E0= -.86944904E+03  d E =-.869449E+03  mag=    -4.0006
  14 F= -.86944390E+03 E0= -.86944390E+03  d E =-.869444E+03  mag=    -3.9997
  15 F= -.86944809E+03 E0= -.86944809E+03  d E =-.869448E+03  mag=    -3.9996
  16 F= -.86943297E+03 E0= -.86943297E+03  d E =-.869433E+03  mag=    -4.0000
  17 F= -.86944358E+03 E0= -.86944358E+03  d E =-.869444E+03  mag=    -4.0001
  18 F= -.86941406E+03 E0= -.86941406E+03  d E =-.869414E+03  mag=    -4.0001
  19 F= -.86947772E+03 E0= -.86947772E+03  d E =-.869478E+03  mag=    -3.9998
  20 F= -.86943221E+03 E0= -.86943221E+03  d E =-.869432E+03  mag=    -4.0003
  21 F= -.86947809E+03 E0= -.86947809E+03  d E =-.869478E+03  mag=    -4.0001
  22 F= -.86947131E+03 E0= -.86947131E+03  d E =-.869471E+03  mag=    -3.9998
  23 F= -.86947383E+03 E0= -.86947383E+03  d E =-.869474E+03  mag=    -3.9998
  24 F= -.86946495E+03 E0= -.86946495E+03  d E =-.869465E+03  mag=    -3.9998
  25 F= -.86947395E+03 E0= -.86947395E+03  d E =-.869474E+03  mag=    -3.9998
  26 F= -.86946272E+03 E0= -.86946272E+03  d E =-.869463E+03  mag=    -4.0001
   1 F= -.86946267E+03 E0= -.86946267E+03  d E =-.737499E-21  mag=    -4.0000
   1 F= -.86947829E+03 E0= -.86947829E+03  d E =-.527498E-21  mag=    -4.0000

       N       E                     dE             d eps       ncg     rms          rms(c)
...
DAV:   8    -0.869480787141E+03    0.89556E-02   -0.26247E-02  1896   0.555E-01    0.434E-01
DAV:   9    -0.869479683544E+03    0.11036E-02   -0.99679E-03  2376   0.345E-01    0.334E-01
DAV:  10    -0.869479296167E+03    0.38738E-03   -0.25428E-03  1840   0.149E-01    0.254E-01
DAV:  11    -0.869478628862E+03    0.66731E-03   -0.32305E-04   824   0.141E-01    0.151E-01
DAV:  12    -0.869478220269E+03    0.40859E-03   -0.31422E-03  1776   0.231E-01    0.805E-02
DAV:  13    -0.869478292669E+03   -0.72400E-04   -0.10930E-03  1312   0.104E-01
   1 F= -.86947829E+03 E0= -.86947829E+03  d E =-.527498E-21  mag=    -4.0000

  free  energy   TOTEN  =      -869.47829267 eV
  energy  without entropy=     -869.47829267  energy(sigma->0) =     -869.47829267
```

It has 1 electron more than the nominal charges would give. It started from the perfect crystal's positions, with the bonds round one or two ions bent to hold the extra charge, slightly shaken. In 29 steps F fell by 4.77 eV, E0 ended at −869.4783 eV, and the largest force ended at 0.291 eV/Å. The cell's moment is −4.00 μB, against 0.00 without the defect. The relaxation and the second sampling of k took 120 min of wall time on 16 CPU cores.

Its atoms are O 1 to 72, S 73 to 91, Cr 92 to 96 and Ga 97 to 102. These are the relaxed atoms nearest to the defect, and any others that moved far, with the moments that VASP found in their spheres.

| Atom | From the defect (Å) | Offset x, y, z (Å) | Moved (Å) | Moment (μB) |
|---|---|---|---|---|
| S85 (the defect's) | 0.00 | 0.00 0.00 0.00 | 0.32 | −0.15 |
| O64 | 1.62 | 1.31 −0.59 0.75 | 0.17 | −0.03 |
| O65 | 1.63 | −1.17 −0.81 0.78 | 0.18 | −0.02 |
| O66 | 1.64 | −0.12 1.44 0.78 | 0.21 | −0.04 |
| O46 | 2.15 | 0.12 −1.69 −1.34 | 0.18 | −0.16 |
| O24 | 2.22 | 1.41 0.97 −1.42 | 0.14 | −0.12 |
| O47 | 2.22 | −1.54 0.76 −1.41 | 0.11 | −0.16 |
| S89 | 2.99 | 2.32 0.09 1.89 | 0.10 | 0.00 |
| S78 | 3.00 | −1.11 −2.04 1.89 | 0.11 | 0.00 |
| S90 | 3.00 | −1.23 1.98 1.89 | 0.12 | 0.00 |
| O4 | 3.32 | −0.18 −3.00 1.40 | 0.08 | 0.00 |
| O53 | 3.32 | −2.53 1.65 1.38 | 0.12 | 0.00 |
| O54 | 3.34 | 2.67 1.39 1.43 | 0.07 | 0.00 |
| S79 | 3.38 | 1.18 −2.65 −1.75 | 0.08 | 0.00 |

VASP's levels round the last filled one were these, in eV.

```
 spin component 1
 k-point     1 :       0.2300   -0.2300    0.2920
  band No.  band energies     occupation
    339       0.9801      1.00000
    340       1.0053      1.00000
    341       1.0402      1.00000
    342       1.0568      1.00000
    343       1.1135      1.00000
    344       1.1606      1.00000
    345       1.4665      0.00000
    346       5.4370      0.00000
    347       5.4694      0.00000
    348       5.5101      0.00000
    349       5.5360      0.00000
    350       5.6561      0.00000
 spin component 2
 k-point     1 :       0.2300   -0.2300    0.2920
  band No.  band energies     occupation
    343       0.9316      1.00000
    344       0.9532      1.00000
    345       0.9639      1.00000
    346       1.0312      1.00000
    347       1.0690      1.00000
    348       1.0861      1.00000
    349       5.1216      0.00000
    350       5.1618      0.00000
    351       5.1885      0.00000
    352       5.3834      0.00000
    353       5.4061      0.00000
    354       5.4213      0.00000
```

The mean potential at the atoms differs from the perfect cell's so that +0.121 eV is added to each, and the perfect cell's highest filled level, 1.016 eV, is taken away. The shares are from VASP's projections on the atoms.

| Spin | Band | Level (eV) | Filling | Atoms spanned | Largest shares |
|---|---|---|---|---|---|
| up | 340 | 0.11 | 1.00 | 11.5 | Cr95 25%, Cr92 10%, O17 6% |
| up | 341 | 0.14 | 1.00 | 9.3 | Cr92 29%, Cr95 8%, O42 7% |
| up | 342 | 0.16 | 1.00 | 10.8 | Cr92 25%, Cr95 11%, O42 6% |
| up | 343 | 0.22 | 1.00 | 6.4 | Cr95 37%, Cr92 7%, O70 6% |
| up | 344 | 0.27 | 1.00 | 5.2 | Cr92 42%, O23 7%, O72 5% |
| up | 345 | 0.57 | 0.00 | 9.8 | S85 17%, O47 15%, O46 15% |
| down | 346 | 0.14 | 1.00 | 17 | Cr96 15%, Cr93 12%, Cr94 10% |
| down | 347 | 0.17 | 1.00 | 11.6 | Cr93 22%, Cr96 14%, O30 7% |
| down | 348 | 0.19 | 1.00 | 10.9 | Cr94 25%, Cr96 10%, O28 7% |
| down | 349 | 4.23 | 0.00 | 3.5 | Cr94 48%, Cr93 22%, O12 3% |

VASP's potentials at the atoms were these, in eV.

```
       1 -77.8514       2 -76.6769       3 -76.7118       4 -77.7992       5 -76.6062
       6 -76.5957       7 -76.5721       8 -76.7815       9 -77.0510      10 -76.6449
      11 -76.8688      12 -76.6735      13 -76.6600      14 -76.6310      15 -76.6515
      16 -76.6487      17 -76.6418      18 -76.6705      19 -77.0455      20 -76.7531
      21 -76.8985      22 -76.7250      23 -76.5709      24 -76.7734      25 -76.7024
      26 -76.6817      27 -76.6081      28 -76.5753      29 -76.6041      30 -76.6193
      31 -76.7536      32 -76.6044      33 -76.6495      34 -76.7603      35 -76.7142
      36 -76.8254      37 -76.6396      38 -77.6540      39 -76.6276      40 -76.6056
      41 -76.5843      42 -76.5718      43 -76.8152      44 -76.9963      45 -77.0620
      46 -76.8913      47 -76.7657      48 -76.6050      49 -76.6544      50 -77.8589
      51 -77.8007      52 -76.5780      53 -77.6914      54 -77.7266      55 -76.9683
      56 -76.9902      57 -76.5730      58 -76.8773      59 -76.7176      60 -76.8359
      61 -77.6407      62 -76.6647      63 -77.7001      64 -79.0256      65 -79.0386
      66 -78.9416      67 -76.8007      68 -76.9154      69 -76.7527      70 -76.5561
      71 -76.7730      72 -76.5912      73 -96.6638      74 -96.6709      75 -96.4493
      76 -96.4627      77 -96.4838      78 -97.6321      79 -96.6146      80 -96.5053
      81 -96.5493      82 -96.4578      83 -96.4329      84 -96.4726      85 -97.3516
      86 -96.4734      87 -96.4950      88 -96.6860      89 -97.6178      90 -97.5797
      91 -96.4347      92-159.2068      93-159.3935      94-159.3858      95-159.2414
      96-159.3843      97 -72.1929      98 -71.9725      99 -72.2078     100 -71.9280
     101 -72.2289     102 -72.6693
```

The point-charge model gives +1.180 eV for the images. Beyond 4.33 Å the 74 far atoms' potentials differ from the model's by +0.109 V, with a scatter of 0.090 V. So E_corr = 1.180 − (+2)(0.109) = +0.963 eV.

E_defect − E_perfect = −869.4783 − (−879.4062) = 9.928 eV.

With the second sampling of k the same atoms gave this.

```
   1 F= -.86948475E+03 E0= -.86948475E+03  d E =-.191737E-19  mag=    -2.0003
```

There the difference is −869.4847 − (−879.3909) = 9.906 eV. The error bar is √(0.022² + 0.180² + 0.006²), which is rounded to 0.18 eV.

Against the pure elements, with E_F = 0, E_f = 9.928 + (0.963) + (−12.004) − (−7.878) + (+2)(1.018) = 8.80 ± 0.18 eV. It becomes 8.80 + (−9.06) − (−5.45) = 5.20 eV when O-rich and 8.80 + (−5.08) − (0.00) = 3.72 eV when O-poor.

##### Charge +1

VASP printed this energy after each step of the relaxation, in eV, and then these last iterations.

```
   1 F= -.86150011E+03 E0= -.86150011E+03  d E =-.132733E-45  mag=    -3.0007
   1 F= -.86540653E+03 E0= -.86540653E+03  d E =-.865407E+03  mag=    -2.9798
   2 F= -.86490346E+03 E0= -.86490346E+03  d E =-.864903E+03  mag=    -2.9987
   3 F= -.86681616E+03 E0= -.86681616E+03  d E =-.866816E+03  mag=    -3.0036
   4 F= -.86521123E+03 E0= -.86521123E+03  d E =-.865211E+03  mag=    -3.0001
   5 F= -.86756716E+03 E0= -.86756716E+03  d E =-.867567E+03  mag=    -3.0005
   6 F= -.86723381E+03 E0= -.86723381E+03  d E =-.867234E+03  mag=    -2.9999
   7 F= -.86781826E+03 E0= -.86781826E+03  d E =-.867818E+03  mag=    -3.0006
   8 F= -.86789729E+03 E0= -.86789729E+03  d E =-.867897E+03  mag=    -3.0008
   9 F= -.86778987E+03 E0= -.86778987E+03  d E =-.867790E+03  mag=    -3.0003
  10 F= -.86806869E+03 E0= -.86806869E+03  d E =-.868069E+03  mag=    -3.0001
  11 F= -.86760492E+03 E0= -.86760492E+03  d E =-.867605E+03  mag=    -2.9997
  12 F= -.86812537E+03 E0= -.86812537E+03  d E =-.868125E+03  mag=    -2.9997
  13 F= -.86795112E+03 E0= -.86795112E+03  d E =-.867951E+03  mag=    -2.9998
  14 F= -.86818878E+03 E0= -.86818878E+03  d E =-.868189E+03  mag=    -2.9996
  15 F= -.86813653E+03 E0= -.86813653E+03  d E =-.868137E+03  mag=    -3.0000
  16 F= -.86820112E+03 E0= -.86820112E+03  d E =-.868201E+03  mag=    -2.9999
  17 F= -.86816180E+03 E0= -.86816180E+03  d E =-.868162E+03  mag=    -3.0003
  18 F= -.86819407E+03 E0= -.86819407E+03  d E =-.868194E+03  mag=    -3.0001
  19 F= -.86819546E+03 E0= -.86819546E+03  d E =-.868195E+03  mag=    -3.0000
  20 F= -.86817132E+03 E0= -.86817132E+03  d E =-.868171E+03  mag=    -3.0001
  21 F= -.86822170E+03 E0= -.86822170E+03  d E =-.868222E+03  mag=    -3.0002
  22 F= -.86817735E+03 E0= -.86817735E+03  d E =-.868177E+03  mag=    -3.0002
  23 F= -.86822012E+03 E0= -.86822012E+03  d E =-.868220E+03  mag=    -3.0000
  24 F= -.86821591E+03 E0= -.86821591E+03  d E =-.868216E+03  mag=    -2.9999
  25 F= -.86821615E+03 E0= -.86821615E+03  d E =-.868216E+03  mag=    -3.0000
  26 F= -.86820848E+03 E0= -.86820848E+03  d E =-.868208E+03  mag=    -3.0000
  27 F= -.86821218E+03 E0= -.86821218E+03  d E =-.868212E+03  mag=    -3.0000
  28 F= -.86820046E+03 E0= -.86820046E+03  d E =-.868200E+03  mag=    -3.0000
   1 F= -.86820073E+03 E0= -.86820073E+03  d E =-.176688E-15  mag=    -3.0000
   1 F= -.86822166E+03 E0= -.86822166E+03  d E =-.372388E-22  mag=    -3.0000

       N       E                     dE             d eps       ncg     rms          rms(c)
...
DAV:   8    -0.868224694247E+03    0.37011E-02   -0.15014E-02  2216   0.481E-01    0.341E-01
DAV:   9    -0.868223306046E+03    0.13882E-02   -0.74646E-03  2200   0.293E-01    0.234E-01
DAV:  10    -0.868222777190E+03    0.52886E-03   -0.19509E-03  1680   0.156E-01    0.172E-01
DAV:  11    -0.868222054031E+03    0.72316E-03   -0.40639E-04   872   0.140E-01    0.106E-01
DAV:  12    -0.868221718323E+03    0.33571E-03   -0.16815E-03  1600   0.149E-01    0.684E-02
DAV:  13    -0.868221662744E+03    0.55580E-04   -0.76142E-04  1024   0.120E-01
   1 F= -.86822166E+03 E0= -.86822166E+03  d E =-.372388E-22  mag=    -3.0000

  free  energy   TOTEN  =      -868.22166274 eV
  energy  without entropy=     -868.22166274  energy(sigma->0) =     -868.22166274
```

It has 2 electrons more than the nominal charges would give. It started from the perfect crystal's positions, with the bonds round one or two ions bent to hold the extra charge, slightly shaken. In 31 steps F fell by 6.72 eV, E0 ended at −868.2217 eV, and the largest force ended at 0.272 eV/Å. The cell's moment is −3.00 μB, against 0.00 without the defect. The relaxation and the second sampling of k took 93 min of wall time on 16 CPU cores.

Its atoms are O 1 to 72, S 73 to 91, Cr 92 to 96 and Ga 97 to 102. These are the relaxed atoms nearest to the defect, and any others that moved far, with the moments that VASP found in their spheres.

| Atom | From the defect (Å) | Offset x, y, z (Å) | Moved (Å) | Moment (μB) |
|---|---|---|---|---|
| S85 (the defect's) | 0.00 | 0.00 0.00 0.00 | 0.33 | 0.00 |
| O65 | 1.65 | −1.17 −0.83 0.81 | 0.18 | 0.00 |
| O64 | 1.65 | 1.32 −0.59 0.79 | 0.15 | 0.00 |
| O66 | 1.66 | −0.12 1.43 0.84 | 0.21 | 0.00 |
| O46 | 2.25 | 0.12 −1.79 −1.35 | 0.25 | 0.00 |
| O47 | 2.30 | −1.64 0.82 −1.39 | 0.23 | 0.00 |
| O24 | 2.35 | 1.54 1.01 −1.46 | 0.26 | 0.00 |
| S90 | 2.99 | −1.23 1.95 1.90 | 0.15 | 0.00 |
| S89 | 2.99 | 2.31 0.12 1.89 | 0.13 | 0.00 |
| S78 | 3.00 | −1.10 −2.04 1.89 | 0.12 | 0.00 |
| O4 | 3.32 | −0.17 −3.01 1.39 | 0.09 | 0.00 |
| O53 | 3.33 | −2.54 1.64 1.38 | 0.12 | 0.00 |
| O54 | 3.33 | 2.68 1.41 1.39 | 0.11 | 0.00 |
| S79 | 3.44 | 1.16 −2.70 −1.78 | 0.10 | 0.00 |

VASP's levels round the last filled one were these, in eV.

```
 spin component 1
 k-point     1 :       0.2300   -0.2300    0.2920
  band No.  band energies     occupation
    340       0.9568      1.00000
    341       0.9872      1.00000
    342       0.9971      1.00000
    343       1.0609      1.00000
    344       1.0880      1.00000
    345       1.1752      1.00000
    346       5.3847      0.00000
    347       5.4140      0.00000
    348       5.4445      0.00000
    349       5.4709      0.00000
    350       5.4947      0.00000
    351       5.5447      0.00000
 spin component 2
 k-point     1 :       0.2300   -0.2300    0.2920
  band No.  band energies     occupation
    343       0.9755      1.00000
    344       0.9914      1.00000
    345       1.0181      1.00000
    346       1.0717      1.00000
    347       1.0884      1.00000
    348       1.2270      1.00000
    349       5.1718      0.00000
    350       5.2021      0.00000
    351       5.2531      0.00000
    352       5.4066      0.00000
    353       5.4718      0.00000
    354       5.4948      0.00000
```

The mean potential at the atoms differs from the perfect cell's so that +0.075 eV is added to each, and the perfect cell's highest filled level, 1.016 eV, is taken away. The shares are from VASP's projections on the atoms.

| Spin | Band | Level (eV) | Filling | Atoms spanned | Largest shares |
|---|---|---|---|---|---|
| up | 343 | 0.12 | 1.00 | 11.4 | Cr92 23%, Cr95 16%, O23 4% |
| up | 344 | 0.15 | 1.00 | 9.4 | Cr95 28%, Cr92 13%, O48 4% |
| up | 345 | 0.23 | 1.00 | 17 | O46 12%, O47 12%, Cr92 8% |
| up | 346 | 4.44 | 0.00 | 3 | Cr95 54%, Cr92 19% |
| down | 346 | 0.13 | 1.00 | 11.3 | Cr94 25%, Cr96 9%, O29 5% |
| down | 347 | 0.15 | 1.00 | 11.6 | Cr93 23%, Cr96 11%, O60 8% |
| down | 348 | 0.29 | 1.00 | 18.9 | O46 11%, O47 11%, O24 8% |
| down | 349 | 4.23 | 0.00 | 2.8 | Cr96 58%, Cr93 12%, O35 4% |

VASP's potentials at the atoms were these, in eV.

```
       1 -77.8417       2 -76.7130       3 -76.7145       4 -77.7093       5 -76.6702
       6 -76.6995       7 -76.6435       8 -76.4503       9 -76.7644      10 -76.7227
      11 -76.5878      12 -76.7638      13 -76.6786      14 -76.7488      15 -76.7790
      16 -76.6960      17 -76.6641      18 -76.6868      19 -76.7536      20 -76.8437
      21 -76.9463      22 -76.7581      23 -76.6546      24 -76.0765      25 -76.6844
      26 -76.7206      27 -76.7023      28 -76.6061      29 -76.6788      30 -76.6892
      31 -76.4592      32 -76.6708      33 -76.6678      34 -76.5341      35 -76.7578
      36 -76.8583      37 -76.6899      38 -77.5857      39 -76.6678      40 -76.7088
      41 -76.6734      42 -76.7007      43 -76.8373      44 -76.6374      45 -76.6202
      46 -76.0964      47 -76.0243      48 -76.6564      49 -76.7082      50 -77.7135
      51 -77.6713      52 -76.6251      53 -77.6065      54 -77.5717      55 -76.9823
      56 -76.9890      57 -76.6875      58 -76.8676      59 -76.7003      60 -76.5357
      61 -77.5402      62 -76.7063      63 -77.5740      64 -78.7984      65 -78.8963
      66 -78.8073      67 -76.7871      68 -76.9056      69 -76.8022      70 -76.6568
      71 -76.7869      72 -76.6636      73 -96.7100      74 -96.3059      75 -96.5426
      76 -96.5580      77 -96.5239      78 -97.6109      79 -96.2082      80 -96.5551
      81 -96.1988      82 -96.5383      83 -96.5292      84 -96.5072      85 -96.7148
      86 -96.5599      87 -96.5527      88 -96.7050      89 -97.5209      90 -97.5311
      91 -96.5329      92-159.2738      93-159.3487      94-159.3143      95-159.2900
      96-159.3759      97 -72.1721      98 -71.9471      99 -72.1830     100 -71.9683
     101 -72.1709     102 -72.6079
```

The point-charge model gives +0.295 eV for the images. Beyond 4.33 Å the 74 far atoms' potentials differ from the model's by +0.039 V, with a scatter of 0.092 V. So E_corr = 0.295 − (+1)(0.039) = +0.256 eV.

E_defect − E_perfect = −868.2217 − (−879.4062) = 11.184 eV.

With the second sampling of k the same atoms gave this.

```
   1 F= -.86821003E+03 E0= -.86821003E+03  d E =-.972619E-39  mag=    -3.0001
```

There the difference is −868.2100 − (−879.3909) = 11.181 eV. The error bar is √(0.004² + 0.092² + 0.006²), which is rounded to 0.09 eV.

Against the pure elements, with E_F = 0, E_f = 11.184 + (0.256) + (−12.004) − (−7.878) + (+1)(1.018) = 8.33 ± 0.09 eV. It becomes 8.33 + (−9.06) − (−5.45) = 4.73 eV when O-rich and 8.33 + (−5.08) − (0.00) = 3.26 eV when O-poor.

Another start, started with one S reduced by two, ended at nearly the same energy, in 67 min of wall time on 16 CPU cores.

```
1 F= -.86821616E+03 E0= -.86821616E+03  d E =-.375930E-36  mag=    -3.0000
```

##### Its transition levels

Of these states, that at +1 is lowest for every Fermi level in the gap. This leaves out charge 0, for which no run reached a usable energy, and which could add a level.

#### The S-on-Ga antisite, on site Ga1

##### Charge +3

VASP printed this energy after each step of the relaxation, in eV, and then these last iterations.

```
   1 F= -.87255764E+03 E0= -.87254693E+03  d E =-.214165E-01  mag=     0.0000
   1 F= -.86994541E+03 E0= -.86994071E+03  d E =-.869945E+03  mag=    -0.0000
   2 F= -.87308676E+03 E0= -.87308254E+03  d E =-.873087E+03  mag=     0.0000
   3 F= -.87198332E+03 E0= -.87198331E+03  d E =-.871983E+03  mag=    -0.0000
   4 F= -.87334458E+03 E0= -.87334148E+03  d E =-.873345E+03  mag=     0.0000
   5 F= -.87343648E+03 E0= -.87343648E+03  d E =-.873436E+03  mag=     0.0000
   6 F= -.87344277E+03 E0= -.87344277E+03  d E =-.873443E+03  mag=     0.0000
   7 F= -.87342231E+03 E0= -.87342231E+03  d E =-.873422E+03  mag=     0.0000
   8 F= -.87369586E+03 E0= -.87369586E+03  d E =-.873696E+03  mag=    -0.0000
   9 F= -.87385237E+03 E0= -.87385237E+03  d E =-.873852E+03  mag=    -0.0000
  10 F= -.87352613E+03 E0= -.87352613E+03  d E =-.873526E+03  mag=    -0.0000
  11 F= -.87390938E+03 E0= -.87390938E+03  d E =-.873909E+03  mag=    -0.0000
  12 F= -.87379021E+03 E0= -.87379021E+03  d E =-.873790E+03  mag=     0.0000
  13 F= -.87393553E+03 E0= -.87393553E+03  d E =-.873936E+03  mag=    -0.0000
  14 F= -.87376486E+03 E0= -.87376486E+03  d E =-.873765E+03  mag=     0.0000
  15 F= -.87394507E+03 E0= -.87394507E+03  d E =-.873945E+03  mag=    -0.0000
  16 F= -.87384400E+03 E0= -.87384400E+03  d E =-.873844E+03  mag=     0.0000
  17 F= -.87395094E+03 E0= -.87395094E+03  d E =-.873951E+03  mag=    -0.0000
  18 F= -.87388100E+03 E0= -.87388100E+03  d E =-.873881E+03  mag=     0.0000
  19 F= -.87394857E+03 E0= -.87394857E+03  d E =-.873949E+03  mag=     0.0000
  20 F= -.87389588E+03 E0= -.87389588E+03  d E =-.873896E+03  mag=     0.0000
  21 F= -.87394575E+03 E0= -.87394575E+03  d E =-.873946E+03  mag=     0.0000
  22 F= -.87391924E+03 E0= -.87391924E+03  d E =-.873919E+03  mag=     0.0000
   1 F= -.87394729E+03 E0= -.87394729E+03  d E =-.905928E-25  mag=     0.0000

       N       E                     dE             d eps       ncg     rms          rms(c)
DAV:   1    -0.873947260378E+03   -0.87395E+03   -0.11774E-03   904   0.933E-02    0.237E-02
DAV:   2    -0.873947278514E+03   -0.18136E-04   -0.16594E-04   808   0.775E-02    0.199E-02
DAV:   3    -0.873947286570E+03   -0.80557E-05   -0.82197E-05   768   0.396E-02
   1 F= -.87394729E+03 E0= -.87394729E+03  d E =-.905928E-25  mag=     0.0000

  free  energy   TOTEN  =      -873.94728657 eV
  energy  without entropy=     -873.94728657  energy(sigma->0) =     -873.94728657
```

At this charge every ion could keep its nominal one. It started from the perfect crystal's positions, slightly shaken. In 24 steps F fell by 1.39 eV, E0 ended at −873.9473 eV, and the largest force ended at 0.298 eV/Å. The cell's moment is 0.00 μB, against 0.00 without the defect. The relaxation and the second sampling of k took 287 min of wall time on 16 CPU cores.

Its atoms are O 1 to 72, S 73 to 91, Cr 92 to 97 and Ga 98 to 102. These are the relaxed atoms nearest to the defect, and any others that moved far, with the moments that VASP found in their spheres.

| Atom | From the defect (Å) | Offset x, y, z (Å) | Moved (Å) | Moment (μB) |
|---|---|---|---|---|
| S85 (the defect's) | 0.00 | 0.00 0.00 0.00 | 0.10 | 0.00 |
| O44 | 1.68 | 0.81 −1.22 0.82 | 0.22 | 0.00 |
| O43 | 1.68 | −1.46 −0.08 0.84 | 0.23 | 0.00 |
| O21 | 1.70 | 0.67 1.33 0.82 | 0.21 | 0.00 |
| O38 | 1.75 | 1.30 −0.18 −1.15 | 0.27 | 0.00 |
| O37 | 1.76 | −0.83 −1.03 −1.16 | 0.26 | 0.00 |
| O15 | 1.79 | −0.49 1.26 −1.17 | 0.24 | 0.00 |
| S78 | 3.10 | 2.77 0.39 −1.34 | 0.12 | 0.00 |
| S76 | 3.11 | −1.72 2.23 −1.33 | 0.13 | 0.00 |
| S83 | 3.11 | −1.08 −2.59 −1.35 | 0.11 | 0.00 |
| S81 | 3.19 | 1.12 −1.98 2.24 | 0.05 | 0.00 |
| S73 | 3.20 | 1.15 1.96 2.25 | 0.07 | 0.00 |
| S80 | 3.21 | −2.27 0.01 2.27 | 0.08 | 0.00 |
| O27 | 3.30 | −0.79 −3.20 −0.08 | 0.11 | 0.00 |

VASP's levels round the last filled one were these, in eV.

```
 spin component 1
 k-point     1 :       0.2300   -0.2300    0.2920
  band No.  band energies     occupation
    341       0.9633      1.00000
    342       1.0019      1.00000
    343       1.0410      1.00000
    344       1.0794      1.00000
    345       1.1286      1.00000
    346       1.1427      1.00000
    347       2.4813      0.00000
    348       4.7077      0.00000
    349       4.8750      0.00000
    350       4.9648      0.00000
    351       5.2189      0.00000
    352       5.2826      0.00000
 spin component 2
 k-point     1 :       0.2300   -0.2300    0.2920
  band No.  band energies     occupation
    341       1.0469      1.00000
    342       1.0780      1.00000
    343       1.0996      1.00000
    344       1.1195      1.00000
    345       1.2012      1.00000
    346       1.2241      1.00000
    347       2.5099      0.00000
    348       4.6193      0.00000
    349       4.7810      0.00000
    350       5.3527      0.00000
    351       5.4092      0.00000
    352       5.5373      0.00000
```

The mean potential at the atoms differs from the perfect cell's so that +0.120 eV is added to each, and the perfect cell's highest filled level, 1.016 eV, is taken away. The shares are from VASP's projections on the atoms.

| Spin | Band | Level (eV) | Filling | Atoms spanned | Largest shares |
|---|---|---|---|---|---|
| up | 342 | 0.11 | 1.00 | 20.1 | Cr92 11%, O72 11%, O59 8% |
| up | 343 | 0.14 | 1.00 | 8.8 | Cr96 21%, O17 20%, O25 13% |
| up | 344 | 0.18 | 1.00 | 12.6 | Cr94 23%, O46 10%, O60 6% |
| up | 345 | 0.23 | 1.00 | 18.2 | Cr92 14%, Cr96 10%, O23 7% |
| up | 346 | 0.25 | 1.00 | 14 | Cr96 18%, Cr92 13%, O70 8% |
| up | 347 | 1.58 | 0.00 | 9.5 | S85 25%, O15 10%, O37 9% |
| up | 348 | 3.81 | 0.00 | 1.9 | Cr92 73%, O42 3% |
| up | 349 | 3.98 | 0.00 | 2.5 | Cr94 62%, Cr96 10%, O64 3% |
| up | 350 | 4.07 | 0.00 | 2.4 | Cr96 63%, Cr94 12%, O17 3% |
| down | 341 | 0.15 | 1.00 | 11.7 | Cr95 19%, Cr93 15%, O11 10% |
| down | 342 | 0.18 | 1.00 | 10 | Cr93 28%, O60 8%, O58 6% |
| down | 343 | 0.20 | 1.00 | 13.6 | Cr95 19%, Cr93 12%, O10 8% |
| down | 344 | 0.22 | 1.00 | 14.6 | Cr95 19%, Cr93 12%, O11 7% |
| down | 345 | 0.30 | 1.00 | 9.8 | Cr93 24%, Cr95 17%, O30 6% |
| down | 346 | 0.33 | 1.00 | 10.1 | Cr95 22%, Cr93 18%, O28 6% |
| down | 347 | 1.61 | 0.00 | 9.4 | S85 25%, O15 10%, O37 9% |
| down | 348 | 3.72 | 0.00 | 1.6 | Cr97 80%, O36 4%, O6 3% |
| down | 349 | 3.88 | 0.00 | 1.6 | Cr97 78%, O53 4%, O35 3% |

VASP's potentials at the atoms were these, in eV.

```
       1 -77.3720       2 -77.3742       3 -76.6350       4 -77.3244       5 -76.4572
       6 -77.5025       7 -76.5033       8 -76.6059       9 -76.5306      10 -76.5093
      11 -76.5166      12 -76.4766      13 -76.4201      14 -76.5797      15 -78.3519
      16 -77.3168      17 -76.5198      18 -76.6046      19 -76.5212      20 -76.5048
      21 -78.5877      22 -77.4908      23 -76.4580      24 -76.5351      25 -76.5261
      26 -76.6067      27 -77.3518      28 -76.3844      29 -77.2784      30 -76.4682
      31 -77.6066      32 -76.4948      33 -77.5789      34 -77.8023      35 -77.8102
      36 -77.7954      37 -78.2925      38 -78.3642      39 -76.4216      40 -76.5575
      41 -76.7244      42 -77.3121      43 -78.5875      44 -78.6635      45 -76.5655
      46 -76.5518      47 -77.5243      48 -77.5161      49 -76.7992      50 -76.6417
      51 -76.7343      52 -76.8245      53 -76.7355      54 -76.4939      55 -76.5826
      56 -77.5602      57 -76.6254      58 -76.5448      59 -76.5651      60 -76.5016
      61 -76.5785      62 -76.4282      63 -76.4391      64 -76.6046      65 -77.3254
      66 -76.6303      67 -76.5775      68 -76.5446      69 -76.5210      70 -76.4883
      71 -76.5470      72 -76.5651      73 -97.5127      74 -96.3404      75 -96.3201
      76 -97.2958      77 -96.3464      78 -97.2331      79 -96.3767      80 -97.5250
      81 -97.5462      82 -96.3270      83 -97.2082      84 -96.2765      85 -99.1005
      86 -96.3083      87 -96.3911      88 -96.3677      89 -96.3565      90 -96.4729
      91 -96.5400      92-159.5532      93-159.2091      94-159.5145      95-159.2324
      96-159.4640      97-159.9568      98 -71.7936      99 -72.0537     100 -72.0532
     101 -71.7426     102 -72.0582
```

The point-charge model gives +2.656 eV for the images. Beyond 4.33 Å the 71 far atoms' potentials differ from the model's by +0.094 V, with a scatter of 0.128 V. So E_corr = 2.656 − (+3)(0.094) = +2.375 eV.

E_defect − E_perfect = −873.9473 − (−879.4062) = 5.459 eV.

With the second sampling of k the same atoms gave this.

```
   1 F= -.87393500E+03 E0= -.87393500E+03  d E =-.403023E-39  mag=     0.0000
```

There the difference is −873.9350 − (−879.3909) = 5.456 eV. The error bar is √(0.003² + 0.384² + 0.010²), which is rounded to 0.39 eV.

Against the pure elements, with E_F = 0, E_f = 5.459 + (2.375) + (−11.032) − (−7.878) + (+3)(1.018) = 7.73 ± 0.39 eV. It becomes 7.73 + (−6.38) − (−5.45) = 6.80 eV when O-rich and 7.73 + (−2.41) − (0.00) = 5.32 eV when O-poor.

##### Charge +2

VASP printed this energy after each step of the relaxation, in eV, and then these last iterations.

```
   1 F= -.86854154E+03 E0= -.86853369E+03  d E =-.157050E-01  mag=    -0.0648
   1 F= -.87127430E+03 E0= -.87127430E+03  d E =-.871274E+03  mag=     1.0031
   2 F= -.86801116E+03 E0= -.86801116E+03  d E =-.868011E+03  mag=     0.9834
   3 F= -.87176500E+03 E0= -.87176500E+03  d E =-.871765E+03  mag=     1.0281
   4 F= -.87134196E+03 E0= -.87134196E+03  d E =-.871342E+03  mag=     0.9999
   5 F= -.87216457E+03 E0= -.87216457E+03  d E =-.872165E+03  mag=     0.9991
   6 F= -.87209159E+03 E0= -.87209159E+03  d E =-.872092E+03  mag=     1.0024
   7 F= -.87237428E+03 E0= -.87237428E+03  d E =-.872374E+03  mag=     0.9999
   8 F= -.87259736E+03 E0= -.87259736E+03  d E =-.872597E+03  mag=     1.0016
   9 F= -.87216895E+03 E0= -.87216861E+03  d E =-.872169E+03  mag=     0.9838
  10 F= -.87273765E+03 E0= -.87273765E+03  d E =-.872738E+03  mag=     1.0026
  11 F= -.87274832E+03 E0= -.87274758E+03  d E =-.872748E+03  mag=     0.9648
  12 F= -.87281616E+03 E0= -.87281574E+03  d E =-.872816E+03  mag=     0.9815
  13 F= -.87264297E+03 E0= -.87264297E+03  d E =-.872643E+03  mag=     0.9974
  14 F= -.87298923E+03 E0= -.87298922E+03  d E =-.872989E+03  mag=     0.9991
  15 F= -.87308906E+03 E0= -.87308906E+03  d E =-.873089E+03  mag=     1.0001
  16 F= -.87295503E+03 E0= -.87295503E+03  d E =-.872955E+03  mag=     0.9965
  17 F= -.87314597E+03 E0= -.87314597E+03  d E =-.873146E+03  mag=     0.9997
  18 F= -.87311962E+03 E0= -.87311962E+03  d E =-.873120E+03  mag=     1.0000
  19 F= -.87315206E+03 E0= -.87315206E+03  d E =-.873152E+03  mag=     1.0008
  20 F= -.87311826E+03 E0= -.87311826E+03  d E =-.873118E+03  mag=     1.0006
  21 F= -.87312368E+03 E0= -.87312368E+03  d E =-.873124E+03  mag=     1.0003
  22 F= -.87318819E+03 E0= -.87318819E+03  d E =-.873188E+03  mag=     0.9991
  23 F= -.87317331E+03 E0= -.87317331E+03  d E =-.873173E+03  mag=     0.9993
  24 F= -.87318815E+03 E0= -.87318815E+03  d E =-.873188E+03  mag=     1.0003
  25 F= -.87315232E+03 E0= -.87315232E+03  d E =-.873152E+03  mag=     0.9999
  26 F= -.87319697E+03 E0= -.87319697E+03  d E =-.873197E+03  mag=     1.0012
  27 F= -.87318092E+03 E0= -.87318092E+03  d E =-.873181E+03  mag=     0.9989
  28 F= -.87319668E+03 E0= -.87319668E+03  d E =-.873197E+03  mag=     1.0001
  29 F= -.87316622E+03 E0= -.87316622E+03  d E =-.873166E+03  mag=     1.0004
  30 F= -.87319569E+03 E0= -.87319569E+03  d E =-.873196E+03  mag=     1.0004
  31 F= -.87318773E+03 E0= -.87318773E+03  d E =-.873188E+03  mag=     1.0004
  32 F= -.87319584E+03 E0= -.87319584E+03  d E =-.873196E+03  mag=     1.0003
  33 F= -.87318379E+03 E0= -.87318379E+03  d E =-.873184E+03  mag=     1.0003
   1 F= -.87318383E+03 E0= -.87318383E+03  d E =-.445085E-11  mag=     1.0000

       N       E                     dE             d eps       ncg     rms          rms(c)
DAV:   1    -0.873183862881E+03   -0.87318E+03   -0.10092E-03  1176   0.177E-01    0.755E-02
DAV:   2    -0.873183886223E+03   -0.23342E-04   -0.43147E-04   816   0.966E-02    0.509E-02
DAV:   3    -0.873183865155E+03    0.21068E-04   -0.11817E-04   776   0.699E-02    0.424E-02
DAV:   4    -0.873183832378E+03    0.32777E-04   -0.60515E-05   768   0.478E-02
   1 F= -.87318383E+03 E0= -.87318383E+03  d E =-.445085E-11  mag=     1.0000

  free  energy   TOTEN  =      -873.18383238 eV
  energy  without entropy=     -873.18383238  energy(sigma->0) =     -873.18383238
```

It has 1 electron more than the nominal charges would give. It started from the perfect crystal's positions, with the bonds round one or two ions bent to hold the extra charge, slightly shaken. In 35 steps F fell by 4.64 eV, E0 ended at −873.1838 eV, and the largest force ended at 0.417 eV/Å. The cell's moment is 1.00 μB, against 0.00 without the defect. The relaxation and the second sampling of k took 105 min of wall time on 16 CPU cores.

Its atoms are O 1 to 72, S 73 to 91, Cr 92 to 97 and Ga 98 to 102. These are the relaxed atoms nearest to the defect, and any others that moved far, with the moments that VASP found in their spheres.

| Atom | From the defect (Å) | Offset x, y, z (Å) | Moved (Å) | Moment (μB) |
|---|---|---|---|---|
| S85 (the defect's) | 0.00 | 0.00 0.00 0.00 | 0.56 | 0.02 |
| O37 | 1.61 | −0.97 −1.01 −0.80 | 0.27 | 0.01 |
| O15 | 1.62 | −0.39 1.29 −0.90 | 0.33 | 0.01 |
| O38 | 1.62 | 1.32 −0.34 −0.88 | 0.32 | 0.01 |
| O43 | 2.40 | −1.83 −0.22 1.54 | 0.25 | 0.07 |
| O21 | 2.40 | 0.69 1.77 1.47 | 0.42 | 0.05 |
| O44 | 2.42 | 1.13 −1.53 1.49 | 0.33 | 0.07 |
| S78 | 2.95 | 2.83 0.30 −0.75 | 0.03 | 0.00 |
| S76 | 2.97 | −1.71 2.29 −0.83 | 0.07 | 0.00 |
| S83 | 2.98 | −1.14 −2.65 −0.74 | 0.02 | 0.00 |
| O1 | 3.16 | 3.00 0.78 0.59 | 0.27 | 0.00 |
| O2 | 3.23 | −2.22 2.29 0.51 | 0.19 | 0.00 |
| O27 | 3.29 | −0.83 −3.13 0.57 | 0.19 | 0.00 |
| O42 | 3.51 | −0.19 −3.03 −1.77 | 0.07 | 0.00 |
| Cr97 | 4.84 | 0.04 0.02 4.84 | 0.24 | −2.38 |

VASP's levels round the last filled one were these, in eV.

```
 spin component 1
 k-point     1 :       0.2300   -0.2300    0.2920
  band No.  band energies     occupation
    342       0.9622      1.00000
    343       1.0201      1.00000
    344       1.0410      1.00000
    345       1.1197      1.00000
    346       1.1296      1.00000
    347       1.1827      1.00000
    348       4.9530      0.00000
    349       5.0664      0.00000
    350       5.1541      0.00000
    351       5.1926      0.00000
    352       5.3246      0.00000
    353       5.3763      0.00000
 spin component 2
 k-point     1 :       0.2300   -0.2300    0.2920
  band No.  band energies     occupation
    341       0.9346      1.00000
    342       0.9482      1.00000
    343       0.9552      1.00000
    344       0.9837      1.00000
    345       1.0413      1.00000
    346       1.0623      1.00000
    347       1.3695      0.00000
    348       4.4529      0.00000
    349       4.6362      0.00000
    350       5.1550      0.00000
    351       5.2022      0.00000
    352       5.3409      0.00000
```

The mean potential at the atoms differs from the perfect cell's so that +0.084 eV is added to each, and the perfect cell's highest filled level, 1.016 eV, is taken away. The shares are from VASP's projections on the atoms.

| Spin | Band | Level (eV) | Filling | Atoms spanned | Largest shares |
|---|---|---|---|---|---|
| up | 344 | 0.11 | 1.00 | 12.1 | Cr94 24%, O46 8%, O66 6% |
| up | 345 | 0.19 | 1.00 | 14.4 | Cr92 19%, Cr96 11%, Cr94 9% |
| up | 346 | 0.20 | 1.00 | 12.2 | Cr96 21%, Cr92 15%, O48 5% |
| up | 347 | 0.25 | 1.00 | 9 | Cr94 29%, O47 9%, O64 8% |
| up | 348 | 4.02 | 0.00 | 1.3 | Cr97 87% |
| up | 349 | 4.13 | 0.00 | 4.7 | Cr96 42%, Cr97 13%, Cr92 11% |
| down | 345 | 0.11 | 1.00 | 12 | Cr95 19%, Cr93 17%, O28 7% |
| down | 346 | 0.13 | 1.00 | 11.6 | Cr93 21%, Cr95 15%, O30 7% |
| down | 347 | 0.44 | 0.00 | 6.4 | Cr97 36%, O34 8%, O44 7% |
| down | 348 | 3.52 | 0.00 | 1.7 | Cr97 76%, O36 7%, O6 3% |
| down | 349 | 3.70 | 0.00 | 1.7 | Cr97 75%, O35 5%, O34 4% |

But the nominal charges don't describe this state. The lowest empty orbital is led by Cr97, where an electron's potential energy has changed by −1.2 eV, so that ion has been oxidised.

VASP's potentials at the atoms were these, in eV.

```
       1 -77.5754       2 -77.4636       3 -76.7880       4 -77.6408       5 -76.6525
       6 -77.6904       7 -76.6477       8 -76.5952       9 -76.6719      10 -76.6138
      11 -76.6432      12 -76.6692      13 -76.6561      14 -76.6733      15 -79.0002
      16 -77.5110      17 -76.6682      18 -76.6754      19 -76.7161      20 -76.6666
      21 -76.2473      22 -76.7754      23 -76.5869      24 -76.6179      25 -76.7594
      26 -76.7595      27 -77.5417      28 -76.5995      29 -77.6464      30 -76.6268
      31 -76.6917      32 -76.6660      33 -76.7199      34 -77.0613      35 -77.0544
      36 -77.0997      37 -79.0825      38 -79.0353      39 -76.6538      40 -76.6586
      41 -76.8159      42 -77.6269      43 -76.2680      44 -76.2640      45 -76.6622
      46 -76.6028      47 -76.7096      48 -76.6621      49 -76.7763      50 -76.7694
      51 -76.8323      52 -76.8476      53 -76.8978      54 -76.5941      55 -76.6665
      56 -76.7848      57 -76.6931      58 -76.7277      59 -76.6613      60 -76.6058
      61 -76.6251      62 -76.5882      63 -76.6078      64 -76.6585      65 -77.6326
      66 -76.7227      67 -76.7092      68 -76.7587      69 -76.6487      70 -76.6099
      71 -76.6519      72 -76.6558      73 -96.3953      74 -96.4856      75 -96.4657
      76 -97.4885      77 -96.5211      78 -97.5317      79 -96.4458      80 -96.3524
      81 -96.3456      82 -96.4903      83 -97.5461      84 -96.4841      85 -96.9577
      86 -96.4769      87 -96.4951      88 -96.5076      89 -96.4970      90 -96.5839
      91 -96.6044      92-159.3377      93-159.3904      94-159.3037      95-159.4186
      96-159.3519      97-160.6767      98 -71.9071      99 -72.1854     100 -72.2075
     101 -71.9056     102 -72.2425
```

The point-charge model gives +1.180 eV for the images. Beyond 4.33 Å the 77 far atoms' potentials differ from the model's by +0.100 V, with a scatter of 0.160 V. So E_corr = 1.180 − (+2)(0.100) = +0.981 eV.

E_defect − E_perfect = −873.1838 − (−879.4062) = 6.222 eV.

With the second sampling of k the same atoms gave this.

```
   1 F= -.87315961E+03 E0= -.87315961E+03  d E =-.193717E-11  mag=     1.0000
```

There the difference is −873.1596 − (−879.3909) = 6.231 eV. The error bar is √(0.009² + 0.321² + 0.019²), which is rounded to 0.32 eV.

Against the pure elements, with E_F = 0, E_f = 6.222 + (0.981) + (−11.032) − (−7.878) + (+2)(1.018) = 6.08 ± 0.32 eV. It becomes 6.08 + (−6.38) − (−5.45) = 5.16 eV when O-rich and 6.08 + (−2.41) − (0.00) = 3.67 eV when O-poor.

##### Charge +1

VASP printed this energy after each step of the relaxation, in eV, and then these last iterations.

```
   1 F= -.86540453E+03 E0= -.86540453E+03  d E =-.998904E-22  mag=    -0.0005
   1 F= -.86906249E+03 E0= -.86906249E+03  d E =-.869062E+03  mag=     0.0022
   2 F= -.86902088E+03 E0= -.86902088E+03  d E =-.869021E+03  mag=     0.0001
   3 F= -.87033380E+03 E0= -.87033380E+03  d E =-.870334E+03  mag=     0.0001
   4 F= -.87012014E+03 E0= -.87012014E+03  d E =-.870120E+03  mag=    -0.0005
   5 F= -.87086563E+03 E0= -.87086563E+03  d E =-.870866E+03  mag=     0.0002
   6 F= -.87051724E+03 E0= -.87051724E+03  d E =-.870517E+03  mag=    -0.0000
   7 F= -.87119086E+03 E0= -.87119086E+03  d E =-.871191E+03  mag=     0.0006
   8 F= -.87121060E+03 E0= -.87121060E+03  d E =-.871211E+03  mag=     0.0006
   9 F= -.87121482E+03 E0= -.87121482E+03  d E =-.871215E+03  mag=     0.0000
  10 F= -.87083658E+03 E0= -.87083658E+03  d E =-.870837E+03  mag=     0.0005
  11 F= -.87157697E+03 E0= -.87157697E+03  d E =-.871577E+03  mag=     0.0000
  12 F= -.87143699E+03 E0= -.87143699E+03  d E =-.871437E+03  mag=    -0.0003
  13 F= -.87169633E+03 E0= -.87169633E+03  d E =-.871696E+03  mag=     0.0001
  14 F= -.87163712E+03 E0= -.87163712E+03  d E =-.871637E+03  mag=     0.0000
  15 F= -.87175765E+03 E0= -.87175765E+03  d E =-.871758E+03  mag=     0.0001
  16 F= -.87173639E+03 E0= -.87173639E+03  d E =-.871736E+03  mag=     0.0002
  17 F= -.87178889E+03 E0= -.87178889E+03  d E =-.871789E+03  mag=    -0.0003
  18 F= -.87176970E+03 E0= -.87176970E+03  d E =-.871770E+03  mag=    -0.0000
  19 F= -.87176566E+03 E0= -.87176566E+03  d E =-.871766E+03  mag=     0.0000
  20 F= -.87173084E+03 E0= -.87173084E+03  d E =-.871731E+03  mag=    -0.0000
  21 F= -.87179595E+03 E0= -.87179595E+03  d E =-.871796E+03  mag=     0.0001
  22 F= -.87180183E+03 E0= -.87180183E+03  d E =-.871802E+03  mag=     0.0000
  23 F= -.87179181E+03 E0= -.87179181E+03  d E =-.871792E+03  mag=     0.0000
  24 F= -.87180079E+03 E0= -.87180079E+03  d E =-.871801E+03  mag=     0.0000
  25 F= -.87178031E+03 E0= -.87178031E+03  d E =-.871780E+03  mag=     0.0000
  26 F= -.87180851E+03 E0= -.87180851E+03  d E =-.871809E+03  mag=    -0.0000
  27 F= -.87178938E+03 E0= -.87178938E+03  d E =-.871789E+03  mag=     0.0001
  28 F= -.87180809E+03 E0= -.87180809E+03  d E =-.871808E+03  mag=     0.0001
  29 F= -.87177828E+03 E0= -.87177828E+03  d E =-.871778E+03  mag=     0.0000
  30 F= -.87181103E+03 E0= -.87181103E+03  d E =-.871811E+03  mag=     0.0000
  31 F= -.87180547E+03 E0= -.87180547E+03  d E =-.871805E+03  mag=     0.0000
  32 F= -.87181025E+03 E0= -.87181025E+03  d E =-.871810E+03  mag=     0.0000
  33 F= -.87180089E+03 E0= -.87180089E+03  d E =-.871801E+03  mag=    -0.0000
   1 F= -.87180113E+03 E0= -.87180113E+03  d E =-.467973E-17  mag=     0.0000

       N       E                     dE             d eps       ncg     rms          rms(c)
DAV:   1    -0.871801107235E+03   -0.87180E+03   -0.37163E-04   848   0.150E-01    0.593E-02
DAV:   2    -0.871801131030E+03   -0.23794E-04   -0.37828E-04   768   0.827E-02    0.494E-02
DAV:   3    -0.871801132508E+03   -0.14778E-05   -0.11522E-04   768   0.656E-02    0.355E-02
DAV:   4    -0.871801134367E+03   -0.18597E-05   -0.57033E-05   768   0.381E-02
   1 F= -.87180113E+03 E0= -.87180113E+03  d E =-.467973E-17  mag=     0.0000

  free  energy   TOTEN  =      -871.80113437 eV
  energy  without entropy=     -871.80113437  energy(sigma->0) =     -871.80113437
```

It has 2 electrons more than the nominal charges would give. It started from the perfect crystal's positions, with the bonds round one or two ions bent to hold the extra charge, slightly shaken. In 35 steps F fell by 6.40 eV, E0 ended at −871.8011 eV, and the largest force ended at 0.250 eV/Å. The cell's moment is 0.00 μB, against 0.00 without the defect. The relaxation and the second sampling of k took 94 min of wall time on 16 CPU cores.

Its atoms are O 1 to 72, S 73 to 91, Cr 92 to 97 and Ga 98 to 102. These are the relaxed atoms nearest to the defect, and any others that moved far, with the moments that VASP found in their spheres.

| Atom | From the defect (Å) | Offset x, y, z (Å) | Moved (Å) | Moment (μB) |
|---|---|---|---|---|
| S85 (the defect's) | 0.00 | 0.00 0.00 0.00 | 0.50 | 0.00 |
| O15 | 1.63 | −0.43 1.27 −0.93 | 0.31 | 0.00 |
| O37 | 1.64 | −0.96 −1.02 −0.85 | 0.25 | 0.00 |
| O38 | 1.64 | 1.32 −0.32 −0.92 | 0.30 | 0.00 |
| O43 | 2.37 | −1.85 −0.22 1.47 | 0.28 | −0.01 |
| O21 | 2.38 | 0.71 1.79 1.40 | 0.42 | −0.01 |
| O44 | 2.38 | 1.12 −1.56 1.40 | 0.35 | 0.00 |
| S78 | 2.95 | 2.82 0.31 −0.80 | 0.03 | 0.00 |
| S76 | 2.98 | −1.73 2.28 −0.86 | 0.05 | 0.00 |
| S83 | 2.99 | −1.15 −2.64 −0.80 | 0.03 | 0.00 |
| O1 | 3.17 | 3.02 0.80 0.53 | 0.25 | 0.00 |
| O2 | 3.25 | −2.24 2.30 0.48 | 0.18 | 0.00 |
| O27 | 3.29 | −0.84 −3.14 0.51 | 0.17 | 0.00 |
| O42 | 3.53 | −0.19 −3.03 −1.82 | 0.07 | 0.00 |

VASP's levels round the last filled one were these, in eV.

```
 spin component 1
 k-point     1 :       0.2300   -0.2300    0.2920
  band No.  band energies     occupation
    342       1.0502      1.00000
    343       1.0734      1.00000
    344       1.1098      1.00000
    345       1.2672      1.00000
    346       1.3165      1.00000
    347       1.4059      1.00000
    348       5.1251      0.00000
    349       5.1953      0.00000
    350       5.2899      0.00000
    351       5.4479      0.00000
    352       5.5060      0.00000
    353       5.5649      0.00000
 spin component 2
 k-point     1 :       0.2300   -0.2300    0.2920
  band No.  band energies     occupation
    342       0.9679      1.00000
    343       1.0003      1.00000
    344       1.0224      1.00000
    345       1.2130      1.00000
    346       1.2326      1.00000
    347       1.4724      1.00000
    348       5.0767      0.00000
    349       5.1090      0.00000
    350       5.2357      0.00000
    351       5.2844      0.00000
    352       5.3142      0.00000
    353       5.4885      0.00000
```

The mean potential at the atoms differs from the perfect cell's so that +0.029 eV is added to each, and the perfect cell's highest filled level, 1.016 eV, is taken away. The shares are from VASP's projections on the atoms.

| Spin | Band | Level (eV) | Filling | Atoms spanned | Largest shares |
|---|---|---|---|---|---|
| up | 344 | 0.12 | 1.00 | 10.2 | Cr94 25%, O66 11%, O56 7% |
| up | 345 | 0.28 | 1.00 | 8.9 | Cr92 22%, O22 18%, O21 14% |
| up | 346 | 0.33 | 1.00 | 11.3 | Cr96 15%, Cr94 13%, O48 13% |
| up | 347 | 0.42 | 1.00 | 13.7 | O47 12%, Cr94 12%, O44 12% |
| up | 348 | 4.14 | 0.00 | 3.4 | Cr96 52%, Cr92 8%, S85 8% |
| down | 345 | 0.23 | 1.00 | 8.9 | Cr97 22%, O36 16%, O21 12% |
| down | 346 | 0.25 | 1.00 | 9.3 | Cr97 20%, O35 18%, O43 12% |
| down | 347 | 0.49 | 1.00 | 10.4 | Cr97 22%, O44 10%, O43 9% |
| down | 348 | 4.09 | 0.00 | 2 | Cr95 69%, Cr93 10%, O11 4% |
| down | 349 | 4.12 | 0.00 | 2.1 | Cr93 68%, Cr95 11%, O58 4% |

VASP's potentials at the atoms were these, in eV.

```
       1 -77.4936       2 -77.4278       3 -76.8262       4 -77.6211       5 -76.7358
       6 -77.4763       7 -76.7310       8 -76.6857       9 -76.7263      10 -76.7398
      11 -76.7981      12 -76.8136      13 -76.7052      14 -76.6037      15 -78.8429
      16 -77.5101      17 -76.7000      18 -76.7309      19 -76.7669      20 -76.7839
      21 -75.7904      22 -76.4759      23 -76.6540      24 -76.7208      25 -76.7779
      26 -76.8100      27 -77.5335      28 -76.7079      29 -77.6732      30 -76.7524
      31 -76.3817      32 -76.7937      33 -76.4079      34 -76.3343      35 -76.3484
      36 -76.4013      37 -78.9242      38 -78.9085      39 -76.6938      40 -76.7292
      41 -76.6996      42 -77.6006      43 -75.7731      44 -75.8033      45 -76.7902
      46 -76.6498      47 -76.4192      48 -76.3647      49 -76.7555      50 -76.7813
      51 -76.6580      52 -76.5848      53 -76.5524      54 -76.6893      55 -76.7784
      56 -76.4018      57 -76.7781      58 -76.8690      59 -76.8163      60 -76.7335
      61 -76.6102      62 -76.6575      63 -76.6448      64 -76.6540      65 -77.5673
      66 -76.6181      67 -76.8055      68 -76.8096      69 -76.8071      70 -76.7007
      71 -76.7902      72 -76.7631      73 -96.0307      74 -96.5862      75 -96.5737
      76 -97.4224      77 -96.5908      78 -97.5077      79 -96.5525      80 -96.0032
      81 -96.0205      82 -96.5726      83 -97.5508      84 -96.5521      85 -96.7951
      86 -96.6100      87 -96.6161      88 -96.6285      89 -96.5476      90 -96.4578
      91 -96.5170      92-159.2895      93-159.4953      94-159.2684      95-159.5120
      96-159.3255      97-159.2331      98 -72.0033      99 -72.1797     100 -72.2226
     101 -72.0223     102 -72.1918
```

The point-charge model gives +0.295 eV for the images. Beyond 4.33 Å the 77 far atoms' potentials differ from the model's by +0.009 V, with a scatter of 0.132 V. So E_corr = 0.295 − (+1)(0.009) = +0.286 eV.

E_defect − E_perfect = −871.8011 − (−879.4062) = 7.605 eV.

With the second sampling of k the same atoms gave this.

```
   1 F= -.87177682E+03 E0= -.87177682E+03  d E =-.230861E-38  mag=    -0.0000
```

There the difference is −871.7768 − (−879.3909) = 7.614 eV. The error bar is √(0.009² + 0.132² + 0.016²), which is rounded to 0.14 eV.

Against the pure elements, with E_F = 0, E_f = 7.605 + (0.286) + (−11.032) − (−7.878) + (+1)(1.018) = 5.75 ± 0.14 eV. It becomes 5.75 + (−6.38) − (−5.45) = 4.82 eV when O-rich and 5.75 + (−2.41) − (0.00) = 3.34 eV when O-poor.

Another start, started with one S reduced by two, ended at nearly the same energy, in 80 min of wall time on 16 CPU cores.

```
1 F= -.87179941E+03 E0= -.87179941E+03  d E =-.126586E-20  mag=     0.0000
```

##### Its transition levels

Of these states, that at +1 is lowest for every Fermi level in the gap. This leaves out charge 0, for which no run reached a usable energy, and which could add a level.

#### The O vacancy, on site O3

##### Charge +2

VASP printed this energy after each step of the relaxation, in eV, and then these last iterations.

```
   1 F= -.87252499E+03 E0= -.87251982E+03  d E =-.103472E-01  mag=    -0.0000
   1 F= -.87339662E+03 E0= -.87339132E+03  d E =-.873397E+03  mag=    -0.0000
   2 F= -.87269982E+03 E0= -.87269542E+03  d E =-.872700E+03  mag=     0.0000
   3 F= -.87358719E+03 E0= -.87358227E+03  d E =-.873587E+03  mag=     0.0000
   4 F= -.87326218E+03 E0= -.87325872E+03  d E =-.873262E+03  mag=     0.0000
   5 F= -.87365597E+03 E0= -.87365179E+03  d E =-.873656E+03  mag=    -0.0000
   6 F= -.87353069E+03 E0= -.87352700E+03  d E =-.873531E+03  mag=     0.0000
   7 F= -.87370112E+03 E0= -.87369703E+03  d E =-.873701E+03  mag=     0.0000
   8 F= -.87363429E+03 E0= -.87363144E+03  d E =-.873634E+03  mag=    -0.0000
   9 F= -.87371713E+03 E0= -.87371367E+03  d E =-.873717E+03  mag=    -0.0000
  10 F= -.87370764E+03 E0= -.87370599E+03  d E =-.873708E+03  mag=    -0.0000
  11 F= -.87373109E+03 E0= -.87373103E+03  d E =-.873731E+03  mag=    -0.0000
  12 F= -.87369740E+03 E0= -.87369740E+03  d E =-.873697E+03  mag=    -0.0000
  13 F= -.87375266E+03 E0= -.87375266E+03  d E =-.873753E+03  mag=    -0.0000
  14 F= -.87370696E+03 E0= -.87370696E+03  d E =-.873707E+03  mag=    -0.0000
  15 F= -.87375329E+03 E0= -.87375329E+03  d E =-.873753E+03  mag=    -0.0000
  16 F= -.87375285E+03 E0= -.87375285E+03  d E =-.873753E+03  mag=    -0.0000
  17 F= -.87374361E+03 E0= -.87374361E+03  d E =-.873744E+03  mag=    -0.0000
  18 F= -.87375242E+03 E0= -.87375242E+03  d E =-.873752E+03  mag=    -0.0000
  19 F= -.87373332E+03 E0= -.87373332E+03  d E =-.873733E+03  mag=    -0.0000
  20 F= -.87375122E+03 E0= -.87375122E+03  d E =-.873751E+03  mag=    -0.0000
   1 F= -.87375126E+03 E0= -.87375126E+03  d E =-.652499E-15  mag=    -0.0000

       N       E                     dE             d eps       ncg     rms          rms(c)
DAV:   1    -0.873751284017E+03   -0.87375E+03   -0.88964E-04  1160   0.150E-01    0.733E-02
DAV:   2    -0.873751282696E+03    0.13217E-05   -0.31317E-04   784   0.946E-02    0.441E-02
DAV:   3    -0.873751277454E+03    0.52420E-05   -0.88337E-05   768   0.600E-02    0.361E-02
DAV:   4    -0.873751263225E+03    0.14229E-04   -0.43012E-05   768   0.411E-02
   1 F= -.87375126E+03 E0= -.87375126E+03  d E =-.652499E-15  mag=    -0.0000

  free  energy   TOTEN  =      -873.75126323 eV
  energy  without entropy=     -873.75126323  energy(sigma->0) =     -873.75126323
```

At this charge every ion could keep its nominal one. It started from the perfect crystal's positions, slightly shaken. In 22 steps F fell by 1.23 eV, E0 ended at −873.7513 eV, and the largest force ended at 0.323 eV/Å. The cell's moment is 0.00 μB, against 0.00 without the defect. The relaxation and the second sampling of k took 67 min of wall time on 16 CPU cores.

Its atoms are O 1 to 71, S 72 to 89, Cr 90 to 95 and Ga 96 to 101. These are the relaxed atoms nearest to the defect, and any others that moved far, with the moments that VASP found in their spheres.

| Atom | From the defect (Å) | Offset x, y, z (Å) | Moved (Å) | Moment (μB) |
|---|---|---|---|---|
| S80 | 1.47 | 0.21 1.45 0.10 | 0.07 | −0.23 |
| O33 | 2.23 | −0.72 1.74 1.21 | 0.18 | −0.10 |
| Ga99 | 2.26 | −1.17 −1.37 −1.36 | 0.31 | 0.00 |
| O26 | 2.36 | 0.54 −0.94 −2.10 | 0.25 | 0.00 |
| O43 | 2.38 | −0.17 2.07 −1.16 | 0.04 | −0.14 |
| O46 | 2.40 | 1.63 1.72 0.39 | 0.16 | −0.18 |
| O56 | 2.50 | −0.47 −2.46 0.07 | 0.19 | 0.00 |
| O31 | 2.62 | −2.47 −0.88 −0.01 | 0.06 | 0.01 |
| O27 | 3.04 | −1.97 0.14 −2.31 | 0.14 | 0.01 |
| O64 | 3.27 | 1.77 0.19 2.74 | 0.04 | 0.00 |
| O45 | 3.33 | 3.26 −0.45 0.51 | 0.05 | 0.00 |
| O58 | 3.46 | 1.56 −2.85 1.20 | 0.04 | 0.00 |
| S85 | 3.47 | 0.67 −3.40 0.17 | 0.08 | 0.00 |
| Cr92 | 3.66 | 3.07 1.14 1.64 | 0.06 | 2.68 |
| Cr93 | 6.52 | −5.03 −3.46 2.28 | 0.03 | −2.07 |

VASP's levels round the last filled one were these, in eV.

```
 spin component 1
 k-point     1 :       0.2300   -0.2300    0.2920
  band No.  band energies     occupation
    342       0.8290      1.00000
    343       0.8532      1.00000
    344       0.8774      1.00000
    345       0.9233      1.00000
    346       0.9738      1.00000
    347       1.0515      1.00000
    348       2.8313      0.00000
    349       3.7654      0.00000
    350       4.6285      0.00000
    351       4.6423      0.00000
    352       5.1208      0.00000
    353       5.1262      0.00000
 spin component 2
 k-point     1 :       0.2300   -0.2300    0.2920
  band No.  band energies     occupation
    342       0.7778      1.00000
    343       0.8555      1.00000
    344       0.9193      1.00000
    345       0.9473      1.00000
    346       1.0100      1.00000
    347       1.0492      1.00000
    348       1.4307      0.00000
    349       4.0715      0.00000
    350       4.1704      0.00000
    351       5.2033      0.00000
    352       5.3261      0.00000
    353       5.3441      0.00000
```

The mean potential at the atoms differs from the perfect cell's so that +0.130 eV is added to each, and the perfect cell's highest filled level, 1.016 eV, is taken away. The shares are from VASP's projections on the atoms.

| Spin | Band | Level (eV) | Filling | Atoms spanned | Largest shares |
|---|---|---|---|---|---|
| up | 347 | 0.17 | 1.00 | 5 | Cr94 41%, O70 12%, O16 7% |
| up | 348 | 1.94 | 0.00 | 5 | S80 32%, O46 22%, O43 17% |
| up | 349 | 2.88 | 0.00 | 1.3 | Cr93 87% |
| up | 350 | 3.74 | 0.00 | 1.3 | Cr93 88% |
| up | 351 | 3.76 | 0.00 | 1.3 | Cr93 88% |
| down | 346 | 0.12 | 1.00 | 6.7 | Cr95 35%, O52 9%, O6 6% |
| down | 347 | 0.16 | 1.00 | 6 | Cr91 38%, O5 7%, O4 6% |
| down | 348 | 0.54 | 0.00 | 2.4 | Cr93 63%, O28 6%, O10 5% |
| down | 349 | 3.19 | 0.00 | 1.9 | Cr93 73%, O10 6%, O28 5% |
| down | 350 | 3.28 | 0.00 | 1.8 | Cr93 74%, O12 5%, O53 4% |

But the nominal charges don't describe this state. The lowest empty orbital is led by Cr93, where an electron's potential energy has changed by −2.1 eV, so that ion has been oxidised.

VASP's potentials at the atoms were these, in eV.

```
       1 -76.8495       2 -76.8362       3 -76.7443       4 -76.6924       5 -76.6338
       6 -76.7434       7 -76.9177       8 -76.5739       9 -76.9421      10 -77.2956
      11 -77.2399      12 -77.1513      13 -76.7222      14 -76.9936      15 -76.7817
      16 -76.7567      17 -76.9844      18 -76.7174      19 -77.0097      20 -77.0481
      21 -76.8781      22 -76.7432      23 -76.9328      24 -76.8953      25 -77.0285
      26 -77.1652      27 -77.2336      28 -77.3638      29 -77.3990      30 -76.8211
      31 -77.1315      32 -76.7238      33 -77.6139      34 -76.7605      35 -76.8096
      36 -77.0670      37 -76.7871      38 -76.8642      39 -76.9453      40 -77.0027
      41 -77.0917      42 -76.7948      43 -77.6256      44 -76.6946      45 -76.6324
      46 -77.7430      47 -76.7013      48 -77.3494      49 -76.9609      50 -76.7296
      51 -77.0060      52 -76.6542      53 -77.2401      54 -76.6469      55 -76.7426
      56 -76.9034      57 -76.6794      58 -76.8590      59 -76.6473      60 -76.6282
      61 -76.8889      62 -76.9951      63 -77.0260      64 -76.8027      65 -76.6882
      66 -76.8727      67 -76.7503      68 -77.0339      69 -76.9242      70 -76.6129
      71 -76.7959      72 -96.6213      73 -96.8021      74 -96.8236      75 -96.5960
      76 -96.5288      77 -96.6129      78 -96.4663      79 -96.5527      80 -96.3493
      81 -96.7836      82 -96.9697      83 -96.8338      84 -96.8878      85 -96.6874
      86 -96.5009      87 -96.8494      88 -96.5126      89 -96.8780      90-159.5609
      91-159.3313      92-159.5445      93-161.5988      94-159.3517      95-159.4396
      96 -72.2886      97 -72.0855      98 -72.2702      99 -72.6682     100 -72.0636
     101 -72.1032
```

Cr93, 6.5 Å away, lies 2.3 V from the far atoms' median, and its moment has gone from −2.69 to −2.07 μB, so it holds a carrier. So the alignment leaves out O10, O11, O12, O28, O29, Cr93 and O53.

The point-charge model gives +1.180 eV for the images. Beyond 4.33 Å the 69 remaining far atoms' potentials differ from the model's by +0.209 V, with a scatter of 0.173 V. So E_corr = 1.180 − (+2)(0.209) = +0.762 eV.

E_defect − E_perfect = −873.7513 − (−879.4062) = 5.655 eV.

With the second sampling of k the same atoms gave this.

```
   1 F= -.87373712E+03 E0= -.87373712E+03  d E =-.819292E-38  mag=    -0.0000
```

There the difference is −873.7371 − (−879.3909) = 5.654 eV. The error bar is √(0.001² + 0.346² + 0.008²), which is rounded to 0.35 eV.

Against the pure elements, with E_F = 0, E_f = 5.655 + (0.762) + (−5.676) + (+2)(1.018) = 2.78 ± 0.35 eV. It becomes 2.78 + (0.00) = 2.78 eV when O-rich and 2.78 + (−2.03) = 0.75 eV when O-poor.

##### Charge +1

VASP printed this energy after each step of the relaxation, in eV, and then these last iterations.

```
   1 F= -.86941290E+03 E0= -.86941250E+03  d E =-.792890E-03  mag=     0.9938
   1 F= -.87214952E+03 E0= -.87214952E+03  d E =-.872150E+03  mag=     1.0014
   2 F= -.87038857E+03 E0= -.87038857E+03  d E =-.870389E+03  mag=     1.0012
   3 F= -.87239592E+03 E0= -.87239592E+03  d E =-.872396E+03  mag=     1.0017
   4 F= -.87211491E+03 E0= -.87211491E+03  d E =-.872115E+03  mag=     0.9991
   5 F= -.87248900E+03 E0= -.87248900E+03  d E =-.872489E+03  mag=     1.0001
   6 F= -.87237948E+03 E0= -.87237948E+03  d E =-.872379E+03  mag=     0.9998
   7 F= -.87250062E+03 E0= -.87250062E+03  d E =-.872501E+03  mag=     1.0001
   8 F= -.87248622E+03 E0= -.87248622E+03  d E =-.872486E+03  mag=     1.0006
   9 F= -.87247880E+03 E0= -.87247880E+03  d E =-.872479E+03  mag=     0.9998
  10 F= -.87247463E+03 E0= -.87247463E+03  d E =-.872475E+03  mag=     0.9999
  11 F= -.87245747E+03 E0= -.87245747E+03  d E =-.872457E+03  mag=     1.0000
  12 F= -.87243332E+03 E0= -.87243332E+03  d E =-.872433E+03  mag=     1.0004
  13 F= -.87254916E+03 E0= -.87254916E+03  d E =-.872549E+03  mag=     1.0005
  14 F= -.87243510E+03 E0= -.87243510E+03  d E =-.872435E+03  mag=     0.9999
  15 F= -.87257534E+03 E0= -.87257534E+03  d E =-.872575E+03  mag=     1.0003
  16 F= -.87254639E+03 E0= -.87254639E+03  d E =-.872546E+03  mag=     0.9999
  17 F= -.87257955E+03 E0= -.87257955E+03  d E =-.872580E+03  mag=     1.0002
  18 F= -.87256946E+03 E0= -.87256946E+03  d E =-.872569E+03  mag=     0.9996
  19 F= -.87257571E+03 E0= -.87257571E+03  d E =-.872576E+03  mag=     1.0000
  20 F= -.87255551E+03 E0= -.87255551E+03  d E =-.872556E+03  mag=     0.9997
  21 F= -.87258025E+03 E0= -.87258025E+03  d E =-.872580E+03  mag=     1.0004
  22 F= -.87257442E+03 E0= -.87257442E+03  d E =-.872574E+03  mag=     1.0001
   1 F= -.87257454E+03 E0= -.87257454E+03  d E =-.167673E-41  mag=     1.0000

       N       E                     dE             d eps       ncg     rms          rms(c)
DAV:   1    -0.872574491303E+03   -0.87257E+03   -0.71145E-04  1064   0.197E-01    0.440E-02
DAV:   2    -0.872574535343E+03   -0.44041E-04   -0.58912E-04   864   0.856E-02    0.434E-02
DAV:   3    -0.872574543997E+03   -0.86538E-05   -0.13922E-04   768   0.718E-02    0.405E-02
DAV:   4    -0.872574542498E+03    0.14994E-05   -0.59867E-05   768   0.381E-02
   1 F= -.87257454E+03 E0= -.87257454E+03  d E =-.167673E-41  mag=     1.0000

  free  energy   TOTEN  =      -872.57454250 eV
  energy  without entropy=     -872.57454250  energy(sigma->0) =     -872.57454250
```

It has 1 electron more than the nominal charges would give. It started from the perfect crystal's positions, with the bonds round one or two ions bent to hold the extra charge, slightly shaken. In 24 steps F fell by 3.16 eV, E0 ended at −872.5745 eV, and the largest force ended at 0.407 eV/Å. The cell's moment is 1.00 μB, against 0.00 without the defect. The relaxation and the second sampling of k took 69 min of wall time on 16 CPU cores.

Its atoms are O 1 to 71, S 72 to 89, Cr 90 to 95 and Ga 96 to 101. These are the relaxed atoms nearest to the defect, and any others that moved far, with the moments that VASP found in their spheres.

| Atom | From the defect (Å) | Offset x, y, z (Å) | Moved (Å) | Moment (μB) |
|---|---|---|---|---|
| S80 | 1.50 | 0.22 1.48 0.09 | 0.10 | 0.23 |
| O33 | 2.24 | −0.75 1.76 1.16 | 0.14 | 0.11 |
| Ga99 | 2.25 | −1.17 −1.36 −1.37 | 0.30 | 0.00 |
| O26 | 2.37 | 0.57 −0.96 −2.09 | 0.23 | 0.01 |
| O43 | 2.41 | −0.14 2.09 −1.18 | 0.05 | 0.14 |
| O46 | 2.42 | 1.62 1.75 0.42 | 0.13 | 0.17 |
| O56 | 2.50 | −0.46 −2.45 0.05 | 0.19 | 0.01 |
| O31 | 2.60 | −2.46 −0.85 −0.03 | 0.08 | 0.01 |
| O27 | 2.97 | −1.88 0.18 −2.29 | 0.05 | 0.00 |
| O64 | 3.24 | 1.75 0.18 2.72 | 0.03 | 0.00 |
| O45 | 3.32 | 3.25 −0.45 0.52 | 0.05 | 0.00 |
| O58 | 3.47 | 1.56 −2.85 1.20 | 0.04 | 0.00 |
| S85 | 3.47 | 0.68 −3.40 0.16 | 0.08 | 0.00 |
| Cr92 | 3.69 | 3.09 1.14 1.67 | 0.09 | 2.69 |

VASP's levels round the last filled one were these, in eV.

```
 spin component 1
 k-point     1 :       0.2300   -0.2300    0.2920
  band No.  band energies     occupation
    343       0.8850      1.00000
    344       0.8984      1.00000
    345       0.9308      1.00000
    346       0.9323      1.00000
    347       0.9553      1.00000
    348       1.0296      1.00000
    349       5.1187      0.00000
    350       5.1629      0.00000
    351       5.1868      0.00000
    352       5.3019      0.00000
    353       5.3368      0.00000
    354       5.3809      0.00000
 spin component 2
 k-point     1 :       0.2300   -0.2300    0.2920
  band No.  band energies     occupation
    342       0.8544      1.00000
    343       0.8879      1.00000
    344       0.9026      1.00000
    345       0.9596      1.00000
    346       0.9995      1.00000
    347       1.0140      1.00000
    348       2.7399      0.00000
    349       5.2444      0.00000
    350       5.2881      0.00000
    351       5.2959      0.00000
    352       5.3184      0.00000
    353       5.3556      0.00000
```

The mean potential at the atoms differs from the perfect cell's so that +0.065 eV is added to each, and the perfect cell's highest filled level, 1.016 eV, is taken away. The shares are from VASP's projections on the atoms.

| Spin | Band | Level (eV) | Filling | Atoms spanned | Largest shares |
|---|---|---|---|---|---|
| up | 348 | 0.08 | 1.00 | 5.4 | Cr94 41%, O70 7%, O47 6% |
| up | 349 | 4.17 | 0.00 | 1.6 | Cr90 79%, O40 4%, O71 3% |
| down | 347 | 0.06 | 1.00 | 9.3 | Cr91 27%, Cr93 14%, O5 6% |
| down | 348 | 1.79 | 0.00 | 5.3 | S80 31%, O46 20%, O43 17% |

VASP's potentials at the atoms were these, in eV.

```
       1 -76.8838       2 -76.8644       3 -76.7966       4 -76.7949       5 -76.7090
       6 -76.8391       7 -76.7149       8 -76.6814       9 -76.7411      10 -76.8144
      11 -76.8015      12 -76.8522      13 -76.7077      14 -76.9869      15 -76.9112
      16 -76.7712      17 -76.6834      18 -76.7509      19 -76.8658      20 -76.8432
      21 -76.9005      22 -76.8024      23 -76.7400      24 -76.7063      25 -76.7580
      26 -77.2106      27 -77.0891      28 -76.6549      29 -76.8829      30 -76.8546
      31 -77.0178      32 -76.7584      33 -77.6151      34 -76.7903      35 -76.8481
      36 -76.8702      37 -76.8384      38 -76.8766      39 -76.9708      40 -77.0835
      41 -76.9276      42 -76.8045      43 -77.6365      44 -76.7392      45 -76.7629
      46 -77.7359      47 -76.7330      48 -77.2903      49 -76.8795      50 -76.7862
      51 -77.0923      52 -76.7437      53 -76.7681      54 -76.7269      55 -76.7334
      56 -77.0232      57 -76.7127      58 -76.9119      59 -76.7595      60 -76.6902
      61 -76.6911      62 -76.8047      63 -76.8910      64 -76.8371      65 -76.7465
      66 -76.8795      67 -76.7871      68 -76.9424      69 -76.8003      70 -76.7112
      71 -76.8827      72 -96.6670      73 -96.6116      74 -96.6139      75 -96.6756
      76 -96.5764      77 -96.6736      78 -96.5729      79 -96.6002      80 -96.3831
      81 -96.8224      82 -96.7649      83 -96.5412      84 -96.7522      85 -96.7701
      86 -96.5725      87 -96.6640      88 -96.5866      89 -96.9112      90-159.5547
      91-159.3785      92-159.4510      93-159.4010      94-159.3562      95-159.5216
      96 -72.2087      97 -72.0581      98 -72.2734      99 -72.6780     100 -72.0973
     101 -72.1045
```

The point-charge model gives +0.295 eV for the images. Beyond 4.33 Å the 77 far atoms' potentials differ from the model's by +0.100 V, with a scatter of 0.087 V. So E_corr = 0.295 − (+1)(0.100) = +0.195 eV.

E_defect − E_perfect = −872.5745 − (−879.4062) = 6.832 eV.

With the second sampling of k the same atoms gave this.

```
   1 F= -.87255823E+03 E0= -.87255823E+03  d E =-.396465E-68  mag=     1.0000
```

There the difference is −872.5582 − (−879.3909) = 6.833 eV. The error bar is √(0.001² + 0.087² + 0.012²), which is rounded to 0.09 eV.

Against the pure elements, with E_F = 0, E_f = 6.832 + (0.195) + (−5.676) + (+1)(1.018) = 2.37 ± 0.09 eV. It becomes 2.37 + (0.00) = 2.37 eV when O-rich and 2.37 + (−2.03) = 0.34 eV when O-poor.

##### Charge 0

VASP printed this energy after each step of the relaxation, in eV, and then these last iterations.

```
   1 F= -.86638419E+03 E0= -.86638419E+03  d E =-.106700E-63  mag=    -0.0000
   1 F= -.86691148E+03 E0= -.86691148E+03  d E =-.866911E+03  mag=     0.0001
   2 F= -.86772304E+03 E0= -.86772304E+03  d E =-.867723E+03  mag=     0.0001
   3 F= -.86855369E+03 E0= -.86855369E+03  d E =-.868554E+03  mag=    -0.0001
   4 F= -.86768129E+03 E0= -.86768129E+03  d E =-.867681E+03  mag=     0.0003
   5 F= -.86986504E+03 E0= -.86986504E+03  d E =-.869865E+03  mag=    -0.0004
   6 F= -.87002399E+03 E0= -.87002399E+03  d E =-.870024E+03  mag=     0.0001
   7 F= -.86975583E+03 E0= -.86975583E+03  d E =-.869756E+03  mag=     0.0001
   8 F= -.87041794E+03 E0= -.87041794E+03  d E =-.870418E+03  mag=     0.0000
   9 F= -.86994897E+03 E0= -.86994897E+03  d E =-.869949E+03  mag=     0.0001
  10 F= -.87058425E+03 E0= -.87058425E+03  d E =-.870584E+03  mag=    -0.0000
  11 F= -.87035824E+03 E0= -.87035824E+03  d E =-.870358E+03  mag=    -0.0001
  12 F= -.87061472E+03 E0= -.87061472E+03  d E =-.870615E+03  mag=     0.0000
  13 F= -.87057368E+03 E0= -.87057368E+03  d E =-.870574E+03  mag=     0.0000
  14 F= -.87064623E+03 E0= -.87064623E+03  d E =-.870646E+03  mag=    -0.0001
  15 F= -.87061131E+03 E0= -.87061131E+03  d E =-.870611E+03  mag=    -0.0000
  16 F= -.87064581E+03 E0= -.87064581E+03  d E =-.870646E+03  mag=    -0.0000
  17 F= -.87064250E+03 E0= -.87064250E+03  d E =-.870643E+03  mag=    -0.0000
  18 F= -.87064285E+03 E0= -.87064285E+03  d E =-.870643E+03  mag=    -0.0000
  19 F= -.87063369E+03 E0= -.87063369E+03  d E =-.870634E+03  mag=    -0.0000
  20 F= -.87064106E+03 E0= -.87064106E+03  d E =-.870641E+03  mag=    -0.0000
  21 F= -.87062218E+03 E0= -.87062218E+03  d E =-.870622E+03  mag=    -0.0000
   1 F= -.87062215E+03 E0= -.87062215E+03  d E =-.667401E-18  mag=     0.0000
   1 F= -.87064665E+03 E0= -.87064665E+03  d E =-.680079E-18  mag=     0.0000

       N       E                     dE             d eps       ncg     rms          rms(c)
...
DAV:   8    -0.870648889799E+03    0.69197E-02   -0.11808E-02  2056   0.467E-01    0.416E-01
DAV:   9    -0.870647209393E+03    0.16804E-02   -0.87303E-03  2216   0.372E-01    0.265E-01
DAV:  10    -0.870647218579E+03   -0.91855E-05   -0.43008E-03  2112   0.187E-01    0.224E-01
DAV:  11    -0.870646995748E+03    0.22283E-03   -0.33728E-04   824   0.891E-02    0.185E-01
DAV:  12    -0.870646673344E+03    0.32240E-03   -0.96338E-04  1224   0.158E-01    0.809E-02
DAV:  13    -0.870646651017E+03    0.22326E-04   -0.78830E-04  1080   0.923E-02
   1 F= -.87064665E+03 E0= -.87064665E+03  d E =-.680079E-18  mag=     0.0000

  free  energy   TOTEN  =      -870.64665102 eV
  energy  without entropy=     -870.64665102  energy(sigma->0) =     -870.64665102
```

It has 2 electrons more than the nominal charges would give. It started from PET-MAD's structure, with the bonds round one or two ions bent to hold the extra charge, slightly shaken. In 24 steps F fell by 4.26 eV, E0 ended at −870.6467 eV, and the largest force ended at 0.353 eV/Å. The cell's moment is 0.00 μB, against 0.00 without the defect. The relaxation and the second sampling of k took 62 min of wall time on 16 CPU cores.

Its atoms are O 1 to 71, S 72 to 89, Cr 90 to 95 and Ga 96 to 101. These are the relaxed atoms nearest to the defect, and any others that moved far, with the moments that VASP found in their spheres.

| Atom | From the defect (Å) | Offset x, y, z (Å) | Moved (Å) | Moment (μB) |
|---|---|---|---|---|
| S80 | 1.26 | 0.09 1.26 0.07 | 0.21 | 0.00 |
| Ga99 | 2.08 | −1.09 −1.23 −1.28 | 0.13 | 0.00 |
| O46 | 2.27 | 1.51 1.65 0.41 | 0.16 | 0.01 |
| O33 | 2.28 | −0.81 1.77 1.18 | 0.11 | 0.00 |
| O43 | 2.40 | −0.17 2.10 −1.15 | 0.02 | −0.01 |
| O26 | 2.42 | 0.61 −0.96 −2.14 | 0.20 | 0.00 |
| O56 | 2.47 | −0.42 −2.43 0.07 | 0.22 | 0.01 |
| O31 | 2.62 | −2.48 −0.86 0.01 | 0.05 | 0.01 |
| O27 | 2.99 | −1.93 0.17 −2.27 | 0.08 | 0.00 |
| O64 | 3.22 | 1.72 0.16 2.71 | 0.03 | 0.00 |
| O45 | 3.32 | 3.24 −0.49 0.49 | 0.04 | 0.00 |
| S85 | 3.47 | 0.70 −3.40 0.16 | 0.08 | 0.00 |
| O58 | 3.48 | 1.60 −2.85 1.18 | 0.07 | 0.00 |
| Cr92 | 3.57 | 2.99 1.16 1.58 | 0.05 | 2.69 |

VASP's levels round the last filled one were these, in eV.

```
 spin component 1
 k-point     1 :       0.2300   -0.2300    0.2920
  band No.  band energies     occupation
    343       0.8604      1.00000
    344       0.8882      1.00000
    345       0.9413      1.00000
    346       0.9646      1.00000
    347       1.2533      1.00000
    348       1.7219      1.00000
    349       5.1103      0.00000
    350       5.1888      0.00000
    351       5.2595      0.00000
    352       5.3078      0.00000
    353       5.3477      0.00000
    354       5.4453      0.00000
 spin component 2
 k-point     1 :       0.2300   -0.2300    0.2920
  band No.  band energies     occupation
    343       0.9012      1.00000
    344       0.9393      1.00000
    345       0.9694      1.00000
    346       1.0476      1.00000
    347       1.2105      1.00000
    348       1.5970      1.00000
    349       5.1925      0.00000
    350       5.2284      0.00000
    351       5.2449      0.00000
    352       5.2829      0.00000
    353       5.4498      0.00000
    354       5.4684      0.00000
```

The mean potential at the atoms differs from the perfect cell's so that +0.027 eV is added to each, and the perfect cell's highest filled level, 1.016 eV, is taken away. The shares are from VASP's projections on the atoms.

| Spin | Band | Level (eV) | Filling | Atoms spanned | Largest shares |
|---|---|---|---|---|---|
| up | 347 | 0.26 | 1.00 | 5.5 | Cr92 27%, O46 25%, O33 17% |
| up | 348 | 0.73 | 1.00 | 6 | O46 27%, S80 20%, O43 17% |
| up | 349 | 4.12 | 0.00 | 1.6 | Cr90 79%, O40 4%, O39 3% |
| down | 347 | 0.22 | 1.00 | 5.3 | Cr95 27%, O33 26%, O46 16% |
| down | 348 | 0.61 | 1.00 | 6.1 | O43 22%, O46 21%, S80 20% |
| down | 349 | 4.20 | 0.00 | 2.9 | Cr93 53%, Cr91 23%, O12 3% |

E_defect − E_perfect = −870.6467 − (−879.4062) = 8.760 eV.

With the second sampling of k the same atoms gave this.

```
   1 F= -.87063326E+03 E0= -.87063326E+03  d E =-.422584E-17  mag=    -0.0000
```

There the difference is −870.6333 − (−879.3909) = 8.758 eV. The error bar is √(0.002² + 0.006²), which is rounded to 0.01 eV.

Against the pure elements, with E_F = 0, E_f = 8.760 + (−5.676) = 3.08 ± 0.01 eV. It becomes 3.08 + (0.00) = 3.08 eV when O-rich and 3.08 + (−2.03) = 1.06 eV when O-poor.

##### Its transition levels

Its lowest states cross where E_F = (3.08 − (2.37))/1 = 0.71 eV, from +1 to 0. This leaves out charge −1, for which no run reached a usable energy, and which could add a level or replace one.

#### The O interstitial, from void 5

##### Charge 0

VASP printed this energy after each step of the relaxation, in eV, and then these last iterations.

```
   1 F= -.87936838E+03 E0= -.87936837E+03  d E =-.185583E-04  mag=     2.0000
   1 F= -.87909341E+03 E0= -.87909341E+03  d E =-.879093E+03  mag=     2.0000
   2 F= -.88082146E+03 E0= -.88082146E+03  d E =-.880821E+03  mag=     2.0000
   3 F= -.87878091E+03 E0= -.87878091E+03  d E =-.878781E+03  mag=     2.0000
   4 F= -.88145404E+03 E0= -.88145404E+03  d E =-.881454E+03  mag=     2.0000
   5 F= -.88094862E+03 E0= -.88094862E+03  d E =-.880949E+03  mag=     2.0000
   6 F= -.88175712E+03 E0= -.88175712E+03  d E =-.881757E+03  mag=     2.0000
   7 F= -.88159091E+03 E0= -.88159091E+03  d E =-.881591E+03  mag=     2.0000
   8 F= -.88186038E+03 E0= -.88186038E+03  d E =-.881860E+03  mag=     2.0000
   9 F= -.88182354E+03 E0= -.88182354E+03  d E =-.881824E+03  mag=     2.0000
  10 F= -.88190021E+03 E0= -.88190021E+03  d E =-.881900E+03  mag=     2.0000
  11 F= -.88186410E+03 E0= -.88186410E+03  d E =-.881864E+03  mag=     2.0000
  12 F= -.88192304E+03 E0= -.88192304E+03  d E =-.881923E+03  mag=     2.0000
  13 F= -.88189845E+03 E0= -.88189845E+03  d E =-.881898E+03  mag=     2.0000
  14 F= -.88193270E+03 E0= -.88193270E+03  d E =-.881933E+03  mag=     2.0000
  15 F= -.88192672E+03 E0= -.88192672E+03  d E =-.881927E+03  mag=     2.0000
  16 F= -.88192651E+03 E0= -.88192651E+03  d E =-.881927E+03  mag=     2.0000
  17 F= -.88188939E+03 E0= -.88188939E+03  d E =-.881889E+03  mag=     2.0000
  18 F= -.88194087E+03 E0= -.88194087E+03  d E =-.881941E+03  mag=     2.0000
  19 F= -.88184411E+03 E0= -.88184411E+03  d E =-.881844E+03  mag=     2.0000
  20 F= -.88194598E+03 E0= -.88194598E+03  d E =-.881946E+03  mag=     2.0000
  21 F= -.88188628E+03 E0= -.88188628E+03  d E =-.881886E+03  mag=     2.0000
  22 F= -.88194523E+03 E0= -.88194523E+03  d E =-.881945E+03  mag=     2.0000
  23 F= -.88190356E+03 E0= -.88190356E+03  d E =-.881904E+03  mag=     2.0000
  24 F= -.88194507E+03 E0= -.88194507E+03  d E =-.881945E+03  mag=     2.0000
  25 F= -.88190819E+03 E0= -.88190819E+03  d E =-.881908E+03  mag=     2.0000
   1 F= -.88194633E+03 E0= -.88194633E+03  d E =-.412178E-21  mag=     2.0000

       N       E                     dE             d eps       ncg     rms          rms(c)
DAV:   1    -0.881946299462E+03   -0.88195E+03   -0.79873E-04   824   0.967E-02    0.268E-02
DAV:   2    -0.881946321326E+03   -0.21864E-04   -0.19726E-04   784   0.752E-02    0.208E-02
DAV:   3    -0.881946330468E+03   -0.91412E-05   -0.98739E-05   784   0.456E-02
   1 F= -.88194633E+03 E0= -.88194633E+03  d E =-.412178E-21  mag=     2.0000

  free  energy   TOTEN  =      -881.94633047 eV
  energy  without entropy=     -881.94633047  energy(sigma->0) =     -881.94633047
```

It has 2 holes more than the nominal charges would give. It started from PET-MAD's structure, with the bonds round one or two ions bent to hold the extra charge, slightly shaken. In 27 steps F fell by 2.58 eV, E0 ended at −881.9463 eV, and the largest force ended at 0.189 eV/Å. The cell's moment is 2.00 μB, against 0.00 without the defect. The relaxation and the second sampling of k took 178 min of wall time on 16 CPU cores.

Its atoms are O 1 to 73, S 74 to 91, Cr 92 to 97 and Ga 98 to 103. These are the relaxed atoms nearest to the defect, and any others that moved far, with the moments that VASP found in their spheres.

| Atom | From the defect (Å) | Offset x, y, z (Å) | Moved (Å) | Moment (μB) |
|---|---|---|---|---|
| O73 (the defect's) | 0.00 | 0.00 0.00 0.00 |  | 0.01 |
| S77 | 1.41 | 0.61 1.26 −0.21 | 0.95 | 0.00 |
| O28 | 2.35 | −1.98 −1.15 −0.53 | 0.51 | −0.01 |
| O2 | 2.39 | 0.10 2.26 0.79 | 0.27 | 0.00 |
| O16 | 2.41 | 0.38 1.78 −1.59 | 0.43 | 0.02 |
| O15 | 2.42 | 2.09 1.22 −0.07 | 0.14 | 0.01 |
| O37 | 2.44 | 1.96 −1.44 −0.10 | 0.31 | −0.01 |
| O25 | 2.63 | −2.34 0.64 1.03 | 0.24 | 0.00 |
| O43 | 2.67 | 1.33 −0.11 2.31 | 0.37 | 0.00 |
| S85 | 2.70 | −2.68 0.09 −0.29 | 0.16 | 0.00 |
| O17 | 3.01 | −2.46 1.10 −1.34 | 0.18 | 0.01 |
| Ga100 | 3.02 | 2.82 −0.17 1.06 | 0.15 | 0.00 |
| O29 | 3.02 | 0.13 −2.97 −0.55 | 0.21 | 0.00 |
| O12 | 3.12 | −0.10 −1.42 −2.78 | 0.18 | 0.00 |
| O62 | 4.13 | −4.11 −0.24 −0.30 | 0.37 | 0.00 |
| O6 | 4.18 | 1.71 3.78 −0.56 | 0.45 | 0.52 |
| Cr97 | 5.39 | 2.59 4.42 −1.67 | 0.15 | −1.51 |

VASP's levels round the last filled one were these, in eV.

```
 spin component 1
 k-point     1 :       0.2300   -0.2300    0.2920
  band No.  band energies     occupation
    350       0.9932      1.00000
    351       1.0329      1.00000
    352       1.0556      1.00000
    353       1.0820      1.00000
    354       1.2748      1.00000
    355       1.3956      1.00000
    356       4.0234      0.00000
    357       4.0778      0.00000
    358       4.2195      0.00000
    359       4.8468      0.00000
    360       5.3232      0.00000
    361       5.3267      0.00000
 spin component 2
 k-point     1 :       0.2300   -0.2300    0.2920
  band No.  band energies     occupation
    348       0.9735      1.00000
    349       1.0057      1.00000
    350       1.0857      1.00000
    351       1.1102      1.00000
    352       1.2826      1.00000
    353       1.4609      1.00000
    354       2.6040      0.00000
    355       2.7039      0.00000
    356       4.1666      0.00000
    357       5.1805      0.00000
    358       5.4030      0.00000
    359       5.4216      0.00000
```

The mean potential at the atoms differs from the perfect cell's so that −0.010 eV is added to each, and the perfect cell's highest filled level, 1.016 eV, is taken away. The shares are from VASP's projections on the atoms.

| Spin | Band | Level (eV) | Filling | Atoms spanned | Largest shares |
|---|---|---|---|---|---|
| up | 354 | 0.25 | 1.00 | 4.2 | O73 44%, O15 13%, O2 12% |
| up | 355 | 0.37 | 1.00 | 5.5 | O73 32%, O16 21%, O2 11% |
| up | 356 | 3.00 | 0.00 | 1.5 | Cr97 82%, O6 12% |
| up | 357 | 3.05 | 0.00 | 1.5 | Cr97 80%, O6 13% |
| up | 358 | 3.19 | 0.00 | 1.3 | Cr97 89% |
| up | 359 | 3.82 | 0.00 | 1.7 | Cr97 77%, O34 4%, O35 4% |
| down | 352 | 0.26 | 1.00 | 4.2 | O73 44%, O2 16%, O37 10% |
| down | 353 | 0.44 | 1.00 | 7 | O28 23%, O73 22%, Cr95 14% |
| down | 354 | 1.58 | 0.00 | 2.2 | Cr97 56%, O6 36% |
| down | 355 | 1.68 | 0.00 | 2.3 | Cr97 55%, O6 35% |
| down | 356 | 3.14 | 0.00 | 1.8 | Cr97 74%, O35 5%, O34 4% |
| down | 357 | 4.15 | 0.00 | 2.4 | Cr97 62%, O6 20% |

An extra carrier sits on Cr97, 5.4 Å away, so this state is a polaron at a distance from the defect, and a nearer ion might bind it more strongly.

E_defect − E_perfect = −881.9463 − (−879.4062) = −2.540 eV.

With the second sampling of k the same atoms gave this.

```
   1 F= -.88192323E+03 E0= -.88192323E+03  d E =-.275825E-29  mag=     2.0000
```

There the difference is −881.9232 − (−879.3909) = −2.532 eV. The error bar is √(0.008² + 0.006²), which is rounded to 0.01 eV.

Against the pure elements, with E_F = 0, E_f = −2.540 − (−5.676) = 3.14 ± 0.01 eV. It becomes 3.14 − (0.00) = 3.14 eV when O-rich and 3.14 − (−2.03) = 5.16 eV when O-poor.

##### Charge −1

VASP printed this energy after each step of the relaxation, in eV, and then these last iterations.

```
   1 F= -.87819135E+03 E0= -.87819135E+03  d E =-.295917E-56  mag=     1.0000
   1 F= -.87611062E+03 E0= -.87611062E+03  d E =-.876111E+03  mag=     0.9986
   2 F= -.87869480E+03 E0= -.87869480E+03  d E =-.878695E+03  mag=     1.0011
   3 F= -.87828592E+03 E0= -.87828592E+03  d E =-.878286E+03  mag=     0.9997
   4 F= -.87893793E+03 E0= -.87893793E+03  d E =-.878938E+03  mag=     1.0028
   5 F= -.87862254E+03 E0= -.87862254E+03  d E =-.878623E+03  mag=     0.9998
   6 F= -.87903841E+03 E0= -.87903841E+03  d E =-.879038E+03  mag=     1.0009
   7 F= -.87893835E+03 E0= -.87893835E+03  d E =-.878938E+03  mag=     0.9994
   8 F= -.87908663E+03 E0= -.87908663E+03  d E =-.879087E+03  mag=     0.9998
   9 F= -.87907247E+03 E0= -.87907247E+03  d E =-.879072E+03  mag=     0.9995
  10 F= -.87908858E+03 E0= -.87908858E+03  d E =-.879089E+03  mag=     0.9999
  11 F= -.87906164E+03 E0= -.87906164E+03  d E =-.879062E+03  mag=     0.9998
  12 F= -.87912082E+03 E0= -.87912082E+03  d E =-.879121E+03  mag=     1.0001
  13 F= -.87911907E+03 E0= -.87911907E+03  d E =-.879119E+03  mag=     1.0001
  14 F= -.87912550E+03 E0= -.87912550E+03  d E =-.879125E+03  mag=     1.0000
  15 F= -.87912139E+03 E0= -.87912139E+03  d E =-.879121E+03  mag=     1.0002
  16 F= -.87913100E+03 E0= -.87913100E+03  d E =-.879131E+03  mag=     0.9998
  17 F= -.87911131E+03 E0= -.87911131E+03  d E =-.879111E+03  mag=     1.0001
  18 F= -.87913403E+03 E0= -.87913403E+03  d E =-.879134E+03  mag=     0.9999
  19 F= -.87910804E+03 E0= -.87910804E+03  d E =-.879108E+03  mag=     1.0002
  20 F= -.87914242E+03 E0= -.87914242E+03  d E =-.879142E+03  mag=     0.9996
  21 F= -.87912647E+03 E0= -.87912647E+03  d E =-.879126E+03  mag=     0.9998
  22 F= -.87914439E+03 E0= -.87914439E+03  d E =-.879144E+03  mag=     1.0000
  23 F= -.87911793E+03 E0= -.87911793E+03  d E =-.879118E+03  mag=     1.0000
  24 F= -.87914560E+03 E0= -.87914560E+03  d E =-.879146E+03  mag=     1.0000
  25 F= -.87913428E+03 E0= -.87913428E+03  d E =-.879134E+03  mag=     1.0000
  26 F= -.87914587E+03 E0= -.87914587E+03  d E =-.879146E+03  mag=     0.9999
  27 F= -.87912381E+03 E0= -.87912381E+03  d E =-.879124E+03  mag=     1.0000
   1 F= -.87914591E+03 E0= -.87914591E+03  d E =-.399033-105  mag=     1.0000

       N       E                     dE             d eps       ncg     rms          rms(c)
...
DAV:   6    -0.879153440647E+03    0.61275E-02   -0.78671E-02  2768   0.867E-01    0.980E-01
DAV:   7    -0.879149960548E+03    0.34801E-02   -0.16270E-02  2472   0.377E-01    0.693E-01
DAV:   8    -0.879146681799E+03    0.32787E-02   -0.10581E-02  1952   0.388E-01    0.293E-01
DAV:   9    -0.879146366107E+03    0.31569E-03   -0.65597E-03  2552   0.346E-01    0.178E-01
DAV:  10    -0.879145993578E+03    0.37253E-03   -0.24622E-03  1560   0.171E-01    0.123E-01
DAV:  11    -0.879145909716E+03    0.83862E-04   -0.43196E-04   840   0.128E-01
   1 F= -.87914591E+03 E0= -.87914591E+03  d E =-.399033-105  mag=     1.0000

  free  energy   TOTEN  =      -879.14590972 eV
  energy  without entropy=     -879.14590972  energy(sigma->0) =     -879.14590972
```

It has 1 hole more than the nominal charges would give. It started from PET-MAD's structure, with the bonds round one or two ions bent to hold the extra charge, slightly shaken. In 29 steps F fell by 0.95 eV, E0 ended at −879.1459 eV, and the largest force ended at 0.306 eV/Å. The cell's moment is 1.00 μB, against 0.00 without the defect. The relaxation and the second sampling of k took 85 min of wall time on 16 CPU cores.

Its atoms are O 1 to 73, S 74 to 91, Cr 92 to 97 and Ga 98 to 103. These are the relaxed atoms nearest to the defect, and any others that moved far, with the moments that VASP found in their spheres.

| Atom | From the defect (Å) | Offset x, y, z (Å) | Moved (Å) | Moment (μB) |
|---|---|---|---|---|
| O73 (the defect's) | 0.00 | 0.00 0.00 0.00 |  | 0.00 |
| S77 | 1.42 | 0.62 1.26 −0.18 | 0.94 | 0.00 |
| O28 | 2.36 | −1.98 −1.18 −0.49 | 0.54 | −0.01 |
| O2 | 2.39 | 0.07 2.24 0.82 | 0.31 | 0.01 |
| O16 | 2.39 | 0.40 1.77 −1.56 | 0.44 | 0.01 |
| O15 | 2.42 | 2.09 1.22 −0.02 | 0.15 | 0.01 |
| O37 | 2.43 | 1.97 −1.43 −0.02 | 0.31 | −0.01 |
| O25 | 2.65 | −2.35 0.61 1.07 | 0.28 | 0.00 |
| S85 | 2.68 | −2.67 0.07 −0.26 | 0.17 | 0.00 |
| O43 | 2.74 | 1.32 −0.05 2.40 | 0.41 | 0.00 |
| O17 | 2.96 | −2.43 1.07 −1.31 | 0.20 | 0.01 |
| O29 | 3.00 | 0.14 −2.96 −0.48 | 0.23 | −0.01 |
| Ga100 | 3.04 | 2.81 −0.14 1.16 | 0.15 | 0.00 |
| O12 | 3.09 | −0.06 −1.43 −2.73 | 0.17 | 0.00 |
| O62 | 4.12 | −4.10 −0.25 −0.30 | 0.40 | 0.00 |
| O6 | 4.23 | 1.69 3.87 −0.30 | 0.57 | 0.47 |
| O35 | 4.84 | 0.97 0.33 4.73 | 0.38 | 0.00 |

VASP's levels round the last filled one were these, in eV.

```
 spin component 1
 k-point     1 :       0.2300   -0.2300    0.2920
  band No.  band energies     occupation
    350       1.0332      1.00000
    351       1.0804      1.00000
    352       1.1173      1.00000
    353       1.3875      1.00000
    354       1.5275      1.00000
    355       1.7980      1.00000
    356       5.3035      0.00000
    357       5.3128      0.00000
    358       5.3416      0.00000
    359       5.3708      0.00000
    360       5.4004      0.00000
    361       5.4499      0.00000
 spin component 2
 k-point     1 :       0.2300   -0.2300    0.2920
  band No.  band energies     occupation
    349       1.0644      1.00000
    350       1.1177      1.00000
    351       1.2964      1.00000
    352       1.4768      1.00000
    353       1.5056      1.00000
    354       3.3138      1.00000
    355       4.6157      0.00000
    356       5.2608      0.00000
    357       5.2964      0.00000
    358       5.3143      0.00000
    359       5.3526      0.00000
    360       5.7123      0.00000
```

The mean potential at the atoms differs from the perfect cell's so that −0.068 eV is added to each, and the perfect cell's highest filled level, 1.016 eV, is taken away. The shares are from VASP's projections on the atoms.

| Spin | Band | Level (eV) | Filling | Atoms spanned | Largest shares |
|---|---|---|---|---|---|
| up | 353 | 0.30 | 1.00 | 5.1 | O73 39%, O15 15%, O2 10% |
| up | 354 | 0.44 | 1.00 | 5 | O73 36%, O2 18%, O16 16% |
| up | 355 | 0.71 | 1.00 | 3.1 | O6 55%, O16 8%, O73 7% |
| up | 356 | 4.22 | 0.00 | 3.4 | Cr94 48%, Cr92 25%, Cr96 5% |
| down | 351 | 0.21 | 1.00 | 4.4 | Cr97 44%, O52 12%, O34 9% |
| down | 352 | 0.39 | 1.00 | 5.3 | O73 38%, O15 13%, O2 13% |
| down | 353 | 0.42 | 1.00 | 6 | O73 34%, O16 14%, O2 11% |
| down | 354 | 2.23 | 1.00 | 2.1 | O6 57%, Cr97 38% |
| down | 355 | 3.53 | 0.00 | 2.1 | O6 59%, Cr97 35% |
| down | 356 | 4.18 | 0.00 | 1.9 | Cr93 72%, Cr95 7%, O58 3% |

VASP's potentials at the atoms were these, in eV.

```
       1 -76.9744       2 -76.1936       3 -76.7224       4 -76.8632       5 -76.7840
       6 -74.6863       7 -76.6632       8 -76.8702       9 -76.8323      10 -76.8466
      11 -76.9304      12 -76.8847      13 -76.7735      14 -76.7803      15 -76.1896
      16 -76.2935      17 -76.7999      18 -76.7322      19 -76.9049      20 -76.9620
      21 -76.6388      22 -76.5942      23 -76.8030      24 -76.8944      25 -76.6058
      26 -76.9484      27 -76.8479      28 -76.4674      29 -76.7111      30 -76.8693
      31 -76.6672      32 -76.8047      33 -76.6057      34 -76.5632      35 -76.4240
      36 -76.3161      37 -76.6523      38 -76.7898      39 -76.7172      40 -76.8802
      41 -76.7716      42 -76.8326      43 -76.6871      44 -76.6874      45 -76.9187
      46 -76.8850      47 -76.6866      48 -76.4867      49 -76.7984      50 -76.8750
      51 -76.8522      52 -76.6456      53 -76.4699      54 -76.7831      55 -76.8748
      56 -76.5945      57 -76.9561      58 -76.9184      59 -76.9659      60 -76.9146
      61 -76.7354      62 -76.5274      63 -76.9194      64 -76.8724      65 -76.9011
      66 -76.7751      67 -76.9970      68 -76.9246      69 -76.9584      70 -76.7973
      71 -76.7511      72 -76.9028      73 -75.1183      74 -96.3798      75 -96.7397
      76 -96.6691      77 -95.6877      78 -96.6089      79 -96.7171      80 -96.7450
      81 -96.4096      82 -96.5229      83 -96.6896      84 -96.6228      85 -96.4803
      86 -96.7198      87 -96.8035      88 -96.7219      89 -96.7049      90 -96.5444
      91 -96.6036      92-159.3635      93-159.4440      94-159.4015      95-159.4133
      96-159.2870      97-158.7202      98 -72.2483      99 -71.9597     100 -71.9183
     101 -72.1881     102 -72.1398     103 -72.2281
```

O6, 4.2 Å away, lies 2.0 V from the far atoms' median, and its moment has gone from 0.00 to 0.47 μB, so it holds a carrier. So the alignment leaves out Cr97.

The point-charge model gives +0.295 eV for the images. Beyond 4.33 Å the 72 remaining far atoms' potentials differ from the model's by −0.089 V, with a scatter of 0.123 V. So E_corr = 0.295 − (−1)(−0.089) = +0.206 eV.

E_defect − E_perfect = −879.1459 − (−879.4062) = 0.260 eV.

With the second sampling of k the same atoms gave this.

```
   1 F= -.87912429E+03 E0= -.87912429E+03  d E =-.350114E-34  mag=     1.0000
```

There the difference is −879.1243 − (−879.3909) = 0.267 eV. The error bar is √(0.006² + 0.123² + 0.006²), which is rounded to 0.12 eV.

Against the pure elements, with E_F = 0, E_f = 0.260 + (0.206) − (−5.676) + (−1)(1.018) = 5.12 ± 0.12 eV. It becomes 5.12 − (0.00) = 5.12 eV when O-rich and 5.12 − (−2.03) = 7.15 eV when O-poor.

##### Its transition levels

Its lowest states cross where E_F = (5.12 − (3.14))/1 = 1.99 eV, from 0 to −1. This leaves out charge −2, for which no run reached a usable energy, and which could add a level or replace one.

### Self-trapping

A carrier can trap itself in the perfect crystal, if the ions' relaxation pays for its confinement. To test that, it's added to the perfect supercell and started on one ion of the kind that makes up its band's edge, which needn't be the best site.

#### An added hole

VASP printed this energy after each step of the relaxation, in eV, and then these last iterations.

```
   1 F= -.87976467E+03 E0= -.87976467E+03  d E =-.102399E-26  mag=    -1.0007
   1 F= -.87582341E+03 E0= -.87582341E+03  d E =-.875823E+03  mag=    -1.0003
   2 F= -.88015141E+03 E0= -.88014800E+03  d E =-.880151E+03  mag=    -0.9426
   3 F= -.87951643E+03 E0= -.87951102E+03  d E =-.879516E+03  mag=    -1.0354
   4 F= -.88032981E+03 E0= -.88032655E+03  d E =-.880330E+03  mag=    -0.9331
   5 F= -.88012538E+03 E0= -.88012536E+03  d E =-.880125E+03  mag=    -0.9982
   6 F= -.88041872E+03 E0= -.88041603E+03  d E =-.880419E+03  mag=    -0.9994
   7 F= -.88029445E+03 E0= -.88029445E+03  d E =-.880294E+03  mag=    -0.9973
   8 F= -.88045488E+03 E0= -.88045476E+03  d E =-.880455E+03  mag=    -0.9976
   9 F= -.88044840E+03 E0= -.88044840E+03  d E =-.880448E+03  mag=    -0.9973
  10 F= -.88044775E+03 E0= -.88044775E+03  d E =-.880448E+03  mag=    -0.9992
  11 F= -.88041211E+03 E0= -.88041210E+03  d E =-.880412E+03  mag=    -0.9987
  12 F= -.88048311E+03 E0= -.88048311E+03  d E =-.880483E+03  mag=    -1.0021
  13 F= -.88043115E+03 E0= -.88043115E+03  d E =-.880431E+03  mag=    -0.9999
  14 F= -.88048687E+03 E0= -.88048687E+03  d E =-.880487E+03  mag=    -0.9974
  15 F= -.88047604E+03 E0= -.88047604E+03  d E =-.880476E+03  mag=    -1.0010
  16 F= -.88048806E+03 E0= -.88048806E+03  d E =-.880488E+03  mag=    -1.0009
  17 F= -.88045981E+03 E0= -.88045981E+03  d E =-.880460E+03  mag=    -0.9983
  18 F= -.88049209E+03 E0= -.88049209E+03  d E =-.880492E+03  mag=    -1.0004
  19 F= -.88048158E+03 E0= -.88048158E+03  d E =-.880482E+03  mag=    -0.9993
  20 F= -.88049287E+03 E0= -.88049287E+03  d E =-.880493E+03  mag=    -0.9999
  21 F= -.88047091E+03 E0= -.88047091E+03  d E =-.880471E+03  mag=    -0.9995
   1 F= -.88049293E+03 E0= -.88049293E+03  d E =-.196749E-28  mag=    -1.0000

       N       E                     dE             d eps       ncg     rms          rms(c)
...
DAV:   8    -0.880497214712E+03    0.20637E-02   -0.37136E-02  2544   0.615E-01    0.421E-01
DAV:   9    -0.880494913947E+03    0.23008E-02   -0.10047E-02  2000   0.380E-01    0.278E-01
DAV:  10    -0.880494138739E+03    0.77521E-03   -0.54242E-03  2232   0.287E-01    0.192E-01
DAV:  11    -0.880493174408E+03    0.96433E-03   -0.17598E-03  1480   0.206E-01    0.124E-01
DAV:  12    -0.880492966713E+03    0.20769E-03   -0.17286E-03  1688   0.162E-01    0.994E-02
DAV:  13    -0.880492934593E+03    0.32121E-04   -0.52275E-04   856   0.986E-02
   1 F= -.88049293E+03 E0= -.88049293E+03  d E =-.196749E-28  mag=    -1.0000

  free  energy   TOTEN  =      -880.49293459 eV
  energy  without entropy=     -880.49293459  energy(sigma->0) =     -880.49293459
```

It started from the perfect crystal's positions, with the bonds round one or two ions bent to hold the extra charge, slightly shaken. In 23 steps F fell by 0.73 eV, E0 ended at −880.4929 eV, and the largest force ended at 0.173 eV/Å. The cell's moment is −1.00 μB, against 0.00 without the defect. The relaxation and the second sampling of k took 81 min of wall time on 16 CPU cores.

Its atoms are O 1 to 72, S 73 to 90, Cr 91 to 96 and Ga 97 to 102. These are the relaxed atoms nearest to the carrier, which is placed at the centre of the change in the moments, and any others that moved far, with the moments that VASP found in their spheres.

| Atom | From the carrier (Å) | Offset x, y, z (Å) | Moved (Å) | Moment (μB) |
|---|---|---|---|---|
| Cr91 | 0.00 | 0.00 0.00 0.00 | 0.00 | 2.07 |
| O22 | 1.91 | 0.21 −1.58 −1.04 | 0.09 | −0.03 |
| O42 | 1.91 | −0.18 1.54 1.11 | 0.06 | −0.02 |
| O23 | 1.91 | −1.46 0.62 −1.07 | 0.07 | −0.03 |
| O72 | 1.91 | 1.26 0.95 −1.08 | 0.07 | −0.02 |
| O40 | 1.91 | 1.42 −0.60 1.13 | 0.07 | −0.02 |
| O41 | 1.92 | −1.25 −0.93 1.12 | 0.06 | −0.02 |
| S83 | 3.17 | −1.15 2.02 2.15 | 0.02 | 0.00 |
| S90 | 3.17 | −1.16 −2.00 2.17 | 0.02 | 0.00 |
| S82 | 3.19 | 2.33 −0.01 2.18 | 0.02 | 0.00 |
| S86 | 3.22 | 1.68 2.34 −1.45 | 0.03 | 0.00 |
| S73 | 3.23 | 1.20 −2.63 −1.46 | 0.03 | 0.00 |
| S75 | 3.23 | −2.86 0.29 −1.48 | 0.01 | 0.00 |
| O29 | 3.52 | −2.52 1.69 1.78 | 0.03 | 0.00 |

VASP's levels round the last filled one were these, in eV.

```
 spin component 1
 k-point     1 :       0.2300   -0.2300    0.2920
  band No.  band energies     occupation
    345       0.9123      1.00000
    346       0.9273      1.00000
    347       0.9584      1.00000
    348       0.9641      1.00000
    349       1.0498      1.00000
    350       1.0784      1.00000
    351       1.4145      0.00000
    352       4.0944      0.00000
    353       4.1376      0.00000
    354       5.3827      0.00000
    355       5.3964      0.00000
    356       5.4180      0.00000
 spin component 2
 k-point     1 :       0.2300   -0.2300    0.2920
  band No.  band energies     occupation
    346       0.8695      1.00000
    347       0.8925      1.00000
    348       0.9088      1.00000
    349       0.9866      1.00000
    350       1.0239      1.00000
    351       1.0291      1.00000
    352       3.7247      0.00000
    353       4.6044      0.00000
    354       4.6090      0.00000
    355       5.2571      0.00000
    356       5.2755      0.00000
    357       5.2926      0.00000
```

The mean potential at the atoms differs from the perfect cell's so that +0.064 eV is added to each, and the perfect cell's highest filled level, 1.016 eV, is taken away. The shares are from VASP's projections on the atoms.

| Spin | Band | Level (eV) | Filling | Atoms spanned | Largest shares |
|---|---|---|---|---|---|
| up | 350 | 0.13 | 1.00 | 9.4 | Cr93 24%, Cr95 19%, O24 4% |
| up | 351 | 0.46 | 0.00 | 2.4 | Cr91 64%, O22 5%, O23 5% |
| up | 352 | 3.14 | 0.00 | 1.8 | Cr91 73%, O40 6%, O23 5% |
| up | 353 | 3.19 | 0.00 | 1.8 | Cr91 73%, O41 6%, O72 5% |
| down | 351 | 0.08 | 1.00 | 12 | Cr94 23%, Cr96 12%, Cr92 5% |
| down | 352 | 2.77 | 0.00 | 1.3 | Cr91 87% |
| down | 353 | 3.65 | 0.00 | 1.3 | Cr91 88% |
| down | 354 | 3.66 | 0.00 | 1.3 | Cr91 88% |

VASP's potentials at the atoms were these, in eV.

```
       1 -76.7707       2 -76.7721       3 -76.7588       4 -76.6888       5 -76.7371
       6 -76.6857       7 -76.9394       8 -76.7063       9 -76.7221      10 -77.0344
      11 -76.7545      12 -76.7716      13 -76.6957      14 -76.9170      15 -76.7235
      16 -76.7384      17 -76.7322      18 -76.7273      19 -76.8403      20 -77.0116
      21 -77.0393      22 -77.3243      23 -77.3304      24 -76.6915      25 -76.7888
      26 -77.0314      27 -77.0571      28 -76.7080      29 -76.9485      30 -76.9545
      31 -76.7901      32 -76.7935      33 -76.6844      34 -76.7817      35 -76.7356
      36 -77.0393      37 -76.9310      38 -76.6922      39 -76.9292      40 -77.2737
      41 -77.2637      42 -77.3331      43 -76.8087      44 -76.8269      45 -76.8003
      46 -76.6850      47 -76.7200      48 -76.6773      49 -77.0446      50 -76.7870
      51 -76.7591      52 -76.9132      53 -76.6583      54 -76.6956      55 -76.6652
      56 -76.9002      57 -76.9882      58 -76.7145      59 -77.0426      60 -76.7529
      61 -76.7032      62 -76.6990      63 -76.7121      64 -76.7398      65 -76.7170
      66 -76.7117      67 -77.0165      68 -76.7958      69 -76.8277      70 -76.7305
      71 -76.6645      72 -77.3151      73 -96.8653      74 -96.5862      75 -96.8737
      76 -96.5642      77 -96.5640      78 -96.5533      79 -96.5773      80 -96.5656
      81 -96.6145      82 -96.8469      83 -96.8602      84 -96.5620      85 -96.6131
      86 -96.8893      87 -96.5478      88 -96.5644      89 -96.5443      90 -96.8361
      91-161.6161      92-159.4219      93-159.3107      94-159.3850      95-159.3113
      96-159.3992      97 -72.1619      98 -72.0905      99 -72.1573     100 -72.2608
     101 -72.1520     102 -72.0890
```

The point-charge model gives +0.295 eV for the images. Beyond 4.33 Å the 68 far atoms' potentials differ from the model's by +0.055 V, with a scatter of 0.036 V. So E_corr = 0.295 − (+1)(0.055) = +0.240 eV.

E_defect − E_perfect = −880.4929 − (−879.4062) = −1.087 eV.

With the second sampling of k the same atoms gave this.

```
   1 F= -.88047720E+03 E0= -.88047720E+03  d E =-.586981E-32  mag=    -0.9995
```

There the difference is −880.4772 − (−879.3909) = −1.086 eV. The error bar is √(0.000² + 0.036² + 0.006²), which is rounded to 0.04 eV.

Against a free hole at the band's edge its energy is −1.087 + 0.240 + (+1)(1.018) = +0.17 ± 0.04 eV. A negative value means that it traps itself.

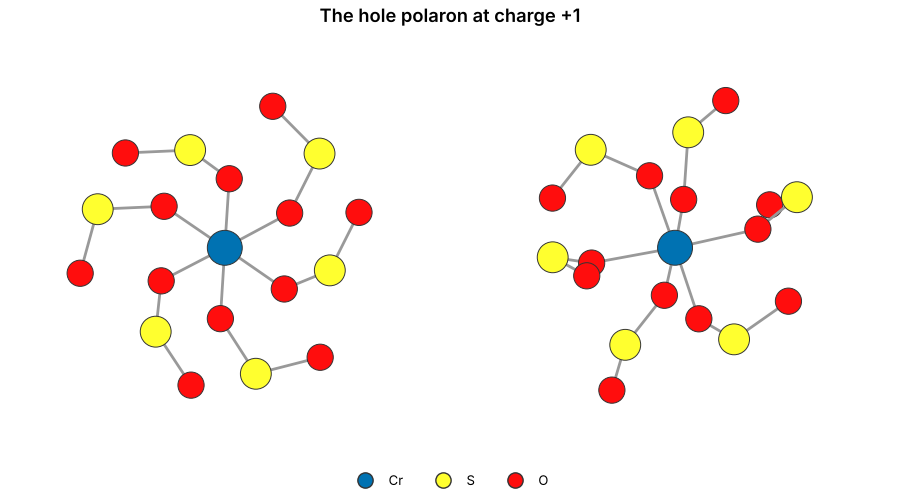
The relaxed atoms within 3.6 Å of the hole polaron at charge +1, in two views. No atom here has moved over 0.1 Å.

#### An added electron

VASP printed this energy after each step of the relaxation, in eV, and then these last iterations.

```
   1 F= -.87288102E+03 E0= -.87288077E+03  d E =-.496950E-03  mag=     1.0004
   1 F= -.87231521E+03 E0= -.87231521E+03  d E =-.872315E+03  mag=     0.9878
   2 F= -.87385652E+03 E0= -.87385576E+03  d E =-.873857E+03  mag=     0.9822
   3 F= -.87314243E+03 E0= -.87314243E+03  d E =-.873142E+03  mag=     1.0000
   4 F= -.87426636E+03 E0= -.87426636E+03  d E =-.874266E+03  mag=     1.0000
   5 F= -.87364306E+03 E0= -.87364306E+03  d E =-.873643E+03  mag=     1.0000
   6 F= -.87432291E+03 E0= -.87432291E+03  d E =-.874323E+03  mag=     1.0001
   7 F= -.87436123E+03 E0= -.87436123E+03  d E =-.874361E+03  mag=     1.0002
   8 F= -.87421245E+03 E0= -.87421245E+03  d E =-.874212E+03  mag=     0.9999
   9 F= -.87446585E+03 E0= -.87446585E+03  d E =-.874466E+03  mag=     1.0000
  10 F= -.87430168E+03 E0= -.87430168E+03  d E =-.874302E+03  mag=     1.0001
  11 F= -.87448954E+03 E0= -.87448954E+03  d E =-.874490E+03  mag=     1.0007
  12 F= -.87446074E+03 E0= -.87446074E+03  d E =-.874461E+03  mag=     0.9996
  13 F= -.87449558E+03 E0= -.87449558E+03  d E =-.874496E+03  mag=     1.0001
  14 F= -.87448241E+03 E0= -.87448241E+03  d E =-.874482E+03  mag=     1.0000
  15 F= -.87449554E+03 E0= -.87449554E+03  d E =-.874496E+03  mag=     1.0001
  16 F= -.87447552E+03 E0= -.87447552E+03  d E =-.874476E+03  mag=     1.0001
  17 F= -.87449608E+03 E0= -.87449608E+03  d E =-.874496E+03  mag=     1.0000
  18 F= -.87449050E+03 E0= -.87449050E+03  d E =-.874491E+03  mag=     0.9998
  19 F= -.87449724E+03 E0= -.87449724E+03  d E =-.874497E+03  mag=     1.0001
  20 F= -.87449036E+03 E0= -.87449036E+03  d E =-.874490E+03  mag=     1.0000
   1 F= -.87449033E+03 E0= -.87449033E+03  d E =-.598751E-28  mag=     1.0000

       N       E                     dE             d eps       ncg     rms          rms(c)
DAV:   1    -0.874490314121E+03   -0.87449E+03   -0.13003E-04   800   0.128E-01    0.429E-02
DAV:   2    -0.874490325516E+03   -0.11395E-04   -0.18574E-04   776   0.483E-02    0.380E-02
DAV:   3    -0.874490325472E+03    0.44296E-07   -0.58443E-05   776   0.455E-02    0.173E-02
DAV:   4    -0.874490325494E+03   -0.21639E-07   -0.29114E-05   776   0.235E-02
   1 F= -.87449033E+03 E0= -.87449033E+03  d E =-.598751E-28  mag=     1.0000

  free  energy   TOTEN  =      -874.49032549 eV
  energy  without entropy=     -874.49032549  energy(sigma->0) =     -874.49032549
```

It started from the perfect crystal's positions, with the bonds round one or two ions bent to hold the extra charge, slightly shaken. In 22 steps F fell by 1.61 eV, E0 ended at −874.4903 eV, and the largest force ended at 0.357 eV/Å. The cell's moment is 1.00 μB, against 0.00 without the defect. The relaxation and the second sampling of k took 72 min of wall time on 16 CPU cores.

Its atoms are O 1 to 72, S 73 to 90, Cr 91 to 96 and Ga 97 to 102. These are the relaxed atoms nearest to the carrier, which is placed at the centre of the change in the moments, and any others that moved far, with the moments that VASP found in their spheres.

| Atom | From the carrier (Å) | Offset x, y, z (Å) | Moved (Å) | Moment (μB) |
|---|---|---|---|---|
| Cr91 | 0.00 | 0.00 0.00 0.00 | 0.08 | 3.48 |
| O42 | 2.02 | −0.21 1.62 1.19 | 0.05 | −0.01 |
| O22 | 2.02 | 0.19 −1.64 −1.17 | 0.13 | −0.01 |
| O72 | 2.12 | 1.48 1.03 −1.12 | 0.16 | 0.00 |
| O41 | 2.13 | −1.38 −1.04 1.25 | 0.17 | 0.00 |
| O23 | 2.16 | −1.58 0.77 −1.26 | 0.27 | 0.01 |
| O40 | 2.18 | 1.58 −0.71 1.31 | 0.17 | 0.01 |
| S83 | 3.23 | −1.13 2.04 2.24 | 0.02 | 0.00 |
| S73 | 3.24 | 1.20 −2.64 −1.46 | 0.05 | 0.00 |
| S75 | 3.27 | −2.93 0.31 −1.43 | 0.10 | 0.00 |
| S90 | 3.28 | −1.19 −2.03 2.28 | 0.07 | 0.00 |
| S82 | 3.30 | 2.41 0.00 2.25 | 0.04 | 0.00 |
| S86 | 3.33 | 1.80 2.39 −1.46 | 0.09 | 0.00 |
| O7 | 3.53 | −2.97 −1.16 −1.53 | 0.02 | 0.00 |
| O20 | 4.49 | −3.51 0.86 −2.66 | 0.40 | 0.00 |

VASP's levels round the last filled one were these, in eV.

```
 spin component 1
 k-point     1 :       0.2300   -0.2300    0.2920
  band No.  band energies     occupation
    347       0.9369      1.00000
    348       0.9647      1.00000
    349       2.7130      1.00000
    350       2.8502      1.00000
    351       3.5358      1.00000
    352       4.7096      1.00000
    353       5.2155      0.00000
    354       5.2247      0.00000
    355       5.2459      0.00000
    356       5.2684      0.00000
    357       6.2085      0.00000
    358       6.2248      0.00000
 spin component 2
 k-point     1 :       0.2300   -0.2300    0.2920
  band No.  band energies     occupation
    346       0.9407      1.00000
    347       0.9924      1.00000
    348       1.0394      1.00000
    349       1.0628      1.00000
    350       1.1263      1.00000
    351       1.2189      1.00000
    352       5.2962      0.00000
    353       5.3264      0.00000
    354       5.3590      0.00000
    355       5.3868      0.00000
    356       5.4246      0.00000
    357       5.5171      0.00000
```

The mean potential at the atoms differs from the perfect cell's so that −0.069 eV is added to each, and the perfect cell's highest filled level, 1.016 eV, is taken away. The shares are from VASP's projections on the atoms.

| Spin | Band | Level (eV) | Filling | Atoms spanned | Largest shares |
|---|---|---|---|---|---|
| up | 349 | 1.63 | 1.00 | 1.3 | Cr91 88%, O22 3% |
| up | 350 | 1.77 | 1.00 | 1.3 | Cr91 88%, O42 3%, O22 3% |
| up | 351 | 2.45 | 1.00 | 1.2 | Cr91 93% |
| up | 352 | 3.63 | 1.00 | 1.4 | Cr91 84%, O40 3%, O23 3% |
| up | 353 | 4.13 | 0.00 | 1.9 | Cr93 73%, Cr95 6%, O65 4% |
| up | 354 | 4.14 | 0.00 | 3.1 | Cr93 45%, Cr95 34% |
| up | 355 | 4.16 | 0.00 | 2.9 | Cr95 51%, Cr93 29%, O16 3% |
| up | 356 | 4.18 | 0.00 | 2.1 | Cr95 68%, Cr93 12%, O17 3% |
| down | 351 | 0.13 | 1.00 | 6.5 | Cr92 31%, O30 18%, O40 11% |
| down | 352 | 4.21 | 0.00 | 1.9 | Cr96 73%, Cr94 5%, O36 3% |

VASP's potentials at the atoms were these, in eV.

```
       1 -76.9950       2 -76.9273       3 -76.8822       4 -76.8698       5 -76.7533
       6 -76.8491       7 -76.6102       8 -76.8148       9 -76.8229      10 -76.6253
      11 -76.9168      12 -76.8548      13 -76.7720      14 -76.5554      15 -76.8495
      16 -76.9240      17 -76.9166      18 -76.8359      19 -76.8575      20 -76.7127
      21 -76.8681      22 -76.4836      23 -76.1178      24 -76.8497      25 -76.9176
      26 -76.4750      27 -76.6956      28 -76.8377      29 -76.6296      30 -76.4466
      31 -76.7430      32 -76.7610      33 -76.8842      34 -76.8781      35 -76.9012
      36 -76.8445      37 -76.6638      38 -76.8574      39 -76.4737      40 -75.9900
      41 -76.0985      42 -76.3889      43 -77.0111      44 -76.9474      45 -76.8981
      46 -76.8254      47 -76.8356      48 -76.9066      49 -76.6258      50 -76.9439
      51 -76.9468      52 -76.5080      53 -76.8931      54 -76.8997      55 -76.8600
      56 -76.7544      57 -76.5287      58 -76.8870      59 -76.6293      60 -76.8072
      61 -76.8465      62 -76.8706      63 -76.8657      64 -76.9897      65 -76.9504
      66 -76.9310      67 -76.6726      68 -76.9253      69 -76.8959      70 -76.8327
      71 -76.8825      72 -76.1550      73 -96.5746      74 -96.7190      75 -96.3163
      76 -96.7450      77 -96.6704      78 -96.7729      79 -96.6872      80 -96.7822
      81 -96.7090      82 -96.1758      83 -96.4506      84 -96.7393      85 -96.6969
      86 -96.3052      87 -96.7424      88 -96.7849      89 -96.7680      90 -96.2820
      91-155.1880      92-159.2701      93-159.4941      94-159.3678      95-159.4715
      96-159.3949      97 -72.0669      98 -72.2363      99 -72.1981     100 -72.0327
     101 -72.1046     102 -72.2896
```

The point-charge model gives +0.295 eV for the images. Beyond 4.33 Å the 75 far atoms' potentials differ from the model's by −0.038 V, with a scatter of 0.071 V. So E_corr = 0.295 − (−1)(−0.038) = +0.257 eV.

E_defect − E_perfect = −874.4903 − (−879.4062) = 4.916 eV.

With the second sampling of k the same atoms gave this.

```
   1 F= -.87447369E+03 E0= -.87447369E+03  d E =-.140426E-18  mag=     1.0000
```

There the difference is −874.4737 − (−879.3909) = 4.917 eV. The error bar is √(0.001² + 0.071² + 0.013²), which is rounded to 0.07 eV.

Against a free electron at the band's edge its energy is 4.916 + 0.257 + (−1)(5.270) = −0.10 ± 0.07 eV. A negative value means that it traps itself.

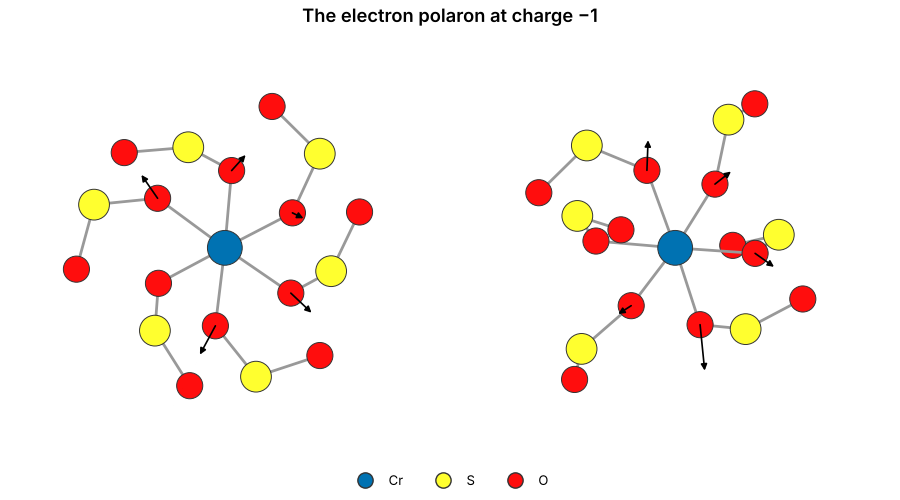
The relaxed atoms within 3.7 Å of the electron polaron at charge −1, in two views. An arrow starts at an atom's new place and shows the move that brought it there, 4 times enlarged, where that is over 0.1 Å.

### All the formation energies

| Defect | Charge | O-rich (eV) | O-poor (eV) | Error bar (eV) |
|---|---|---|---|---|
| Cr vacancy | 0 | 4.73 | 8.71 | 0.01 |
| Cr vacancy | −1 | 5.32 | 9.30 | 0.09 |
| Cr vacancy | −2 | 6.59 | 10.57 | 0.19 |
| Cr vacancy | −3 | 8.38 | 12.36 | 0.46 |
| Cr interstitial | +2 | 2.88 | −1.10 | 0.15 |
| Cr interstitial | +1 | 5.79 | 1.81 | 0.17 |
| Cr-on-Ga antisite | 0 | 0.03 | 0.02 | 0.01 |
| Cr-on-Ga antisite | −1 | 4.08 | 4.07 | 0.08 |
| Cr-on-S antisite | +1 | 2.59 | 4.06 | 0.13 |
| Cr-on-S antisite | 0 | 2.59 | 4.06 | 0.01 |
| Ga vacancy | +1 | 4.41 | 8.38 | 0.15 |
| Ga vacancy | 0 | 4.55 | 8.52 | 0.11 |
| Ga vacancy | −1 | 5.21 | 9.18 | 0.12 |
| Ga vacancy | −2 | 6.54 | 10.51 | 0.34 |
| Ga vacancy | −3 | 8.45 | 12.42 | 0.50 |
| Ga interstitial | +3 | 4.21 | 0.24 | 0.53 |
| Ga interstitial | +2 | 4.27 | 0.30 | 0.28 |
| Ga interstitial | +1 | 4.36 | 0.39 | 0.06 |
| Ga-on-Cr antisite | +1 | 0.14 | 0.15 | 0.13 |
| Ga-on-Cr antisite | 0 | 0.02 | 0.03 | 0.01 |
| Ga-on-S antisite | −1 | 7.59 | 9.07 | 0.11 |
| S interstitial | +6 | 12.16 | 6.71 | 1.91 |
| S interstitial | +5 | 10.15 | 4.70 | 1.16 |
| S interstitial | +4 | 8.60 | 3.14 | 0.94 |
| S-on-Cr antisite | +3 | 5.65 | 4.18 | 0.32 |
| S-on-Cr antisite | +2 | 5.20 | 3.72 | 0.18 |
| S-on-Cr antisite | +1 | 4.73 | 3.26 | 0.09 |
| S-on-Ga antisite | +3 | 6.80 | 5.32 | 0.39 |
| S-on-Ga antisite | +2 | 5.16 | 3.67 | 0.32 |
| S-on-Ga antisite | +1 | 4.82 | 3.34 | 0.14 |
| O vacancy | +2 | 2.78 | 0.75 | 0.35 |
| O vacancy | +1 | 2.37 | 0.34 | 0.09 |
| O vacancy | 0 | 3.08 | 1.06 | 0.01 |
| O interstitial | 0 | 3.14 | 5.16 | 0.01 |
| O interstitial | −1 | 5.12 | 7.15 | 0.12 |

These are for a Fermi level at the valence band's top, and each grows by its charge times the Fermi level.

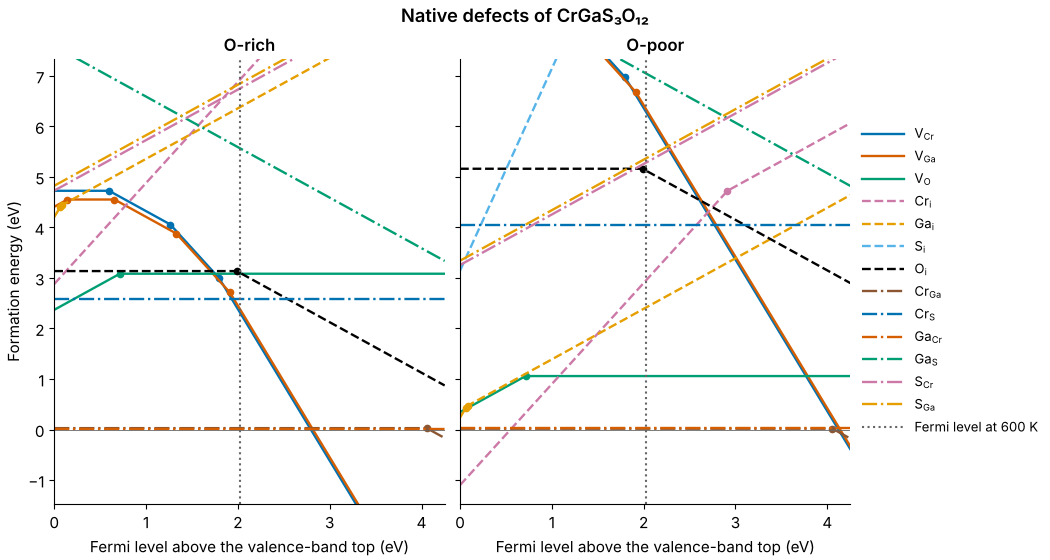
Each defect's formation energy against the Fermi level, in the lowest of the charge states that gave an energy, under O-rich and O-poor conditions. A line's slope is the charge, and a dot is a transition level. Vacancies (V) are solid, interstitials (i) dashed and antisites dash-dotted. The dotted line is the Fermi level at which the undoped crystal is neutral at 600 K. Lines above 7.3 eV or below −1.5 eV are cut off.

| Defect | Transition levels (eV above the valence band's top) |
|---|---|
| Cr vacancy | (0/−1) at 0.60 ± 0.09; (−1/−2) at 1.26 ± 0.21; (−2/−3) at 1.80 ± 0.49 (doubtful: partly filled orbitals at −2) |
| Cr interstitial | (+2/+1) at 2.91 ± 0.22 (at +1 an electron is on a host Cr 4.0 Å away) (no energy for charge +3) |
| Cr-on-Ga antisite | (0/−1) at 4.06 ± 0.08 |
| Cr-on-S antisite | 0 throughout, of the charges tried (no energy for charge −3, −2 and −1) |
| Ga vacancy | (+1/0) at 0.14 ± 0.20; (0/−1) at 0.66 ± 0.17; (−1/−2) at 1.33 ± 0.36; (−2/−3) at 1.91 ± 0.60 (at −2 the hole is on a host Cr 4.4 Å away) |
| Ga interstitial | (+3/+2) at 0.07 ± 0.60; (+2/+1) at 0.09 ± 0.28 (no energy for charge 0) |
| Ga-on-Cr antisite | 0 throughout, of the charges tried (no energy for charge −1 and −2) |
| Ga-on-S antisite | only −1 is known (at −1 a hole is on a host Cr 3.2 Å away) (no energy for charge −3, −2 and 0) |
| S interstitial | +4 throughout, of the charges tried (at +4 a hole is on a host Cr 6.1 Å away) |
| S-on-Cr antisite | +1 throughout, of the charges tried (no energy for charge 0) |
| S-on-Ga antisite | +1 throughout, of the charges tried (no energy for charge 0) |
| O vacancy | (+1/0) at 0.71 ± 0.09 (no energy for charge −1) |
| O interstitial | (0/−1) at 1.99 ± 0.12 (at 0 a hole is on a host Cr 5.4 Å away) (at −1 the hole is on a host O 4.2 Å away) (no energy for charge −2) |

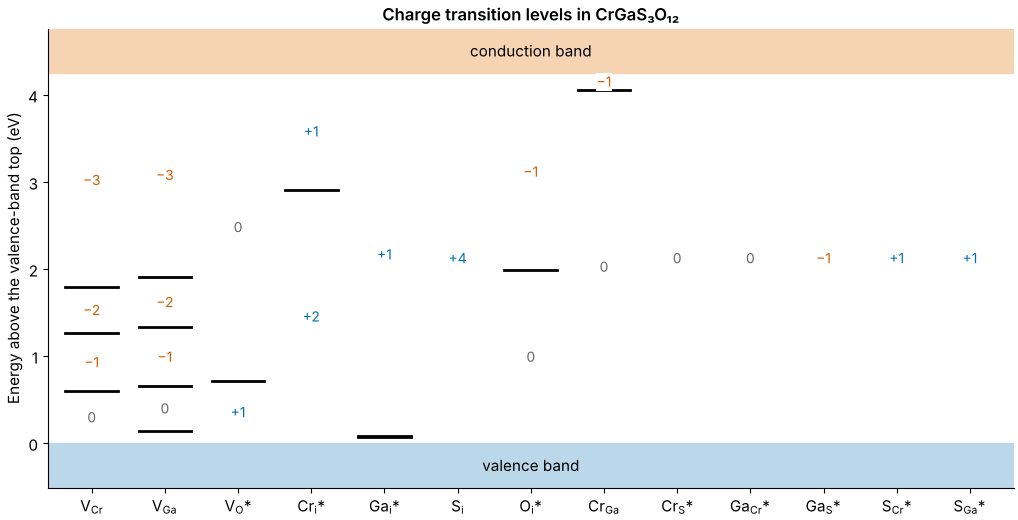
Each defect's transition levels in the gap, as black bars, with the charge that it takes for a Fermi level between them. Only some charges were tried, so a level can be missing, most of all for a dear defect. A defect without a bar keeps one of those charges across the gap, and a range too narrow for a label has none. A star marks one for which some charge gave no energy, so that its levels may be incomplete or misplaced.

### Disorder that keeps the composition

A set of defects that changes neither the composition nor the charge has an energy that depends on no chemical potential or band edge. Its members are far apart, and take the cheapest of their calculated charges that cancel, one for each kind. Where a charge gave no energy, that can force unlikely ones, and the sum is only an upper bound. In its error bar their changes with k add with their signs.

| Set | Defects | Their E_f against the pure elements (eV) | Sum (eV) | For each defect (eV) |
|---|---|---|---|---|
| Cr–Ga exchange | Cr-on-Ga antisite at 0, Ga-on-Cr antisite at 0 | (−2.65) + (2.69) | 0.05 ± 0.02 | 0.02 |
| O Frenkel pair | O vacancy at 0, O interstitial at 0 | (3.08) + (3.14) | 6.22 ± 0.02 | 3.11 |
| Cr Frenkel pair | Cr vacancy at −2, Cr interstitial at +2 | (15.64) + (−6.18) | 9.47 ± 0.25 | 4.73 |
| Ga Frenkel pair | Ga vacancy at −1, Ga interstitial at +1 | (11.59) + (−2.02) | 9.57 ± 0.14 | 4.78 |
| Ga–S exchange | Ga-on-S antisite at −1, S-on-Ga antisite at +1 | (6.66) + (5.75) | 12.41 ± 0.18 | 6.21 |

### A larger supercell

The error bars leave out the supercell's size, so the leading defects were relaxed again in 170 atoms, a cell with edges of 11.83, 13.95 and 14.31 Å. Only the directions in which it grew are tested. Each started from the smaller cell's displacements, with the k-point (0.230, 0.312, −0.250).

The perfect supercell's runs took 100 min of wall time on 60 CPU cores. VASP's last iterations for it, and its energy in eV, were these.

```
       N       E                     dE             d eps       ncg     rms          rms(c)
DAV:   1    -0.146572635685E+04   -0.14657E+04   -0.94989E-03  2835   0.257E-01    0.149E-01
DAV:   2    -0.146572608502E+04    0.27183E-03   -0.20340E-03  2205   0.115E-01    0.135E-01
DAV:   3    -0.146572581408E+04    0.27094E-03   -0.53704E-04  1365   0.645E-02    0.957E-02
DAV:   4    -0.146572583092E+04   -0.16841E-04   -0.49253E-03  2805   0.142E-01    0.690E-02
DAV:   5    -0.146572580842E+04    0.22494E-04   -0.56223E-04  1290   0.812E-02
   1 F= -.14657258E+04 E0= -.14657258E+04  d E =-.197097E-50  mag=     0.0000

  free  energy   TOTEN  =     -1465.72580842 eV
  energy  without entropy=    -1465.72580842  energy(sigma->0) =    -1465.72580842
```

It printed this electrostatic potential at each atom, as an electron's energy in eV. Its atoms are O 1 to 120, S 121 to 150, Cr 151 to 160 and Ga 161 to 170.

```
       1 -76.8567       2 -76.8485       3 -76.8643       4 -76.7496       5 -76.7566
       6 -76.7618       7 -76.7431       8 -76.7742       9 -76.7400      10 -76.8099
      11 -76.8027      12 -76.8042      13 -76.7420      14 -76.7689      15 -76.7397
      16 -76.7989      17 -76.8077      18 -76.8144      19 -76.8432      20 -76.8616
      21 -76.8594      22 -76.7455      23 -76.7536      24 -76.7657      25 -76.8622
      26 -76.8554      27 -76.8641      28 -76.7513      29 -76.7562      30 -76.7682
      31 -76.7483      32 -76.7678      33 -76.7386      34 -76.8180      35 -76.8010
      36 -76.8097      37 -76.7481      38 -76.7672      39 -76.7454      40 -76.8023
      41 -76.8106      42 -76.8179      43 -76.8471      44 -76.8652      45 -76.8705
      46 -76.7500      47 -76.7571      48 -76.7707      49 -76.8689      50 -76.8442
      51 -76.8629      52 -76.7476      53 -76.7585      54 -76.7675      55 -76.7469
      56 -76.7673      57 -76.7460      58 -76.8172      59 -76.8013      60 -76.8116
      61 -76.7473      62 -76.7686      63 -76.7373      64 -76.7991      65 -76.8086
      66 -76.8182      67 -76.8561      68 -76.8627      69 -76.8636      70 -76.7519
      71 -76.7574      72 -76.7668      73 -76.8568      74 -76.8438      75 -76.8615
      76 -76.7416      77 -76.7467      78 -76.7663      79 -76.7441      80 -76.7703
      81 -76.7388      82 -76.8154      83 -76.7991      84 -76.8092      85 -76.7411
      86 -76.7742      87 -76.7390      88 -76.8025      89 -76.8018      90 -76.8058
      91 -76.8481      92 -76.8673      93 -76.8556      94 -76.7468      95 -76.7570
      96 -76.7601      97 -76.8565      98 -76.8472      99 -76.8580     100 -76.7479
     101 -76.7534     102 -76.7613     103 -76.7440     104 -76.7735     105 -76.7385
     106 -76.8163     107 -76.8058     108 -76.7989     109 -76.7441     110 -76.7719
     111 -76.7379     112 -76.8042     113 -76.8039     114 -76.8169     115 -76.8475
     116 -76.8563     117 -76.8583     118 -76.7497     119 -76.7492     120 -76.7650
     121 -96.6414     122 -96.6353     123 -96.6387     124 -96.6338     125 -96.6406
     126 -96.6397     127 -96.6469     128 -96.6373     129 -96.6447     130 -96.6401
     131 -96.6431     132 -96.6443     133 -96.6451     134 -96.6398     135 -96.6426
     136 -96.6350     137 -96.6444     138 -96.6453     139 -96.6373     140 -96.6329
     141 -96.6421     142 -96.6354     143 -96.6351     144 -96.6392     145 -96.6403
     146 -96.6363     147 -96.6382     148 -96.6347     149 -96.6400     150 -96.6388
     151-159.3909     152-159.3918     153-159.3931     154-159.3926     155-159.3928
     156-159.3924     157-159.3918     158-159.3893     159-159.3888     160-159.3896
     161 -72.1485     162 -72.1542     163 -72.1496     164 -72.1542     165 -72.1538
     166 -72.1486     167 -72.1537     168 -72.1484     169 -72.1481     170 -72.1496
```

#### The Cr-on-Ga antisite at 0

VASP's energies, step by step, were these.

```
   1 F= -.14693548E+04 E0= -.14693548E+04  d E =-.369579E-38  mag=     3.0000
   1 F= -.14692070E+04 E0= -.14692070E+04  d E =-.146921E+04  mag=     3.0000
   2 F= -.14693571E+04 E0= -.14693571E+04  d E =-.146936E+04  mag=     3.0000
   3 F= -.14693485E+04 E0= -.14693485E+04  d E =-.146935E+04  mag=     3.0000
   4 F= -.14693580E+04 E0= -.14693580E+04  d E =-.146936E+04  mag=     3.0000
   5 F= -.14693365E+04 E0= -.14693365E+04  d E =-.146934E+04  mag=     3.0000
   6 F= -.14693583E+04 E0= -.14693583E+04  d E =-.146936E+04  mag=     3.0000
   7 F= -.14693537E+04 E0= -.14693537E+04  d E =-.146935E+04  mag=     3.0000
   8 F= -.14693533E+04 E0= -.14693533E+04  d E =-.146935E+04  mag=     3.0000
   9 F= -.14693469E+04 E0= -.14693469E+04  d E =-.146935E+04  mag=     3.0000
  10 F= -.14693525E+04 E0= -.14693525E+04  d E =-.146935E+04  mag=     3.0000
  11 F= -.14693324E+04 E0= -.14693324E+04  d E =-.146933E+04  mag=     3.0000
  12 F= -.14693490E+04 E0= -.14693490E+04  d E =-.146935E+04  mag=     3.0000
   1 F= -.14693495E+04 E0= -.14693495E+04  d E =-.132053E-28  mag=     3.0000

  free  energy   TOTEN  =     -1469.34947374 eV
  energy  without entropy=    -1469.34947374  energy(sigma->0) =    -1469.34947374
```

The difference from the perfect cell is −1469.3495 − (−1465.7258) = −3.624 eV. So the formation energy changes by (−3.624) − (−3.619) = 0.00 eV. The relaxation took 52 min of wall time on 60 CPU cores.

#### The Ga-on-Cr antisite at 0

VASP's energies, step by step, were these.

```
   1 F= -.14620603E+04 E0= -.14620603E+04  d E =-.352099E-84  mag=    -3.0000
   1 F= -.14618725E+04 E0= -.14618725E+04  d E =-.146187E+04  mag=    -3.0000
   2 F= -.14620648E+04 E0= -.14620648E+04  d E =-.146206E+04  mag=    -3.0000
   3 F= -.14620618E+04 E0= -.14620618E+04  d E =-.146206E+04  mag=    -3.0000
   4 F= -.14620613E+04 E0= -.14620613E+04  d E =-.146206E+04  mag=    -3.0000
   5 F= -.14620509E+04 E0= -.14620509E+04  d E =-.146205E+04  mag=    -3.0000
   6 F= -.14620639E+04 E0= -.14620639E+04  d E =-.146206E+04  mag=    -3.0000
   7 F= -.14620522E+04 E0= -.14620522E+04  d E =-.146205E+04  mag=    -3.0000
   8 F= -.14620594E+04 E0= -.14620594E+04  d E =-.146206E+04  mag=    -3.0000
   9 F= -.14620347E+04 E0= -.14620347E+04  d E =-.146203E+04  mag=    -3.0000
  10 F= -.14620649E+04 E0= -.14620649E+04  d E =-.146206E+04  mag=    -3.0000
  11 F= -.14620499E+04 E0= -.14620499E+04  d E =-.146205E+04  mag=    -3.0000
  12 F= -.14620622E+04 E0= -.14620622E+04  d E =-.146206E+04  mag=    -3.0000
   1 F= -.14620622E+04 E0= -.14620622E+04  d E =-.725225E-52  mag=    -3.0000

  free  energy   TOTEN  =     -1462.06219962 eV
  energy  without entropy=    -1462.06219962  energy(sigma->0) =    -1462.06219962
```

The difference from the perfect cell is −1462.0622 − (−1465.7258) = 3.664 eV. So the formation energy changes by (3.664) − (3.666) = 0.00 eV. The relaxation took 28 min of wall time on 60 CPU cores.

The tables and diagrams keep the smaller cell's energies, so that all the defects are treated alike.

### Equilibrium

A charge state's concentration is its sites per cm³ times exp(−E_f/kT), held below the number of sites, which a defect's charges share, and the Fermi level is where all charges cancel. Different defects don't compete for a site. Only the chosen site and its equivalents are counted. The entropy of vibrations and of spins is left out, as are clusters of defects. Free carriers follow Boltzmann's statistics in one parabolic valley, whose mass comes from the curvatures along x, y and z at the band's very edge. Those are taken from the calculation that relaxed the crystal with no Hubbard term and parallel spins. In a band this undercounts the states, and so the carriers, if there are several valleys, other bands near the edge, or a heavy direction between the axes. For holes the inverse masses along x, y and z are 0.178, 0.126 and 0.052, so the mass is (1² × 5.62 × 7.94 × 19.23)^(1/3) = 9.50, where the first factor is the edge's degeneracy. For electrons the inverse masses along x, y and z are 0.084, 0.105 and 0.063, so the mass is (1² × 11.90 × 9.52 × 15.87)^(1/3) = 12.16, where the first factor is the edge's degeneracy. A band then offers 2(2πmkT/h²)^(3/2) states, which at 600 K is 2.1×10²¹ cm⁻³ for holes and 3.0×10²¹ cm⁻³ for electrons. Self-trapped carriers count towards the neutrality too, with one site on each ion of the kind that holds them. The temperatures are chosen to show the trend, and aren't a recipe for growth. The crystal may not survive the higher ones.

#### O-rich

|  | 450 K | 600 K | 750 K | 900 K | E_f at 600 K (eV) |
|---|---|---|---|---|---|
| Fermi level (eV) | 2.02 | 2.02 | 2.03 | 2.03 |  |
| Ga-on-Cr antisite at 0 (cm⁻³) | 1.8×10²¹ | 2.0×10²¹ | 2.1×10²¹ | 2.1×10²¹ | 0.02 |
| Cr-on-Ga antisite at 0 (cm⁻³) | 1.6×10²¹ | 1.8×10²¹ | 1.9×10²¹ | 2.0×10²¹ | 0.03 |
| Cr-on-Ga antisite at −1 (cm⁻³) | under 1 | 1.5×10⁴ | 4.4×10⁷ | 8.6×10⁹ | 2.06 |
| Ga-on-Cr antisite at +1 (cm⁻³) | under 1 | 2.0×10³ | 8.0×10⁶ | 2.1×10⁹ | 2.16 |
| Cr vacancy at −3 (cm⁻³) | under 1 | 1.9×10² | 1.6×10⁶ | 6.1×10⁸ | 2.31 |
| Ga vacancy at −3 (cm⁻³) | under 1 | 5.1×10¹ | 5.5×10⁵ | 2.6×10⁸ | 2.38 |
| Ga vacancy at −2 (cm⁻³) | under 1 | 5.8×10⁰ | 9.4×10⁴ | 5.9×10⁷ | 2.49 |
| Cr-on-S antisite at 0 (cm⁻³) | under 1 | 2.8×10⁰ | 6.2×10⁴ | 4.9×10⁷ | 2.59 |
| Cr vacancy at −2 (cm⁻³) | under 1 | 2.3×10⁰ | 4.5×10⁴ | 3.2×10⁷ | 2.54 |
| Free holes (cm⁻³) | under 1 | 2.1×10⁴ | 7.1×10⁷ | 1.7×10¹⁰ |  |
| Free electrons (cm⁻³) | under 1 | 5.8×10² | 4.6×10⁶ | 1.9×10⁹ |  |
| Fermi level after cooling to 300 K (eV) | 1.47 | 1.10 | 0.86 | 0.71 |  |
| Free holes after cooling (cm⁻³) | under 1 | 2.4×10² | 2.2×10⁶ | 8.9×10⁸ |  |
| Free electrons after cooling (cm⁻³) | under 1 | under 1 | under 1 | under 1 |  |
| Self-trapped electrons (cm⁻³) | under 1 | 6.1×10³ | 2.4×10⁷ | 5.9×10⁹ |  |
| Self-trapped electrons after cooling (cm⁻³) | under 1 | under 1 | under 1 | under 1 |  |

The neutrality was solved again 300 times, with each formation and trapping energy drawn independently from its error bar. The middle 68% of those put the Fermi level at 600 K at 1.92 to 2.03 eV and the Ga-on-Cr antisite at 0 at 1.8×10²¹ to 2.2×10²¹ cm⁻³, and after cooling gave 5.6×10¹ to 5.2×10⁴ free holes and under 1 free electrons per cm³.

When O-rich, the Ga-on-Cr antisite at 0 fills 41% of the sites equivalent to its own at 600 K, which is beyond the dilute limit, so the figures only show that such disorder is easy.

#### O-poor

|  | 450 K | 600 K | 750 K | 900 K | E_f at 600 K (eV) |
|---|---|---|---|---|---|
| Fermi level (eV) | 2.02 | 2.02 | 2.03 | 2.03 |  |
| Cr-on-Ga antisite at 0 (cm⁻³) | 1.9×10²¹ | 2.1×10²¹ | 2.1×10²¹ | 2.2×10²¹ | 0.02 |
| Ga-on-Cr antisite at 0 (cm⁻³) | 1.5×10²¹ | 1.7×10²¹ | 1.9×10²¹ | 2.0×10²¹ | 0.03 |
| O vacancy at 0 (cm⁻³) | 2.1×10¹⁰ | 1.9×10¹³ | 1.1×10¹⁵ | 1.7×10¹⁶ | 1.06 |
| Cr-on-Ga antisite at −1 (cm⁻³) | under 1 | 1.7×10⁴ | 5.0×10⁷ | 1.0×10¹⁰ | 2.05 |
| Ga-on-Cr antisite at +1 (cm⁻³) | under 1 | 1.8×10³ | 7.0×10⁶ | 1.7×10⁹ | 2.17 |
| O vacancy at +1 (cm⁻³) | under 1 | 2.0×10² | 1.7×10⁶ | 7.2×10⁸ | 2.37 |
| Ga interstitial at +1 (cm⁻³) | under 1 | 8.2×10¹ | 8.5×10⁵ | 4.0×10⁸ | 2.41 |
| Free holes (cm⁻³) | under 1 | 2.1×10⁴ | 6.9×10⁷ | 1.6×10¹⁰ |  |
| Free electrons (cm⁻³) | under 1 | 5.6×10² | 4.7×10⁶ | 2.1×10⁹ |  |
| Fermi level after cooling to 300 K (eV) | 2.50 | 2.90 | 3.14 | 3.30 |  |
| Free holes after cooling (cm⁻³) | under 1 | under 1 | under 1 | under 1 |  |
| Free electrons after cooling (cm⁻³) | under 1 | under 1 | 2.1×10² | 9.5×10⁴ |  |
| Self-trapped electrons (cm⁻³) | under 1 | 5.9×10³ | 2.4×10⁷ | 6.4×10⁹ |  |
| Self-trapped electrons after cooling (cm⁻³) | under 1 | 4.0×10⁰ | 4.0×10⁴ | 1.9×10⁷ |  |

The neutrality was solved again 300 times, with each formation and trapping energy drawn independently from its error bar. The middle 68% of those put the Fermi level at 600 K at 1.99 to 2.05 eV and the Cr-on-Ga antisite at 0 at 1.8×10²¹ to 2.3×10²¹ cm⁻³, and after cooling gave under 1 free holes and under 1 free electrons per cm³, with under 1 to 4.0×10¹ self-trapped electrons.

When O-poor, the Cr-on-Ga antisite at 0 fills 42% of the sites equivalent to its own at 600 K, which is beyond the dilute limit, so the figures only show that such disorder is easy.

In cooling, each kind of defect keeps the number that it had when hot, and only its charge changes.

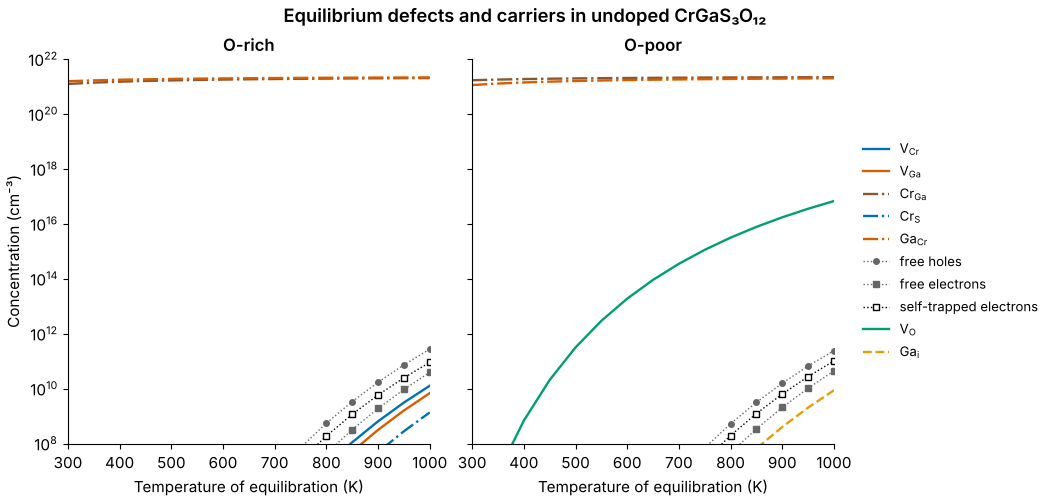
The concentrations of defects, summed over their charge states, and of carriers, if the crystal reaches equilibrium at each temperature. The formation energies and chemical potentials are those at 0 K. Two defects that compensate each other have nearly the same curve, so one can hide the other. What stays below the axis is left out.

#### Every corner

The two conditions needn't be the extremes for the carriers, so here is the equilibrium at 600 K at each corner of the chemical potentials, in the order of their table.

| Δμ (eV) | Fermi level (eV) | Commonest defect (cm⁻³) | Holes after cooling (cm⁻³) | Electrons after cooling (cm⁻³) |
|---|---|---|---|---|
| −10.00 −7.31 −4.83 0.00 | 1.83 | Ga-on-Cr antisite at 0, 2.3×10²¹ | 4.3×10⁵ | under 1 |
| −8.12 −5.45 −6.08 0.00 | 2.02 | Cr-on-Ga antisite at 0, 2.1×10²¹ | under 1 | under 1 |
| −5.08 −2.41 0.00 −2.03 | 2.02 | Cr-on-Ga antisite at 0, 2.1×10²¹ | under 1 | under 1 |
| −7.79 −5.12 −0.42 −1.47 | 2.02 | Cr-on-Ga antisite at 0, 2.1×10²¹ | under 1 | under 1 |
| −7.15 −4.49 0.00 −1.68 | 2.02 | Cr-on-Ga antisite at 0, 2.1×10²¹ | under 1 | under 1 |

### Limits on doping

Doping moves the Fermi level towards a band, which makes the defects of opposite sign cheaper, and it stops where one of them costs nothing. Each limit is taken at the point of the chemical potentials' region that favours it most, which a linear programme finds, and which can lie between corners. For p-type doping that is Δμ = −6.48 eV for Cr, −3.81 eV for Ga, −0.22 eV for S and −1.74 eV for O. For n-type doping that is Δμ = −5.22 eV for Cr, −2.56 eV for Ga, −0.14 eV for S and −1.97 eV for O. No native donor forbids p-type doping under the best conditions: the first, the Ga-on-Cr antisite at +1, would cost nothing only with the Fermi level 0.15 eV inside the band. Even under the best conditions for n-type doping, the Cr-on-Ga antisite at −1 (tied with the Cr vacancy at −3) costs nothing once the Fermi level rises to 4.07 eV, which is 0.18 eV short of the conduction band. This says nothing of whether a suitable dopant exists.

### Limits

The supercell has 102 atoms. In 170 atoms the energy changed by 0.00 eV for the Cr-on-Ga antisite at 0 and 0.00 eV for the Ga-on-Cr antisite at 0. Each kind was calculated on one site, from one start for each charge, except for the few that were started again, where the lowest corrected formation energy counts. Clusters and impurities are left out, so the commonest defect is only that among defects of single atoms. The crystal has covalent S–O bonds, so a defect of a whole bonded group, which wasn't tried, could be cheaper. The diagrams, the sets and the equilibrium lack the Cr interstitial at +3, Cr-on-S antisite at −3, Cr-on-S antisite at −2, Cr-on-S antisite at −1, Ga interstitial at 0, Ga-on-Cr antisite at −1, Ga-on-S antisite at −3, Ga-on-S antisite at −2, Ga-on-S antisite at 0, S vacancy at −6, S vacancy at −5, S vacancy at −4, S vacancy at −3, S-on-Cr antisite at 0, S-on-Ga antisite at 0, O vacancy at −1, O interstitial at −2 and Ga-on-Cr antisite at −2, for which no run reached a usable energy. In 35 of the states that count the energy had nearly stopped falling, but a force of over 0.1 eV/Å was left. The S vacancy has no usable state. The error bars cover the k-points, the charge correction and the unfinished relaxation, and leave out the cell's size, the functional and any lower minimum that no start found. The gap of 4.25 eV is that of r²SCAN+rVV10+U, against 5.21 eV in HSE06, and the free carriers and doping limits depend on it. Charges beyond those listed weren't tried. Semilocal DFT tends to bind holes on anions too weakly. The filling of the shells with U wasn't controlled, so part of an energy's change with k may be a change of filling. Spin–orbit coupling is left out. The balance between an ion's charges, and so the levels and chemical potentials, depends on U. Only one of the polymorph's orderings was used, and it stands for orderings with 51% of the weight at 300 K. The ions' moments start with 1 Cr up and 1 Cr down in the cell of 34 atoms, an order taken from the study of its magnetism. A Hubbard term is added, with U − J = 2.3 eV on the d shell of Cr (fitted so that the shell has HSE06's moment), in the crystal and in every phase that holds that element.

